# Simulated properties of CeTm3Ga2, polymorph F1

CeTm3Ga2 is treated as an alloy, with no charges. A structure search gave the polymorphs and their orderings their names. “The learned potential” is the interatomic potential of that search. PET-MAD and PET-OMat are open learned potentials, and are named wherever they're used. Our DFT code, like VASP, is a plane-wave DFT code. These logs supplement a report on the compound, whose other calculations supply the inputs that aren't derived here.

F1-1, one ordering of polymorph F1, as partly relaxed in r²SCAN+rVV10 with no U, in fractional coordinates:
P21/m; a 9.453, b 4.738, c 13.110, α 90.0, β 92.8, γ 90.0
Ce 2e 0.327 0.750 0.783
Ce 2e 0.438 0.250 0.902
Tm 2e 0.077 0.250 0.657
Tm 2e 0.207 0.750 0.523
Tm 2e 0.186 0.750 0.022
Tm 2e 0.573 0.750 0.583
Tm 2e 0.713 0.250 0.726
Tm 2e 0.944 0.750 0.821
Ga 2e 0.894 0.750 0.110
Ga 2e 0.603 0.750 0.357
Ga 2e 0.352 0.250 0.141
Ga 2e 0.109 0.250 0.401
Ce has 11 neighbours at 2.99–3.76 Å (uncounted ones from 3.28); Tm has 10 to 13 neighbours at 2.87–3.76 Å (uncounted ones from 3.20); Ga has 9 or 10 neighbours at 2.87–3.49 Å.

F1-50, an ordering of polymorph F1, as partly relaxed in r²SCAN+rVV10 with no U, in fractional coordinates:
P1; a 9.511, b 10.579, c 13.895, α 84.1, β 70.2, γ 63.4
Ce 0.695 0.420 0.899
Ce 0.590 0.307 0.785
Ce 0.944 0.431 0.404
Ce 0.819 0.330 0.287
Ce 0.683 0.687 0.719
Ce 0.472 0.431 0.402
Ce 0.161 0.686 0.718
Ce 0.040 0.572 0.598
Tm 0.490 0.948 0.323
Tm 0.730 0.807 0.479
Tm 0.907 0.708 0.225
Tm 0.796 0.566 0.084
Tm 0.484 0.796 0.981
Tm 0.015 0.062 0.671
Tm 0.769 0.190 0.523
Tm 0.251 0.076 0.162
Tm 0.240 0.933 0.841
Tm 0.010 0.205 0.022
Tm 0.559 0.555 0.581
Tm 0.994 0.932 0.328
Tm 0.235 0.807 0.478
Tm 0.407 0.711 0.227
Tm 0.303 0.566 0.084
Tm 0.204 0.430 0.921
Tm 0.089 0.299 0.775
Tm 0.988 0.794 0.980
Tm 0.502 0.063 0.674
Tm 0.269 0.195 0.521
Tm 0.334 0.310 0.270
Tm 0.761 0.075 0.163
Tm 0.738 0.925 0.842
Tm 0.516 0.197 0.024
Ga 0.877 0.094 0.900
Ga 0.877 0.363 0.639
Ga 0.630 0.888 0.100
Ga 0.623 0.649 0.357
Ga 0.375 0.629 0.855
Ga 0.380 0.882 0.610
Ga 0.109 0.389 0.145
Ga 0.127 0.101 0.394
Ga 0.372 0.109 0.901
Ga 0.374 0.363 0.643
Ga 0.129 0.886 0.103
Ga 0.133 0.630 0.353
Ga 0.891 0.610 0.863
Ga 0.870 0.901 0.610
Ga 0.609 0.385 0.144
Ga 0.629 0.102 0.394
Ce has 11 or 12 neighbours at 2.72–3.83 Å (uncounted ones from 3.27); Tm has 10 to 13 neighbours at 2.89–3.83 Å (uncounted ones from 3.12); Ga has 8 to 10 neighbours at 2.89–3.56 Å (uncounted ones from 3.53).

A calculation below may use another cell or other axes, or relax the structure again.

## The Hubbard U of CeTm3Ga2, polymorph F1

Semilocal functionals spread the electrons of a partly filled d or f shell too far, because each electron partly repels itself. DFT+U adds a penalty on fractional occupations of that shell, and its strength U has to come from somewhere. Here it is calculated in two ways, in VASP 6.6.1 with r²SCAN.

The structure is state F1-1 of polymorph F1. These are its lattice vectors in Å, and its atoms with their fractional coordinates:

```
   0.0000   -4.7382    0.0000
  -9.4529    0.0000    0.0000
   0.6455    0.0000  -13.0939
1 Ga 0.7500 0.1062 0.8900
2 Ga 0.7500 0.3966 0.6428
3 Ga 0.2500 0.8938 0.1100
4 Ga 0.2500 0.6034 0.3572
5 Ga 0.2500 0.6475 0.8588
6 Ga 0.2500 0.8906 0.5987
7 Ga 0.7500 0.3525 0.1412
8 Ga 0.7500 0.1094 0.4013
9 Ce 0.7500 0.6732 0.2167
10 Ce 0.2500 0.5623 0.0984
11 Ce 0.7500 0.4377 0.9016
12 Ce 0.2500 0.3268 0.7833
13 Tm 0.2500 0.9227 0.3435
14 Tm 0.7500 0.7925 0.4775
15 Tm 0.7500 0.8142 0.9784
16 Tm 0.7500 0.0772 0.6565
17 Tm 0.7500 0.4271 0.4173
18 Tm 0.2500 0.2075 0.5225
19 Tm 0.2500 0.2873 0.2738
20 Tm 0.7500 0.0561 0.1790
21 Tm 0.2500 0.9439 0.8210
22 Tm 0.7500 0.7127 0.7262
23 Tm 0.2500 0.1858 0.0216
24 Tm 0.2500 0.5729 0.5827
```

### The U that matches a hybrid functional

A hybrid functional removes part of the same self-interaction error as a U does, with no parameter for each element. So one way to fix U is to ask at which value r²SCAN+U leaves the same moment on the open shell as HSE06 does. That moment measures how far the shell's electrons are shared with its neighbours. All these runs have the cell of 24 atoms, a 3×2×1 k-mesh and a cutoff of 500 eV, so that they can be compared directly. The U has Dudarev's form, in which it stands for U − J. Every run starts from the orbitals at U = 4 eV, directly or through its neighbours in U, and is restarted if it doesn't settle, sometimes from free atoms. The inputs shown are excerpts, and the cycles shown are the last start's last. HSE06 has PRECFOCK = Fast. In the tables of moments, ion 9 is Ce, ion 10 is Ce, ion 11 is Ce, ion 12 is Ce.

#### r²SCAN+U at U = 0 eV

```
DAV:  29    -0.648014036610E+03    0.14884E-03   -0.10068E-04  2616   0.365E-02    0.569E-02
DAV:  30    -0.648014055182E+03   -0.18573E-04   -0.89290E-06  1784   0.135E-02
   1 F= -.64801406E+03 E0= -.64795595E+03  d E =-.116220E+00  mag=     3.7127

 magnetization (x)
# of ion       s       p       d       f       tot
    9        0.016  -0.066   0.055   0.791   0.797
   10        0.014  -0.061   0.069   0.756   0.778
   11        0.014  -0.061   0.069   0.756   0.778
   12        0.016  -0.066   0.055   0.791   0.797
```

| Spin | Highest filled level (eV) | Lowest empty level (eV) |
| --- | --- | --- |
| 1 | 5.2833 | 5.3201 |
| 2 | 5.3136 | 5.3253 |

The number of filled bands differs between k-points. A band crosses the Fermi level on this mesh, so there is no gap.

#### r²SCAN+U at U = 2 eV

```
DAV:  11    -0.646725397099E+03   -0.23923E-04   -0.53671E-04  3552   0.834E-02    0.636E-02
DAV:  12    -0.646725407177E+03   -0.10078E-04   -0.76150E-05  2624   0.560E-02
   1 F= -.64672541E+03 E0= -.64668151E+03  d E =-.877864E-01  mag=     5.1222

 magnetization (x)
# of ion       s       p       d       f       tot
    9        0.019  -0.081   0.063   0.943   0.944
   10        0.018  -0.080   0.075   0.936   0.949
   11        0.018  -0.080   0.075   0.936   0.949
   12        0.019  -0.081   0.063   0.943   0.944
```

| Spin | Highest filled level (eV) | Lowest empty level (eV) |
| --- | --- | --- |
| 1 | 5.2981 | 5.3286 |
| 2 | 5.3136 | 5.3266 |

The number of filled bands differs between k-points. A band crosses the Fermi level on this mesh, so there is no gap.

#### r²SCAN+U at U = 4 eV

```
ENCUT = 500
LASPH = True
LMAXMIX = 6
EDIFF = 2.4e-05
ISMEAR = 0
SIGMA = 0.1
ISPIN = 2
LDAU = True
LDAUTYPE = 2
LDAUL = -1 3 -1
LDAUU = 0 4 0
LDAUJ = 0 0 0
METAGGA = R2SCAN
ISTART = 1
ICHARG = 0
```

```
DAV:   4    -0.646104624920E+03    0.61062E-06   -0.79883E-06  1936   0.172E-02    0.877E-02
DAV:   5    -0.646104640220E+03   -0.15300E-04   -0.42754E-05  2544   0.338E-02
   1 F= -.64610464E+03 E0= -.64606272E+03  d E =-.838435E-01  mag=     5.3114

 magnetization (x)
# of ion       s       p       d       f       tot
    9        0.019  -0.082   0.067   0.961   0.965
   10        0.019  -0.082   0.072   0.959   0.968
   11        0.019  -0.082   0.072   0.959   0.968
   12        0.019  -0.082   0.067   0.961   0.965
```

| Spin | Highest filled level (eV) | Lowest empty level (eV) |
| --- | --- | --- |
| 1 | 5.2888 | 5.3345 |
| 2 | 5.3245 | 5.3478 |

The number of filled bands differs between k-points. A band crosses the Fermi level on this mesh, so there is no gap.

#### r²SCAN+U at U = 6 eV

```
DAV:  11    -0.645689320937E+03   -0.17881E-03   -0.13424E-03  3960   0.112E-01    0.600E-01
DAV:  12    -0.645689340379E+03   -0.19442E-04   -0.14600E-04  3032   0.355E-02
   1 F= -.64568934E+03 E0= -.64564723E+03  d E =-.842298E-01  mag=     5.3009

 magnetization (x)
# of ion       s       p       d       f       tot
    9        0.019  -0.082   0.067   0.969   0.974
   10        0.019  -0.083   0.070   0.968   0.974
   11        0.019  -0.083   0.070   0.968   0.974
   12        0.019  -0.082   0.067   0.969   0.974
```

| Spin | Highest filled level (eV) | Lowest empty level (eV) |
| --- | --- | --- |
| 1 | 5.2910 | 5.3417 |
| 2 | 5.3307 | 5.3546 |

The number of filled bands differs between k-points. A band crosses the Fermi level on this mesh, so there is no gap.

#### r²SCAN+U at U = 8 eV

```
DAV:  12    -0.645385026631E+03    0.79987E-04   -0.28400E-04  3040   0.618E-02    0.580E-01
DAV:  13    -0.645385032682E+03   -0.60504E-05   -0.23738E-04  2560   0.406E-02
   1 F= -.64538503E+03 E0= -.64534310E+03  d E =-.838747E-01  mag=     5.3646

 magnetization (x)
# of ion       s       p       d       f       tot
    9        0.019  -0.082   0.069   0.976   0.982
   10        0.019  -0.083   0.070   0.975   0.981
   11        0.019  -0.083   0.070   0.975   0.981
   12        0.019  -0.082   0.069   0.976   0.982
```

| Spin | Highest filled level (eV) | Lowest empty level (eV) |
| --- | --- | --- |
| 1 | 5.2900 | 5.3463 |
| 2 | 5.3193 | 5.3419 |

The number of filled bands differs between k-points. A band crosses the Fermi level on this mesh, so there is no gap.

#### r²SCAN+U at U = 10 eV

```
DAV:  14    -0.645152803966E+03   -0.70346E-05   -0.25147E-04  2640   0.527E-02    0.592E-02
DAV:  15    -0.645152810483E+03   -0.65169E-05   -0.10737E-04  2160   0.341E-02
   1 F= -.64515281E+03 E0= -.64511059E+03  d E =-.844477E-01  mag=     5.3701

 magnetization (x)
# of ion       s       p       d       f       tot
    9        0.019  -0.082   0.070   0.981   0.989
   10        0.019  -0.083   0.070   0.981   0.986
   11        0.019  -0.083   0.070   0.981   0.986
   12        0.019  -0.082   0.070   0.981   0.989
```

| Spin | Highest filled level (eV) | Lowest empty level (eV) |
| --- | --- | --- |
| 1 | 5.2919 | 5.3494 |
| 2 | 5.3173 | 5.3480 |

The number of filled bands differs between k-points. A band crosses the Fermi level on this mesh, so there is no gap.

#### HSE06

```
ENCUT = 500
LASPH = True
LMAXMIX = 6
EDIFF = 9.6e-05
ISMEAR = 0
SIGMA = 0.1
ISPIN = 2
GGA = PE
LHFCALC = True
HFSCREEN = 0.20787
PRECFOCK = Fast
ISTART = 1
ICHARG = 0
```

```
DAV:  11    -0.127466571768E+03   -0.10135E-03   -0.26269E-04  2816   0.582E-02    0.912E-01
DAV:  12    -0.127466649015E+03   -0.77247E-04   -0.17137E-04  2416   0.503E-02
   1 F= -.12746665E+03 E0= -.12744101E+03  d E =-.512821E-01  mag=     5.2742

 magnetization (x)
# of ion       s       p       d       f       tot
    9        0.006  -0.035   0.058   0.943   0.972
   10        0.006  -0.035   0.070   0.940   0.982
   11        0.006  -0.035   0.070   0.940   0.982
   12        0.006  -0.035   0.058   0.943   0.972
```

| Spin | Highest filled level (eV) | Lowest empty level (eV) |
| --- | --- | --- |
| 1 | 5.2696 | 5.4225 |
| 2 | 5.3045 | 5.3676 |

The number of filled bands differs between k-points. A band crosses the Fermi level on this mesh, so there is no gap.

#### Matching

Every run is a metal, so the gap fixes no U.

Ce's mean moment is 0.9415 μB in HSE06, and 0.9395 and 0.9600 at U = 2 and 4 eV. So U = 2 + 2 × (0.9415 − 0.9395) / (0.9600 − 0.9395) = 2.20 eV. Atom by atom the same working gives 2.00, 2.35, 2.35, 2.00, and those that match have a standard deviation of 0.17 eV. The moment changes by 0.0103 μB per eV there, so its last printed digit is worth 0.10 eV. In quadrature these give ± 0.20 eV, which is numerical only.

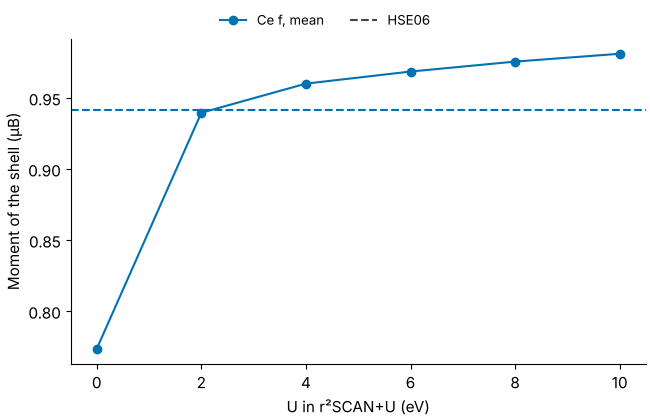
The open shell's moment in r²SCAN+U against U. The dashed lines are HSE06's values on the same cell and k-mesh.

### Linear response

The exact energy is straight between whole numbers of electrons, and a semilocal functional's is curved. DFT+U assumes that the same should hold for one shell. Linear response measures that curvature. The levels of one atom's shell are lowered by a small amount α, and the shell's electrons N are counted. With the density held the answer is χ₀ = dN/dα, which comes from the orbitals mixing anew, and in a metal also from their refilling. Once the density is self-consistent it is χ, which the electrons' repulsion has made smaller. Then U = 1/χ − 1/χ₀. In VASP the shift is LDAUTYPE = 3, whose LDAUU and LDAUJ lower the two spins' levels. It can't be joined with a U, so the state that answers is plain r²SCAN's. A meta-GGA's potential depends on the kinetic-energy density too, so that is held along with the density. The occupation matrices are held with them, which is why the bare count is read from the table of charges. Only the shifted atom's own answer is inverted, and not the matrix over all sites.

#### Ce (atom 9), in a cell of 24 atoms

The cell is the primitive one, which puts the shifted atom's nearest image 4.74 Å away, and the k-mesh is 6×3×2. The shifted atom is made a species of its own, so these outputs number the ions anew, with it as ion 1. Of the other Ce, ion 22 lies 2.99 Å from it, ion 23 lies 4.59 Å from it, ion 24 lies 6.84 Å from it.

The main lines of the ground state's input and its cycles, both from its last start if it needed several, the shell's occupation matrix for each spin, and the charges and moments:

```
ENCUT = 500
LASPH = True
LMAXMIX = 6
EDIFF = 7.2e-06
ISMEAR = 0
SIGMA = 0.1
ISPIN = 2
METAGGA = R2SCAN
LDAU = True
LDAUTYPE = 3
LDAUL = 3 -1 -1 3
LDAUU = 0 0 0 0
LDAUJ = 0 0 0 0
ISTART = 1
ICHARG = 0
```

```
       N       E                     dE             d eps       ncg     rms          rms(c)
DAV:   1    -0.648241454115E+03   -0.64824E+03   -0.14135E-05  9740   0.116E-02    0.133E-02
DAV:   2    -0.648241453110E+03    0.10051E-05   -0.29667E-06  7738   0.117E-02    0.582E-03
DAV:   3    -0.648241453321E+03   -0.21045E-06   -0.10091E-06  7088   0.453E-03    0.524E-03
DAV:   4    -0.648241453446E+03   -0.12569E-06   -0.55999E-07  6536   0.349E-03    0.497E-03
DAV:   5    -0.648241453635E+03   -0.18807E-06   -0.41047E-07  6384   0.268E-03
   1 F= -.64824145E+03 E0= -.64819410E+03  d E =-.946988E-01  mag=     4.6606
```

```
spin component  1
  0.2338  0.2235 -0.1572  0.0000  0.0000  0.0000  0.0000
  0.2235  0.3072 -0.2281  0.0000  0.0000  0.0000  0.0000
 -0.1572 -0.2281  0.2343  0.0000  0.0000  0.0000  0.0000
  0.0000  0.0000  0.0000  0.0486  0.0106 -0.0065  0.0199
  0.0000  0.0000  0.0000  0.0106  0.0192  0.0099  0.0078
  0.0000  0.0000  0.0000 -0.0065  0.0099  0.0390 -0.0033
  0.0000  0.0000  0.0000  0.0199  0.0078 -0.0033  0.0273
spin component  2
  0.0161 -0.0071  0.0035  0.0000  0.0000  0.0000  0.0000
 -0.0071  0.0166  0.0014  0.0000  0.0000  0.0000  0.0000
  0.0035  0.0014  0.0180  0.0000  0.0000  0.0000  0.0000
  0.0000  0.0000  0.0000  0.0198  0.0019  0.0005  0.0033
  0.0000  0.0000  0.0000  0.0019  0.0077  0.0022  0.0016
  0.0000  0.0000  0.0000  0.0005  0.0022  0.0179  0.0024
  0.0000  0.0000  0.0000  0.0033  0.0016  0.0024  0.0150
```

```
 total charge
# of ion       s       p       d       f       tot
    1        2.058   5.669   0.884   1.017   9.627
   22        2.055   5.671   0.856   1.026   9.609
   23        2.055   5.671   0.856   1.026   9.608
   24        2.058   5.669   0.884   1.017   9.627

 magnetization (x)
# of ion       s       p       d       f       tot
    1        0.017  -0.058   0.101   0.797   0.857
   22        0.014  -0.056   0.084   0.753   0.795
   23        0.014  -0.056   0.084   0.753   0.795
   24        0.017  -0.058   0.101   0.796   0.857
```

The two traces add to 0.9094 + 0.1111 = 1.0205 f electrons. The table of charges is a slightly different projection, and has 1.017. A run with the density held has this input, and a self-consistent one ICHARG = 1 in place of 11:

```
ENCUT = 500
LASPH = True
LMAXMIX = 6
EDIFF = 7.2e-06
ISMEAR = 0
SIGMA = 0.1
ISPIN = 2
METAGGA = R2SCAN
LDAU = True
LDAUTYPE = 3
LDAUL = 3 -1 -1 3
LDAUU = 0.1 0.0 0.0 0.0
LDAUJ = 0.1 0.0 0.0 0.0
ISTART = 1
ICHARG = 11
```

With the density held, and LDAUU = 0 and LDAUJ = 0, which should give back the ground state:

```
DAV:   5    -0.648241453956E+03   -0.11900E-07   -0.12214E-07  6008   0.120E-03
DAV:   6    -0.648241453966E+03   -0.10681E-07   -0.10121E-07  5968   0.969E-04
   1 F= -.64824145E+03 E0= -.64819411E+03  d E =-.946976E-01  mag=     4.6606

 total charge
# of ion       s       p       d       f       tot
    1        2.058   5.669   0.884   1.017   9.627
   22        2.055   5.671   0.856   1.026   9.608
   23        2.055   5.671   0.856   1.026   9.608
   24        2.058   5.669   0.884   1.017   9.627

 magnetization (x)
# of ion       s       p       d       f       tot
    1        0.017  -0.058   0.101   0.796   0.857
   22        0.014  -0.056   0.084   0.753   0.795
   23        0.014  -0.056   0.084   0.753   0.795
   24        0.017  -0.058   0.101   0.796   0.857
```

With the density held, and LDAUU = 0.1 and LDAUJ = 0.1:

```
DAV:   5    -0.648348668760E+03   -0.32949E-07   -0.33460E-07  8224   0.187E-03
DAV:   6    -0.648348668781E+03   -0.20485E-07   -0.20686E-07  7656   0.148E-03
   1 F= -.64834867E+03 E0= -.64830116E+03  d E =-.950258E-01  mag=     4.6606

 total charge
# of ion       s       p       d       f       tot
    1        2.058   5.669   0.882   1.119   9.727
   22        2.055   5.671   0.855   1.007   9.588
   23        2.055   5.671   0.855   1.019   9.599
   24        2.058   5.669   0.882   1.013   9.622

 magnetization (x)
# of ion       s       p       d       f       tot
    1        0.017  -0.058   0.101   0.880   0.940
   22        0.014  -0.056   0.083   0.735   0.776
   23        0.014  -0.056   0.084   0.747   0.789
   24        0.017  -0.058   0.101   0.794   0.854
```

With the density held, and LDAUU = -0.1 and LDAUJ = -0.1:

```
DAV:   5    -0.648144750054E+03   -0.33146E-07   -0.33494E-07  8144   0.191E-03
DAV:   6    -0.648144750075E+03   -0.20798E-07   -0.20633E-07  7736   0.150E-03
   1 F= -.64814475E+03 E0= -.64809714E+03  d E =-.952285E-01  mag=     4.6606

 total charge
# of ion       s       p       d       f       tot
    1        2.058   5.669   0.885   0.908   9.520
   22        2.055   5.671   0.857   1.048   9.632
   23        2.055   5.671   0.858   1.034   9.618
   24        2.058   5.669   0.885   1.020   9.632

 magnetization (x)
# of ion       s       p       d       f       tot
    1        0.017  -0.057   0.101   0.704   0.765
   22        0.014  -0.056   0.085   0.775   0.818
   23        0.014  -0.056   0.084   0.760   0.802
   24        0.017  -0.058   0.101   0.800   0.860
```

Self-consistent, with LDAUU = 0.1 and LDAUJ = 0.1:

```
DAV:   9    -0.648344285169E+03    0.17137E-05   -0.67318E-06  8328   0.164E-02    0.110E-01
DAV:  10    -0.648344283746E+03    0.14230E-05   -0.33679E-05 11776   0.309E-02
   1 F= -.64834428E+03 E0= -.64829694E+03  d E =-.946948E-01  mag=     4.6747

spin component  1
  0.2376  0.2269 -0.1591  0.0000  0.0000  0.0000  0.0000
  0.2269  0.3120 -0.2317  0.0000  0.0000  0.0000  0.0000
 -0.1591 -0.2317  0.2380  0.0000  0.0000  0.0000  0.0000
  0.0000  0.0000  0.0000  0.0495  0.0109 -0.0068  0.0204
  0.0000  0.0000  0.0000  0.0109  0.0195  0.0100  0.0079
  0.0000  0.0000  0.0000 -0.0068  0.0100  0.0397 -0.0036
  0.0000  0.0000  0.0000  0.0204  0.0079 -0.0036  0.0278
spin component  2
  0.0159 -0.0074  0.0037  0.0000  0.0000  0.0000  0.0000
 -0.0074  0.0163  0.0017  0.0000  0.0000  0.0000  0.0000
  0.0037  0.0017  0.0177  0.0000  0.0000  0.0000  0.0000
  0.0000  0.0000  0.0000  0.0200  0.0018  0.0006  0.0033
  0.0000  0.0000  0.0000  0.0018  0.0078  0.0022  0.0016
  0.0000  0.0000  0.0000  0.0006  0.0022  0.0180  0.0025
  0.0000  0.0000  0.0000  0.0033  0.0016  0.0025  0.0151
```

The traces are 0.9241 + 0.1108 = 1.0349.

Self-consistent, with LDAUU = -0.1 and LDAUJ = -0.1:

```
DAV:   9    -0.648140183374E+03    0.10201E-05   -0.57946E-06  8344   0.145E-02    0.105E-01
DAV:  10    -0.648140187335E+03   -0.39613E-05   -0.31299E-05 11280   0.309E-02
   1 F= -.64814019E+03 E0= -.64809283E+03  d E =-.947224E-01  mag=     4.6482

spin component  1
  0.2296  0.2199 -0.1547  0.0000  0.0000  0.0000  0.0000
  0.2199  0.3029 -0.2245  0.0000  0.0000  0.0000  0.0000
 -0.1547 -0.2245  0.2302  0.0000  0.0000  0.0000  0.0000
  0.0000  0.0000  0.0000  0.0478  0.0103 -0.0062  0.0196
  0.0000  0.0000  0.0000  0.0103  0.0188  0.0098  0.0077
  0.0000  0.0000  0.0000 -0.0062  0.0098  0.0384 -0.0031
  0.0000  0.0000  0.0000  0.0196  0.0077 -0.0031  0.0270
spin component  2
  0.0163 -0.0068  0.0033  0.0000  0.0000  0.0000  0.0000
 -0.0068  0.0168  0.0010  0.0000  0.0000  0.0000  0.0000
  0.0033  0.0010  0.0182  0.0000  0.0000  0.0000  0.0000
  0.0000  0.0000  0.0000  0.0198  0.0019  0.0005  0.0033
  0.0000  0.0000  0.0000  0.0019  0.0077  0.0022  0.0016
  0.0000  0.0000  0.0000  0.0005  0.0022  0.0179  0.0024
  0.0000  0.0000  0.0000  0.0033  0.0016  0.0024  0.0150
```

The traces are 0.8947 + 0.1117 = 1.0064.

With the density held, and LDAUU = 0.05 and LDAUJ = 0.05:

```
DAV:   5    -0.648293782609E+03   -0.25651E-07   -0.25502E-07  7608   0.162E-03
DAV:   6    -0.648293782626E+03   -0.17171E-07   -0.17566E-07  7128   0.131E-03
   1 F= -.64829378E+03 E0= -.64824640E+03  d E =-.947646E-01  mag=     4.6606

 total charge
# of ion       s       p       d       f       tot
    1        2.058   5.669   0.883   1.068   9.677
   22        2.055   5.671   0.856   1.016   9.598
   23        2.055   5.671   0.856   1.022   9.604
   24        2.058   5.669   0.883   1.015   9.624

 magnetization (x)
# of ion       s       p       d       f       tot
    1        0.017  -0.058   0.101   0.839   0.899
   22        0.014  -0.056   0.084   0.744   0.785
   23        0.014  -0.056   0.084   0.750   0.792
   24        0.017  -0.058   0.101   0.795   0.856
```

With the density held, and LDAUU = -0.05 and LDAUJ = -0.05:

```
DAV:   5    -0.648191741287E+03   -0.25804E-07   -0.26054E-07  7688   0.164E-03
DAV:   6    -0.648191741305E+03   -0.18379E-07   -0.17869E-07  7120   0.132E-03
   1 F= -.64819174E+03 E0= -.64814432E+03  d E =-.948460E-01  mag=     4.6606

 total charge
# of ion       s       p       d       f       tot
    1        2.058   5.669   0.884   0.963   9.575
   22        2.055   5.671   0.857   1.037   9.620
   23        2.055   5.671   0.857   1.030   9.613
   24        2.058   5.669   0.884   1.018   9.630

 magnetization (x)
# of ion       s       p       d       f       tot
    1        0.017  -0.058   0.101   0.752   0.812
   22        0.014  -0.056   0.084   0.764   0.806
   23        0.014  -0.056   0.084   0.756   0.799
   24        0.017  -0.058   0.101   0.798   0.858
```

Self-consistent, with LDAUU = 0.05 and LDAUJ = 0.05:

```
DAV:   9    -0.648292677606E+03    0.22024E-06   -0.31166E-06  7336   0.124E-02    0.516E-02
DAV:  10    -0.648292677974E+03   -0.36722E-06   -0.13855E-05  9856   0.164E-02
   1 F= -.64829268E+03 E0= -.64824533E+03  d E =-.946869E-01  mag=     4.6682

spin component  1
  0.2357  0.2253 -0.1581  0.0000  0.0000  0.0000  0.0000
  0.2253  0.3099 -0.2300  0.0000  0.0000  0.0000  0.0000
 -0.1581 -0.2300  0.2361  0.0000  0.0000  0.0000  0.0000
  0.0000  0.0000  0.0000  0.0491  0.0108 -0.0066  0.0202
  0.0000  0.0000  0.0000  0.0108  0.0193  0.0099  0.0079
  0.0000  0.0000  0.0000 -0.0066  0.0099  0.0393 -0.0034
  0.0000  0.0000  0.0000  0.0202  0.0079 -0.0034  0.0276
spin component  2
  0.0161 -0.0073  0.0036  0.0000  0.0000  0.0000  0.0000
 -0.0073  0.0164  0.0015  0.0000  0.0000  0.0000  0.0000
  0.0036  0.0015  0.0179  0.0000  0.0000  0.0000  0.0000
  0.0000  0.0000  0.0000  0.0199  0.0018  0.0005  0.0033
  0.0000  0.0000  0.0000  0.0018  0.0078  0.0022  0.0016
  0.0000  0.0000  0.0000  0.0005  0.0022  0.0180  0.0024
  0.0000  0.0000  0.0000  0.0033  0.0016  0.0024  0.0151
```

The traces are 0.9170 + 0.1112 = 1.0282.

Self-consistent, with LDAUU = -0.05 and LDAUJ = -0.05:

```
DAV:   9    -0.648190622549E+03   -0.36889E-06   -0.31517E-06  7280   0.125E-02    0.495E-02
DAV:  10    -0.648190624645E+03   -0.20967E-05   -0.12003E-05  9280   0.153E-02
   1 F= -.64819062E+03 E0= -.64814327E+03  d E =-.947040E-01  mag=     4.6552

spin component  1
  0.2316  0.2217 -0.1559  0.0000  0.0000  0.0000  0.0000
  0.2217  0.3052 -0.2263  0.0000  0.0000  0.0000  0.0000
 -0.1559 -0.2263  0.2321  0.0000  0.0000  0.0000  0.0000
  0.0000  0.0000  0.0000  0.0482  0.0105 -0.0063  0.0197
  0.0000  0.0000  0.0000  0.0105  0.0190  0.0098  0.0077
  0.0000  0.0000  0.0000 -0.0063  0.0098  0.0387 -0.0032
  0.0000  0.0000  0.0000  0.0197  0.0077 -0.0032  0.0272
spin component  2
  0.0162 -0.0070  0.0034  0.0000  0.0000  0.0000  0.0000
 -0.0070  0.0166  0.0012  0.0000  0.0000  0.0000  0.0000
  0.0034  0.0012  0.0181  0.0000  0.0000  0.0000  0.0000
  0.0000  0.0000  0.0000  0.0198  0.0019  0.0005  0.0033
  0.0000  0.0000  0.0000  0.0019  0.0077  0.0022  0.0016
  0.0000  0.0000  0.0000  0.0005  0.0022  0.0179  0.0024
  0.0000  0.0000  0.0000  0.0033  0.0016  0.0024  0.0150
```

The traces are 0.9020 + 0.1113 = 1.0133.

With the density held, and LDAUU = 0.1 and LDAUJ = -0.1:

```
DAV:   5    -0.648326453420E+03   -0.33633E-07   -0.33950E-07  8224   0.189E-03
DAV:   6    -0.648326453441E+03   -0.21297E-07   -0.20923E-07  7704   0.148E-03
   1 F= -.64832645E+03 E0= -.64827902E+03  d E =-.948764E-01  mag=     4.6606

 total charge
# of ion       s       p       d       f       tot
    1        2.058   5.669   0.882   1.101   9.710
   22        2.055   5.671   0.855   1.009   9.589
   23        2.055   5.671   0.855   1.020   9.602
   24        2.058   5.669   0.883   1.014   9.623

 magnetization (x)
# of ion       s       p       d       f       tot
    1        0.017  -0.058   0.101   0.899   0.958
   22        0.014  -0.056   0.084   0.737   0.779
   23        0.014  -0.056   0.083   0.748   0.790
   24        0.017  -0.058   0.101   0.794   0.855
```

With the density held, and LDAUU = -0.1 and LDAUJ = 0.1:

```
DAV:   5    -0.648167107757E+03   -0.32989E-07   -0.32999E-07  8144   0.188E-03
DAV:   6    -0.648167107777E+03   -0.20158E-07   -0.20395E-07  7688   0.150E-03
   1 F= -.64816711E+03 E0= -.64811939E+03  d E =-.954376E-01  mag=     4.6606

 total charge
# of ion       s       p       d       f       tot
    1        2.058   5.669   0.885   0.926   9.537
   22        2.055   5.671   0.858   1.047   9.632
   23        2.055   5.671   0.857   1.032   9.616
   24        2.058   5.669   0.885   1.020   9.631

 magnetization (x)
# of ion       s       p       d       f       tot
    1        0.017  -0.057   0.102   0.685   0.746
   22        0.014  -0.056   0.084   0.773   0.815
   23        0.014  -0.056   0.084   0.758   0.801
   24        0.017  -0.058   0.101   0.799   0.859
```

Self-consistent, with LDAUU = 0.1 and LDAUJ = -0.1:

```
DAV:  12    -0.648323895174E+03   -0.86442E-05   -0.15142E-05  9664   0.174E-02    0.370E-02
DAV:  13    -0.648323901746E+03   -0.65716E-05   -0.24380E-05 11328   0.253E-02
   1 F= -.64832390E+03 E0= -.64827667E+03  d E =-.944617E-01  mag=     4.7133

spin component  1
  0.2406  0.2302 -0.1613  0.0000  0.0000  0.0000  0.0000
  0.2302  0.3179 -0.2371  0.0000  0.0000  0.0000  0.0000
 -0.1613 -0.2371  0.2439  0.0000  0.0000  0.0000  0.0000
  0.0000  0.0000  0.0000  0.0509  0.0113 -0.0073  0.0212
  0.0000  0.0000  0.0000  0.0113  0.0198  0.0101  0.0081
  0.0000  0.0000  0.0000 -0.0073  0.0101  0.0404 -0.0040
  0.0000  0.0000  0.0000  0.0212  0.0081 -0.0040  0.0283
spin component  2
  0.0138 -0.0058  0.0029  0.0000  0.0000  0.0000  0.0000
 -0.0058  0.0139  0.0015  0.0000  0.0000  0.0000  0.0000
  0.0029  0.0015  0.0148  0.0000  0.0000  0.0000  0.0000
  0.0000  0.0000  0.0000  0.0163  0.0015  0.0007  0.0025
  0.0000  0.0000  0.0000  0.0015  0.0066  0.0019  0.0012
  0.0000  0.0000  0.0000  0.0007  0.0019  0.0152  0.0022
  0.0000  0.0000  0.0000  0.0025  0.0012  0.0022  0.0127
```

The traces are 0.9418 + 0.0933 = 1.0351.

Self-consistent, with LDAUU = -0.1 and LDAUJ = 0.1:

```
DAV:  13    -0.648164897834E+03   -0.21180E-04   -0.54059E-05 12592   0.306E-02    0.339E-02
DAV:  14    -0.648164902775E+03   -0.49412E-05   -0.98412E-06  9048   0.120E-02
   1 F= -.64816490E+03 E0= -.64811724E+03  d E =-.953265E-01  mag=     4.5891

spin component  1
  0.2244  0.2139 -0.1497  0.0000  0.0000  0.0000  0.0000
  0.2139  0.2936 -0.2152  0.0000  0.0000  0.0000  0.0000
 -0.1497 -0.2152  0.2203  0.0000  0.0000  0.0000  0.0000
  0.0000  0.0000  0.0000  0.0463  0.0098 -0.0056  0.0186
  0.0000  0.0000  0.0000  0.0098  0.0185  0.0097  0.0075
  0.0000  0.0000  0.0000 -0.0056  0.0097  0.0376 -0.0027
  0.0000  0.0000  0.0000  0.0186  0.0075 -0.0027  0.0264
spin component  2
  0.0198 -0.0092  0.0044  0.0000  0.0000  0.0000  0.0000
 -0.0092  0.0205  0.0011  0.0000  0.0000  0.0000  0.0000
  0.0044  0.0011  0.0228  0.0000  0.0000  0.0000  0.0000
  0.0000  0.0000  0.0000  0.0254  0.0024  0.0001  0.0047
  0.0000  0.0000  0.0000  0.0024  0.0093  0.0026  0.0021
  0.0000  0.0000  0.0000  0.0001  0.0026  0.0220  0.0028
  0.0000  0.0000  0.0000  0.0047  0.0021  0.0028  0.0186
```

The traces are 0.8671 + 0.1384 = 1.0055.

For shifts of ±0.1 eV, χ₀ = (1.119 − 0.908) / 0.2 = 1.05500 and χ = (1.0349 − 1.0064) / 0.2 = 0.14250 electrons per eV. So U = 1/χ − 1/χ₀ = 7.02 − 0.95 = 6.07 eV, which the rounding of the printed numbers leaves uncertain by 0.04.

The energy falls by Nα + χα²/2, so the last cycles' energies give the same quantities by another road: χ₀ = (2 × (-648.2414540) − (-648.3486688) − (-648.1447501)) / 0.1² = 1.05109, and χ = (2 × (-648.2414536) − (-648.3442837) − (-648.1401873)) / 0.1² = 0.15638. From these U = 5.44 eV.

For shifts of ±0.05 eV, χ₀ = (1.068 − 0.963) / 0.1 = 1.05000 and χ = (1.0282 − 1.0133) / 0.1 = 0.14900 electrons per eV. So U = 1/χ − 1/χ₀ = 6.71 − 0.95 = 5.76 eV, which the rounding of the printed numbers leaves uncertain by 0.07.

The energy falls by Nα + χα²/2, so the last cycles' energies give the same quantities by another road: χ₀ = (2 × (-648.2414540) − (-648.2937826) − (-648.1917413)) / 0.05² = 1.04640, and χ = (2 × (-648.2414536) − (-648.2926780) − (-648.1906246)) / 0.05² = 0.15814. From these U = 5.37 eV.

For Hund's J the two spins are counted apart. With the density held they are half the sum and half the difference of the charge and the moment.

| Run | Lowering of ↑ (eV) | Of ↓ (eV) | ↑ electrons | ↓ electrons |
| --- | --- | --- | --- | --- |
| bare | 0.1 | 0.1 | 0.9995 | 0.1195 |
| bare | -0.1 | -0.1 | 0.8060 | 0.1020 |
| bare | 0.1 | -0.1 | 1.0000 | 0.1010 |
| bare | -0.1 | 0.1 | 0.8055 | 0.1205 |
| screened | 0.1 | 0.1 | 0.9241 | 0.1108 |
| screened | -0.1 | -0.1 | 0.8947 | 0.1117 |
| screened | 0.1 | -0.1 | 0.9418 | 0.0933 |
| screened | -0.1 | 0.1 | 0.8671 | 0.1384 |

Half the sum of the two kinds of shift's slopes is the answer to ↑ alone, and half their difference that to ↓ alone. With a row for each spin that answers and a column for each that is shifted, χ₀ = [[0.9700, -0.0025], [-0.0050, 0.0925]] and χ = [[0.2602, -0.1133], [-0.1150, 0.1105]]. Then f = χ⁻¹ − χ₀⁻¹ = [[5.99, 7.17], [7.25, 5.73]] eV, and J = (f↑↓ + f↓↑ − f↑↑ − f↓↓) / 4 = 0.68 eV. With no numerical error f↑↓ and f↓↑ would be equal. That formula weighs the two spins equally. Under opposite shifts they really change by a = 0.3735 and b = -0.2255 per eV, and with those weights J = −((f↑↑ − f↓↑)a + (f↑↓ − f↓↓)b) / (2(a − b)) = 0.66 eV. The latter is the one quoted, and moving the printed numbers at random by their rounding moves it by 0.023 eV.

#### Ce (atom 9), in a cell of 48 atoms

The cell is the primitive one repeated 2×1×1, which puts the shifted atom's nearest image 9.45 Å away, and the k-mesh is 3×3×2. The shifted atom is made a species of its own, so these outputs number the ions anew, with it as ion 1. Of the other Ce, ion 42 lies 2.99 Å from it, ion 43 lies 4.59 Å from it, ion 44 lies 6.84 Å from it, ion 45 lies 4.74 Å from it, ion 46 lies 2.99 Å from it, ion 47 lies 6.6 Å from it, ion 48 lies 6.84 Å from it.

The main lines of the ground state's input and its cycles, both from its last start if it needed several, the shell's occupation matrix for each spin, and the charges and moments:

```
ENCUT = 500
LASPH = True
LMAXMIX = 6
EDIFF = 1.44e-05
ISMEAR = 0
SIGMA = 0.1
ISPIN = 2
METAGGA = R2SCAN
LDAU = True
LDAUTYPE = 3
LDAUL = 3 -1 -1 3
LDAUU = 0 0 0 0
LDAUJ = 0 0 0 0
ISTART = 1
ICHARG = 0
```

```
       N       E                     dE             d eps       ncg     rms          rms(c)
DAV:   1    -0.129648507658E+04   -0.12965E+04   -0.24398E-05 11085   0.112E-02    0.168E-02
DAV:   2    -0.129648507560E+04    0.98015E-06   -0.64446E-06  7770   0.829E-03    0.912E-03
DAV:   3    -0.129648507560E+04   -0.91677E-09   -0.20694E-06  6870   0.469E-03    0.779E-03
DAV:   4    -0.129648507557E+04    0.36722E-07   -0.11577E-06  6495   0.348E-03    0.717E-03
DAV:   5    -0.129648507549E+04    0.72985E-07   -0.86024E-07  6300   0.267E-03
   1 F= -.12964851E+04 E0= -.12963904E+04  d E =-.189252E+00  mag=     9.3293
```

```
spin component  1
  0.2320  0.2245 -0.1546  0.0000  0.0000  0.0000  0.0000
  0.2245  0.3127 -0.2282  0.0000  0.0000  0.0000  0.0000
 -0.1546 -0.2282  0.2308  0.0000  0.0000  0.0000  0.0000
  0.0000  0.0000  0.0000  0.0490  0.0106 -0.0065  0.0201
  0.0000  0.0000  0.0000  0.0106  0.0190  0.0098  0.0077
  0.0000  0.0000  0.0000 -0.0065  0.0098  0.0387 -0.0034
  0.0000  0.0000  0.0000  0.0201  0.0077 -0.0034  0.0274
spin component  2
  0.0161 -0.0071  0.0035  0.0000  0.0000  0.0000  0.0000
 -0.0071  0.0165  0.0013  0.0000  0.0000  0.0000  0.0000
  0.0035  0.0013  0.0180  0.0000  0.0000  0.0000  0.0000
  0.0000  0.0000  0.0000  0.0198  0.0018  0.0005  0.0033
  0.0000  0.0000  0.0000  0.0018  0.0077  0.0022  0.0016
  0.0000  0.0000  0.0000  0.0005  0.0022  0.0179  0.0024
  0.0000  0.0000  0.0000  0.0033  0.0016  0.0024  0.0150
```

```
 total charge
# of ion       s       p       d       f       tot
    1        2.058   5.669   0.884   1.017   9.627
   42        2.055   5.671   0.856   1.026   9.609
   43        2.055   5.671   0.856   1.026   9.609
   44        2.058   5.669   0.884   1.017   9.627
   45        2.058   5.669   0.884   1.017   9.627
   46        2.055   5.671   0.856   1.026   9.609
   47        2.055   5.671   0.856   1.026   9.609
   48        2.058   5.669   0.884   1.017   9.627

 magnetization (x)
# of ion       s       p       d       f       tot
    1        0.017  -0.058   0.102   0.797   0.857
   42        0.014  -0.056   0.084   0.753   0.796
   43        0.014  -0.056   0.084   0.753   0.796
   44        0.017  -0.058   0.102   0.797   0.857
   45        0.017  -0.058   0.102   0.797   0.857
   46        0.014  -0.056   0.084   0.753   0.796
   47        0.014  -0.056   0.084   0.753   0.796
   48        0.017  -0.058   0.102   0.797   0.857
```

The two traces add to 0.9096 + 0.1110 = 1.0206 f electrons. The table of charges is a slightly different projection, and has 1.017. A run with the density held has this input, and a self-consistent one ICHARG = 1 in place of 11:

```
ENCUT = 500
LASPH = True
LMAXMIX = 6
EDIFF = 1.44e-05
ISMEAR = 0
SIGMA = 0.1
ISPIN = 2
METAGGA = R2SCAN
LDAU = True
LDAUTYPE = 3
LDAUL = 3 -1 -1 3
LDAUU = 0.1 0.0 0.0 0.0
LDAUJ = 0.1 0.0 0.0 0.0
ISTART = 1
ICHARG = 11
```

With the density held, and LDAUU = 0 and LDAUJ = 0, which should give back the ground state:

```
DAV:   5    -0.129648507544E+04   -0.26797E-07   -0.26455E-07  6240   0.138E-03
DAV:   6    -0.129648507547E+04   -0.22046E-07   -0.22178E-07  6240   0.113E-03
   1 F= -.12964851E+04 E0= -.12963904E+04  d E =-.189254E+00  mag=     9.3293

 total charge
# of ion       s       p       d       f       tot
    1        2.058   5.669   0.884   1.017   9.627
   42        2.055   5.671   0.856   1.026   9.609
   43        2.055   5.671   0.856   1.026   9.609
   44        2.058   5.669   0.884   1.017   9.627
   45        2.058   5.669   0.884   1.017   9.627
   46        2.055   5.671   0.856   1.026   9.609
   47        2.055   5.671   0.856   1.026   9.609
   48        2.058   5.669   0.884   1.017   9.627

 magnetization (x)
# of ion       s       p       d       f       tot
    1        0.017  -0.058   0.102   0.797   0.857
   42        0.014  -0.056   0.084   0.753   0.796
   43        0.014  -0.056   0.084   0.753   0.796
   44        0.017  -0.058   0.102   0.797   0.857
   45        0.017  -0.058   0.102   0.797   0.857
   46        0.014  -0.056   0.084   0.753   0.796
   47        0.014  -0.056   0.084   0.753   0.796
   48        0.017  -0.058   0.102   0.797   0.857
```

With the density held, and LDAUU = 0.1 and LDAUJ = 0.1:

```
DAV:   5    -0.129659241368E+04   -0.50626E-07   -0.49926E-07  7785   0.171E-03
DAV:   6    -0.129659241371E+04   -0.33469E-07   -0.34442E-07  7200   0.135E-03
   1 F= -.12965924E+04 E0= -.12964976E+04  d E =-.189544E+00  mag=     9.3293

 total charge
# of ion       s       p       d       f       tot
    1        2.058   5.669   0.883   1.121   9.731
   42        2.055   5.671   0.856   1.017   9.599
   43        2.055   5.671   0.855   1.022   9.603
   44        2.058   5.669   0.883   1.015   9.624
   45        2.058   5.669   0.883   1.014   9.623
   46        2.055   5.671   0.856   1.017   9.599
   47        2.055   5.671   0.856   1.023   9.604
   48        2.058   5.669   0.883   1.015   9.624

 magnetization (x)
# of ion       s       p       d       f       tot
    1        0.017  -0.058   0.102   0.882   0.942
   42        0.014  -0.056   0.084   0.744   0.786
   43        0.014  -0.056   0.084   0.750   0.792
   44        0.017  -0.058   0.102   0.795   0.856
   45        0.017  -0.058   0.101   0.794   0.855
   46        0.014  -0.056   0.084   0.744   0.786
   47        0.014  -0.056   0.084   0.750   0.793
   48        0.017  -0.058   0.102   0.795   0.856
```

With the density held, and LDAUU = -0.1 and LDAUJ = -0.1:

```
DAV:   5    -0.129638851357E+04   -0.51114E-07   -0.51162E-07  7845   0.172E-03
DAV:   6    -0.129638851360E+04   -0.35056E-07   -0.35337E-07  7290   0.136E-03
   1 F= -.12963885E+04 E0= -.12962936E+04  d E =-.189738E+00  mag=     9.3293

 total charge
# of ion       s       p       d       f       tot
    1        2.058   5.669   0.884   0.905   9.516
   42        2.055   5.671   0.857   1.037   9.621
   43        2.055   5.671   0.857   1.030   9.614
   44        2.058   5.669   0.884   1.018   9.630
   45        2.058   5.669   0.885   1.019   9.631
   46        2.055   5.671   0.857   1.037   9.621
   47        2.055   5.671   0.857   1.029   9.613
   48        2.058   5.669   0.884   1.018   9.630

 magnetization (x)
# of ion       s       p       d       f       tot
    1        0.017  -0.057   0.101   0.702   0.763
   42        0.014  -0.056   0.084   0.764   0.807
   43        0.014  -0.056   0.084   0.757   0.800
   44        0.017  -0.058   0.102   0.798   0.859
   45        0.017  -0.058   0.102   0.799   0.860
   46        0.014  -0.056   0.084   0.764   0.807
   47        0.014  -0.056   0.084   0.756   0.798
   48        0.017  -0.058   0.102   0.798   0.859
```

Self-consistent, with LDAUU = 0.1 and LDAUJ = 0.1:

```
DAV:   9    -0.129658790580E+04    0.24223E-05   -0.28112E-05 11010   0.206E-02    0.751E-02
DAV:  10    -0.129658790651E+04   -0.71230E-06   -0.17196E-05  8940   0.138E-02
   1 F= -.12965879E+04 E0= -.12964933E+04  d E =-.189257E+00  mag=     9.3423

spin component  1
  0.2361  0.2281 -0.1568  0.0000  0.0000  0.0000  0.0000
  0.2281  0.3172 -0.2318  0.0000  0.0000  0.0000  0.0000
 -0.1568 -0.2318  0.2347  0.0000  0.0000  0.0000  0.0000
  0.0000  0.0000  0.0000  0.0499  0.0109 -0.0068  0.0205
  0.0000  0.0000  0.0000  0.0109  0.0194  0.0099  0.0078
  0.0000  0.0000  0.0000 -0.0068  0.0099  0.0394 -0.0037
  0.0000  0.0000  0.0000  0.0205  0.0078 -0.0037  0.0278
spin component  2
  0.0159 -0.0074  0.0037  0.0000  0.0000  0.0000  0.0000
 -0.0074  0.0163  0.0017  0.0000  0.0000  0.0000  0.0000
  0.0037  0.0017  0.0177  0.0000  0.0000  0.0000  0.0000
  0.0000  0.0000  0.0000  0.0199  0.0018  0.0006  0.0033
  0.0000  0.0000  0.0000  0.0018  0.0078  0.0022  0.0016
  0.0000  0.0000  0.0000  0.0006  0.0022  0.0180  0.0025
  0.0000  0.0000  0.0000  0.0033  0.0016  0.0025  0.0151
```

The traces are 0.9245 + 0.1107 = 1.0352.

Self-consistent, with LDAUU = -0.1 and LDAUJ = -0.1:

```
DAV:   9    -0.129638381059E+04   -0.50909E-05   -0.36236E-05 11760   0.219E-02    0.655E-02
DAV:  10    -0.129638381441E+04   -0.38153E-05   -0.13885E-05  7920   0.125E-02
   1 F= -.12963838E+04 E0= -.12962892E+04  d E =-.189299E+00  mag=     9.3160

spin component  1
  0.2278  0.2206 -0.1523  0.0000  0.0000  0.0000  0.0000
  0.2206  0.3073 -0.2243  0.0000  0.0000  0.0000  0.0000
 -0.1523 -0.2243  0.2271  0.0000  0.0000  0.0000  0.0000
  0.0000  0.0000  0.0000  0.0481  0.0103 -0.0062  0.0196
  0.0000  0.0000  0.0000  0.0103  0.0187  0.0097  0.0076
  0.0000  0.0000  0.0000 -0.0062  0.0097  0.0381 -0.0031
  0.0000  0.0000  0.0000  0.0196  0.0076 -0.0031  0.0270
spin component  2
  0.0163 -0.0068  0.0034  0.0000  0.0000  0.0000  0.0000
 -0.0068  0.0168  0.0011  0.0000  0.0000  0.0000  0.0000
  0.0034  0.0011  0.0181  0.0000  0.0000  0.0000  0.0000
  0.0000  0.0000  0.0000  0.0198  0.0019  0.0005  0.0033
  0.0000  0.0000  0.0000  0.0019  0.0077  0.0022  0.0016
  0.0000  0.0000  0.0000  0.0005  0.0022  0.0179  0.0024
  0.0000  0.0000  0.0000  0.0033  0.0016  0.0024  0.0150
```

The traces are 0.8941 + 0.1116 = 1.0057.

With the density held, and LDAUU = 0.1 and LDAUJ = -0.1:

```
DAV:   5    -0.129657017388E+04   -0.50626E-07   -0.50837E-07  7725   0.171E-03
DAV:   6    -0.129657017392E+04   -0.34539E-07   -0.35273E-07  7230   0.136E-03
   1 F= -.12965702E+04 E0= -.12964755E+04  d E =-.189382E+00  mag=     9.3293

 total charge
# of ion       s       p       d       f       tot
    1        2.058   5.669   0.883   1.103   9.713
   42        2.055   5.671   0.856   1.017   9.599
   43        2.055   5.671   0.856   1.023   9.605
   44        2.058   5.669   0.883   1.015   9.625
   45        2.058   5.669   0.883   1.014   9.624
   46        2.055   5.671   0.856   1.017   9.599
   47        2.055   5.671   0.856   1.023   9.606
   48        2.058   5.669   0.883   1.015   9.625

 magnetization (x)
# of ion       s       p       d       f       tot
    1        0.017  -0.058   0.101   0.901   0.961
   42        0.014  -0.056   0.084   0.745   0.788
   43        0.014  -0.056   0.084   0.750   0.792
   44        0.017  -0.058   0.102   0.795   0.856
   45        0.017  -0.058   0.101   0.795   0.855
   46        0.014  -0.056   0.084   0.745   0.788
   47        0.014  -0.056   0.084   0.751   0.793
   48        0.017  -0.058   0.102   0.795   0.856
```

With the density held, and LDAUU = -0.1 and LDAUJ = 0.1:

```
DAV:   5    -0.129641082435E+04   -0.49913E-07   -0.50241E-07  7905   0.171E-03
DAV:   6    -0.129641082439E+04   -0.35012E-07   -0.34498E-07  7260   0.136E-03
   1 F= -.12964108E+04 E0= -.12963159E+04  d E =-.189931E+00  mag=     9.3293

 total charge
# of ion       s       p       d       f       tot
    1        2.058   5.669   0.884   0.923   9.534
   42        2.055   5.671   0.857   1.037   9.620
   43        2.055   5.671   0.857   1.029   9.613
   44        2.058   5.669   0.884   1.018   9.629
   45        2.058   5.669   0.884   1.019   9.630
   46        2.055   5.671   0.857   1.037   9.620
   47        2.055   5.671   0.857   1.028   9.611
   48        2.058   5.669   0.884   1.018   9.629

 magnetization (x)
# of ion       s       p       d       f       tot
    1        0.017  -0.057   0.102   0.683   0.744
   42        0.014  -0.056   0.084   0.763   0.806
   43        0.014  -0.056   0.084   0.756   0.799
   44        0.017  -0.058   0.102   0.798   0.859
   45        0.017  -0.058   0.102   0.799   0.860
   46        0.014  -0.056   0.084   0.763   0.806
   47        0.014  -0.056   0.084   0.755   0.798
   48        0.017  -0.058   0.102   0.798   0.859
```

Self-consistent, with LDAUU = 0.1 and LDAUJ = -0.1:

```
DAV:  10    -0.129656753079E+04   -0.26050E-04   -0.82789E-05 13335   0.323E-02    0.613E-02
DAV:  11    -0.129656753337E+04   -0.25820E-05   -0.11759E-05  7650   0.116E-02
   1 F= -.12965675E+04 E0= -.12964730E+04  d E =-.189045E+00  mag=     9.3760

spin component  1
  0.2400  0.2311 -0.1587  0.0000  0.0000  0.0000  0.0000
  0.2311  0.3222 -0.2358  0.0000  0.0000  0.0000  0.0000
 -0.1587 -0.2358  0.2395  0.0000  0.0000  0.0000  0.0000
  0.0000  0.0000  0.0000  0.0515  0.0113 -0.0072  0.0213
  0.0000  0.0000  0.0000  0.0113  0.0198  0.0101  0.0080
  0.0000  0.0000  0.0000 -0.0072  0.0101  0.0405 -0.0040
  0.0000  0.0000  0.0000  0.0213  0.0080 -0.0040  0.0286
spin component  2
  0.0131 -0.0065  0.0033  0.0000  0.0000  0.0000  0.0000
 -0.0065  0.0134  0.0019  0.0000  0.0000  0.0000  0.0000
  0.0033  0.0019  0.0145  0.0000  0.0000  0.0000  0.0000
  0.0000  0.0000  0.0000  0.0164  0.0014  0.0007  0.0024
  0.0000  0.0000  0.0000  0.0014  0.0067  0.0019  0.0013
  0.0000  0.0000  0.0000  0.0007  0.0019  0.0153  0.0022
  0.0000  0.0000  0.0000  0.0024  0.0013  0.0022  0.0128
```

The traces are 0.9421 + 0.0922 = 1.0343.

Self-consistent, with LDAUU = -0.1 and LDAUJ = 0.1:

```
DAV:  10    -0.129640850299E+04   -0.46832E-04   -0.93852E-05 13515   0.327E-02    0.767E-02
DAV:  11    -0.129640850693E+04   -0.39366E-05   -0.14304E-05  8580   0.112E-02
   1 F= -.12964085E+04 E0= -.12963136E+04  d E =-.189811E+00  mag=     9.2671

spin component  1
  0.2217  0.2152 -0.1487  0.0000  0.0000  0.0000  0.0000
  0.2152  0.2989 -0.2177  0.0000  0.0000  0.0000  0.0000
 -0.1487 -0.2177  0.2200  0.0000  0.0000  0.0000  0.0000
  0.0000  0.0000  0.0000  0.0460  0.0098 -0.0057  0.0187
  0.0000  0.0000  0.0000  0.0098  0.0182  0.0095  0.0073
  0.0000  0.0000  0.0000 -0.0057  0.0095  0.0368 -0.0028
  0.0000  0.0000  0.0000  0.0187  0.0073 -0.0028  0.0261
spin component  2
  0.0205 -0.0079  0.0038  0.0000  0.0000  0.0000  0.0000
 -0.0079  0.0212  0.0005  0.0000  0.0000  0.0000  0.0000
  0.0038  0.0005  0.0229  0.0000  0.0000  0.0000  0.0000
  0.0000  0.0000  0.0000  0.0250  0.0024  0.0001  0.0046
  0.0000  0.0000  0.0000  0.0024  0.0092  0.0025  0.0020
  0.0000  0.0000  0.0000  0.0001  0.0025  0.0217  0.0026
  0.0000  0.0000  0.0000  0.0046  0.0020  0.0026  0.0183
```

The traces are 0.8677 + 0.1388 = 1.0065.

For shifts of ±0.1 eV, χ₀ = (1.121 − 0.905) / 0.2 = 1.08000 and χ = (1.0352 − 1.0057) / 0.2 = 0.14750 electrons per eV. So U = 1/χ − 1/χ₀ = 6.78 − 0.93 = 5.85 eV, which the rounding of the printed numbers leaves uncertain by 0.04.

The energy falls by Nα + χα²/2, so the last cycles' energies give the same quantities by another road: χ₀ = (2 × (-1296.4850755) − (-1296.5924137) − (-1296.3885136)) / 0.1² = 1.07764, and χ = (2 × (-1296.4850755) − (-1296.5879065) − (-1296.3838144)) / 0.1² = 0.15699. From these U = 5.44 eV.

For Hund's J the two spins are counted apart. With the density held they are half the sum and half the difference of the charge and the moment.

| Run | Lowering of ↑ (eV) | Of ↓ (eV) | ↑ electrons | ↓ electrons |
| --- | --- | --- | --- | --- |
| bare | 0.1 | 0.1 | 1.0015 | 0.1195 |
| bare | -0.1 | -0.1 | 0.8035 | 0.1015 |
| bare | 0.1 | -0.1 | 1.0020 | 0.1010 |
| bare | -0.1 | 0.1 | 0.8030 | 0.1200 |
| screened | 0.1 | 0.1 | 0.9245 | 0.1107 |
| screened | -0.1 | -0.1 | 0.8941 | 0.1116 |
| screened | 0.1 | -0.1 | 0.9421 | 0.0922 |
| screened | -0.1 | 0.1 | 0.8677 | 0.1388 |

Half the sum of the two kinds of shift's slopes is the answer to ↑ alone, and half their difference that to ↓ alone. With a row for each spin that answers and a column for each that is shifted, χ₀ = [[0.9925, -0.0025], [-0.0025, 0.0925]] and χ = [[0.2620, -0.1100], [-0.1188, 0.1143]]. Then f = χ⁻¹ − χ₀⁻¹ = [[5.76, 6.49], [7.01, 4.72]] eV, and J = (f↑↓ + f↓↑ − f↑↑ − f↓↓) / 4 = 0.76 eV. With no numerical error f↑↓ and f↓↑ would be equal. That formula weighs the two spins equally. Under opposite shifts they really change by a = 0.3720 and b = -0.2330 per eV, and with those weights J = −((f↑↑ − f↓↑)a + (f↑↓ − f↓↓)b) / (2(a − b)) = 0.73 eV. The latter is the one quoted, and moving the printed numbers at random by their rounding moves it by 0.023 eV.

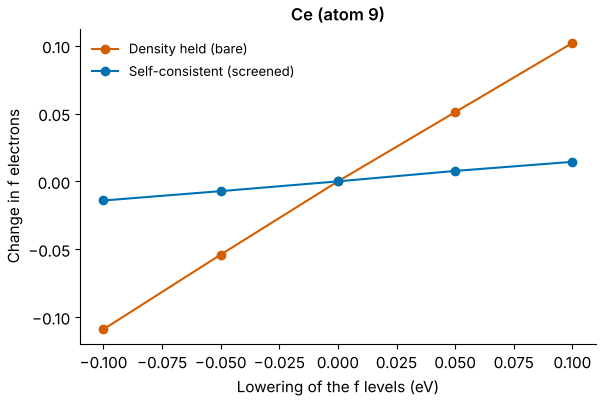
The electrons that one atom's shell gains as its levels are lowered, in the cell of 24 atoms. U is the inverse slope of the screened line less that of the bare one.

#### Results of the linear response

Ce (atom 9) has U = 5.85 eV in the cell of 48 atoms, from the counts. Its errors are 0.04 eV from the printed digits, 0.41 eV from the difference between counts and energies, 0.08 eV from halving the shift (by the energies), 0.22 eV from the change from the smaller cell, or 0.47 eV in quadrature. Its J is 0.73 ± 0.07 eV, with 0.02 from the printed digits, 0.03 from the weighting of the spins, 0.06 from the cell.

### The U that is adopted

All of this crystal's polymorphs share one U for each element, so that their results can be compared. It was fixed on polymorph F1, and is rounded to 0.1 eV. Ce takes the U of its linear response, since the gap doesn't fix this shell's own U, and by convention an f shell's response goes before the match of its moment.

| Element | U (eV) | Fixed by |
| --- | --- | --- |
| Ce | 5.4 | linear response |

That U was fixed without the runs above, on state S942 of polymorph F1, which gave this scan.

A hybrid functional removes part of the same self-interaction error as a U does, with no parameter for each element. So one way to fix U is to ask at which value r²SCAN+U leaves the same moment on the open shell as HSE06 does. That moment measures how far the shell's electrons are shared with its neighbours. All these runs have the cell of 12 atoms, a 3×2×2 k-mesh and a cutoff of 500 eV, so that they can be compared directly. The U has Dudarev's form, in which it stands for U − J. Every run starts from the orbitals at U = 4 eV, directly or through its neighbours in U, and is restarted if it doesn't settle, sometimes from free atoms. The inputs shown are excerpts, and the cycles shown are the last start's last. HSE06 has PRECFOCK = Fast. In the tables of moments, ion 5 is Ce, ion 6 is Ce.

#### r²SCAN+U at U = 0 eV, in state S942

```
DAV:  23    -0.324019429319E+03   -0.12586E-04   -0.10938E-05  1956   0.170E-02    0.542E-02
DAV:  24    -0.324019437381E+03   -0.80619E-05   -0.21516E-05  2384   0.205E-02
   1 F= -.32401944E+03 E0= -.32400953E+03  d E =-.198053E-01  mag=     4.2151

 magnetization (x)
# of ion       s       p       d       f       tot
    5        0.019  -0.038   0.351   0.844   1.175
    6        0.019  -0.038   0.351   0.844   1.175
```

| Spin | Highest filled level (eV) | Lowest empty level (eV) |
| --- | --- | --- |
| 1 | 5.3610 | 5.3942 |
| 2 | 5.3012 | 5.5485 |

The number of filled bands differs between k-points. A band crosses the Fermi level on this mesh, so there is no gap.

#### r²SCAN+U at U = 2 eV, in state S942

```
DAV:  27    -0.323038723715E+03   -0.50725E-04   -0.76005E-05  2524   0.374E-02    0.761E-02
DAV:  28    -0.323038726493E+03   -0.27782E-05   -0.93080E-06  2184   0.154E-02
   1 F= -.32303873E+03 E0= -.32302339E+03  d E =-.306730E-01  mag=     4.3463

 magnetization (x)
# of ion       s       p       d       f       tot
    5        0.022  -0.054   0.361   0.932   1.261
    6        0.022  -0.054   0.361   0.932   1.261
```

| Spin | Highest filled level (eV) | Lowest empty level (eV) |
| --- | --- | --- |
| 1 | 5.3714 | 5.5306 |
| 2 | 5.3642 | 5.4926 |

The number of filled bands differs between k-points. A band crosses the Fermi level on this mesh, so there is no gap.

#### r²SCAN+U at U = 4 eV, in state S942

```
ENCUT = 500
LASPH = True
LMAXMIX = 6
EDIFF = 1.2e-05
ISMEAR = 0
SIGMA = 0.1
ISPIN = 2
LDAU = True
LDAUTYPE = 2
LDAUL = -1 3 -1
LDAUU = 0 4 0
LDAUJ = 0 0 0
METAGGA = R2SCAN
ISTART = 1
ICHARG = 0
```

```
DAV:   4    -0.322691623041E+03    0.10992E-06   -0.14094E-05  2396   0.159E-02    0.338E-02
DAV:   5    -0.322691622235E+03    0.80577E-06   -0.84807E-06  2152   0.153E-02
   1 F= -.32269162E+03 E0= -.32267275E+03  d E =-.377544E-01  mag=     4.5157

 magnetization (x)
# of ion       s       p       d       f       tot
    5        0.023  -0.059   0.379   0.974   1.317
    6        0.023  -0.059   0.379   0.974   1.317
```

| Spin | Highest filled level (eV) | Lowest empty level (eV) |
| --- | --- | --- |
| 1 | 5.3678 | 5.3791 |
| 2 | 5.3642 | 5.3757 |

The number of filled bands differs between k-points. A band crosses the Fermi level on this mesh, so there is no gap.

#### r²SCAN+U at U = 6 eV, in state S942

```
DAV:  11    -0.322490315718E+03   -0.17228E-04   -0.77199E-05  3112   0.458E-02    0.648E-02
DAV:  12    -0.322490324987E+03   -0.92682E-05   -0.41223E-05  2312   0.255E-02
   1 F= -.32249032E+03 E0= -.32247276E+03  d E =-.351366E-01  mag=     4.6136

 magnetization (x)
# of ion       s       p       d       f       tot
    5        0.023  -0.060   0.389   0.982   1.335
    6        0.023  -0.060   0.389   0.982   1.335
```

| Spin | Highest filled level (eV) | Lowest empty level (eV) |
| --- | --- | --- |
| 1 | 5.3154 | 5.3725 |
| 2 | 5.3636 | 5.3773 |

The number of filled bands differs between k-points. A band crosses the Fermi level on this mesh, so there is no gap.

#### r²SCAN+U at U = 8 eV, in state S942

```
DAV:  10    -0.322348231961E+03   -0.97947E-07   -0.63555E-04  3960   0.127E-01    0.921E-02
DAV:  11    -0.322348242737E+03   -0.10775E-04   -0.48222E-05  2692   0.348E-02
   1 F= -.32234824E+03 E0= -.32233128E+03  d E =-.339221E-01  mag=     4.6559

 magnetization (x)
# of ion       s       p       d       f       tot
    5        0.023  -0.059   0.391   0.986   1.341
    6        0.023  -0.059   0.391   0.986   1.341
```

| Spin | Highest filled level (eV) | Lowest empty level (eV) |
| --- | --- | --- |
| 1 | 5.3683 | 5.3999 |
| 2 | 5.2618 | 5.3738 |

The number of filled bands differs between k-points. A band crosses the Fermi level on this mesh, so there is no gap.

#### r²SCAN+U at U = 10 eV, in state S942

```
DAV:  10    -0.322241934435E+03   -0.78273E-04   -0.31969E-04  3752   0.891E-02    0.108E-01
DAV:  11    -0.322241939199E+03   -0.47643E-05   -0.13696E-05  2240   0.230E-02
   1 F= -.32224194E+03 E0= -.32222530E+03  d E =-.332712E-01  mag=     4.6714

 magnetization (x)
# of ion       s       p       d       f       tot
    5        0.024  -0.059   0.392   0.989   1.346
    6        0.024  -0.059   0.392   0.989   1.346
```

| Spin | Highest filled level (eV) | Lowest empty level (eV) |
| --- | --- | --- |
| 1 | 5.3644 | 5.3996 |
| 2 | 5.2773 | 5.3820 |

The number of filled bands differs between k-points. A band crosses the Fermi level on this mesh, so there is no gap.

#### HSE06, in state S942

```
ENCUT = 500
LASPH = True
LMAXMIX = 6
EDIFF = 4.8e-05
ISMEAR = 0
SIGMA = 0.1
ISPIN = 2
GGA = PE
LHFCALC = True
HFSCREEN = 0.20787
PRECFOCK = Fast
ISTART = 1
ICHARG = 0
```

```
DAV:  11    -0.633129189802E+02   -0.12938E-03   -0.34218E-04  4768   0.835E-02    0.721E-01
DAV:  12    -0.633129439665E+02   -0.24986E-04   -0.25092E-04  4400   0.704E-02
   1 F= -.63312944E+02 E0= -.63305070E+02  d E =-.157478E-01  mag=     4.5457

 magnetization (x)
# of ion       s       p       d       f       tot
    5        0.011  -0.014   0.373   0.939   1.308
    6        0.011  -0.014   0.373   0.939   1.308
```

| Spin | Highest filled level (eV) | Lowest empty level (eV) |
| --- | --- | --- |
| 1 | 5.3354 | 5.5514 |
| 2 | 5.3609 | 5.4766 |

The number of filled bands differs between k-points. A band crosses the Fermi level on this mesh, so there is no gap.

#### Matching, in state S942

Every run is a metal, so the gap fixes no U.

Ce's mean moment is 0.9390 μB in HSE06, and 0.9320 and 0.9740 at U = 2 and 4 eV. So U = 2 + 2 × (0.9390 − 0.9320) / (0.9740 − 0.9320) = 2.33 eV. Atom by atom the same working gives 2.33, 2.33, and those that match have a standard deviation of 0.00 eV. The moment changes by 0.0210 μB per eV there, so its last printed digit is worth 0.05 eV. In quadrature these give ± 0.05 eV, which is numerical only.

```
```

### Limits

The open shells' moments start parallel. That need not be the lowest spin order, so gaps in another order or on another k-mesh will differ. There is no spin–orbit coupling, and the atoms are held where r²SCAN+rVV10 put them. The runs leave out rVV10. A U belongs to the projectors on which it acts, here those of VASP's Ce_GW, and doesn't carry over to another code or another PAW file. An open f shell can have several metastable orbital fillings, which weren't searched, and its moment here is of spin alone. Plain r²SCAN makes this state a metal. The linear response includes the refilling of levels. Only the atoms named were shifted. Any other kind of site may answer differently, which the errors leave out. A matched U is a fit to HSE06, and the linear response's is a curvature of r²SCAN's energy, so the two need not agree, and neither's error covers their difference. The moment on Ce changes by only 0.0103 μB per eV, so it fixes the Hubbard U poorly. The cell's net moment with no U is 3.717 μB with the scan's k-mesh and smearing and 4.661 with the response's, so it isn't converged in those. The adopted U was fixed earlier, on state S942 of polymorph F1, and can differ from this state's.

## Elastic constants of CeTm3Ga2, polymorph F1

The elastic tensor says how hard the crystal is to deform in each way, and so whether it is mechanically stable, how stiff a polycrystal or a film of it would be, and how fast sound travels in it. It is found here by straining the cell a little, relaxing the atoms and reading the stress.

This polymorph has several orderings, and the values are for one of them: F1-1, 24 atoms in P21/m, standing for 64% of the weight at 300 K.

### The set-up

The calculations are in VASP, with the projector augmented-wave method, plane waves up to 600 eV and r²SCAN+rVV10. The cell has 24 atoms, and its k-mesh is 9×5×3, centred on Γ. Since it is treated as a metal, as this cell has no gap at rest in this functional without spin polarisation, the levels are filled by linear tetrahedra, without Blöchl's correction and ignoring SIGMA, and the strains are twice the usual ones. Both lessen the swing of the shear constants with the mesh. There is no spin polarisation or spin–orbit coupling. The 4f electrons of Ce are frozen in the core, as in the trivalent ion, so any moment of theirs, its coupling to strain and any change of valence are left out. The polymorph's first relaxation had them in the valence. They are frozen here because, with them in the valence and a U on them, the electrons of this structure did not settle within the cycles and time allowed. The 4f electrons of Tm are frozen in the core, as in the trivalent ion, so any moment of theirs, its coupling to strain and any change of valence are left out. Every distorted cell keeps that mesh and the same Fourier grids, of which the finer is 96×192×270, so that the errors of the grids cancel between cells. VASP calculates one fixed geometry at a time, which is called a point, and a quasi-Newton optimiser outside it moves the atoms between points, with a first guess at the curvatures that it corrects as it goes. The first point of a run starts from rough orbitals in PBE.

These settings move the minimum, so the cell was relaxed again, from where an earlier relaxation had ended, and then the atoms alone. The points' volumes were 586.48, 598.28, 598.46, 605.29, 607.20, 607.13, 606.93, 606.93, 606.93, 606.93 and 606.93 Å³. The second is a deliberate change, which tests the stress against the energy. A soft crystal's stress depends strongly on where its atoms sit, so the limit on forces is 3 meV/Å, or 6 after eight points. VASP's input for the last of these points was:

```
ENCUT = 600
PREC = Normal
LASPH = True
GGA_COMPAT = False
LMAXMIX = 6
LREAL = False
ISIF = 2
ALGO = Normal
EDIFF = 1.2e-06
NELM = 100
NELMIN = 5
NBANDS = 162
ISMEAR = -4
SIGMA = 0.03
NGXF = 96
NGYF = 192
NGZF = 270
NGX = 30
NGY = 60
NGZ = 90
AMIX = 0.2
AMIX_MAG = 0.6
BMIX_MAG = 0.3
AMIN = 0.03
METAGGA = R2SCAN
LUSE_VDW = True
IVDW_NL = 2
BPARAM = 11.95
CPARAM = 0.0093
```

At the first point the electrons settled in these cycles, whose columns are the step, the energy in eV, its change, the change of the band energy, the number of evaluations, and the residuals of the orbitals and of the density:

```
DAV:   1    -0.634610354317E+03   -0.63461E+03   -0.77762E+00 14680   0.111E+01    0.503E+00
DAV:   2    -0.634615607747E+03   -0.52534E-02   -0.14794E+00 21616   0.419E+00    0.100E+01
DAV:   3    -0.634637390915E+03   -0.21783E-01   -0.10712E-01 20112   0.104E+00    0.110E+01
DAV:   4    -0.634600582961E+03    0.36808E-01   -0.55051E-02 18984   0.111E+00    0.993E+00
DAV:   5    -0.634591374400E+03    0.92086E-02   -0.30676E-01 19744   0.228E+00    0.541E+00
DAV:   6    -0.634598221524E+03   -0.68471E-02   -0.71014E-02 19632   0.866E-01    0.690E+00
DAV:   7    -0.634598575560E+03   -0.35404E-03   -0.67672E-03 21864   0.222E-01    0.705E+00
DAV:   8    -0.634599688938E+03   -0.11134E-02   -0.49847E-03 19504   0.254E-01    0.697E+00
DAV:   9    -0.634601103316E+03   -0.14144E-02   -0.72507E-03 20648   0.302E-01    0.566E+00
DAV:  10    -0.634599524353E+03    0.15790E-02   -0.18344E-03 20648   0.144E-01    0.400E+00
DAV:  11    -0.634597857232E+03    0.16671E-02   -0.76228E-04 19248   0.832E-02    0.310E+00
DAV:  12    -0.634595334259E+03    0.25230E-02   -0.17557E-03 18560   0.162E-01    0.166E+00
DAV:  13    -0.634595073045E+03    0.26121E-03   -0.64656E-04 18400   0.966E-02    0.164E+00
DAV:  14    -0.634594524463E+03    0.54858E-03   -0.32210E-04 21104   0.596E-02    0.111E+00
DAV:  15    -0.634595190289E+03   -0.66583E-03   -0.68235E-04 16088   0.132E-01    0.141E+00
DAV:  16    -0.634595208617E+03   -0.18328E-04   -0.12318E-04 20864   0.381E-02    0.148E+00
DAV:  17    -0.634595050789E+03    0.15783E-03   -0.20805E-05 16384   0.190E-02    0.140E+00
DAV:  18    -0.634595085140E+03   -0.34351E-04   -0.70689E-06 14280   0.149E-02    0.138E+00
DAV:  19    -0.634594880113E+03    0.20503E-03   -0.94201E-05 16120   0.591E-02    0.141E+00
DAV:  20    -0.634594222627E+03    0.65749E-03   -0.32003E-04 18400   0.590E-02    0.721E-01
DAV:  21    -0.634594130049E+03    0.92578E-04   -0.91117E-05 19168   0.424E-02    0.548E-01
DAV:  22    -0.634593951742E+03    0.17831E-03   -0.11025E-04 20632   0.326E-02    0.244E-01
DAV:  23    -0.634593964103E+03   -0.12361E-04   -0.16535E-05 16592   0.157E-02    0.250E-01
DAV:  24    -0.634593917841E+03    0.46261E-04   -0.21033E-05 17056   0.251E-02    0.183E-01
DAV:  25    -0.634593866898E+03    0.50944E-04   -0.21816E-05 19448   0.200E-02    0.761E-02
DAV:  26    -0.634593843056E+03    0.23841E-04   -0.95922E-06 16104   0.123E-02    0.420E-02
DAV:  27    -0.634593861354E+03   -0.18297E-04   -0.12696E-06  8680   0.577E-03    0.465E-02
DAV:  28    -0.634593864304E+03   -0.29508E-05   -0.10249E-06  7992   0.626E-03    0.482E-02
DAV:  29    -0.634593861268E+03    0.30362E-05   -0.86303E-07  7456   0.425E-03    0.425E-02
DAV:  30    -0.634593857183E+03    0.40851E-05   -0.64309E-07  7336   0.372E-03    0.358E-02
DAV:  31    -0.634593856685E+03    0.49829E-06   -0.40354E-07  7328   0.288E-03
```

For each point the next listing has VASP's last cycle, its energy in eV and its stress, and then the largest force. The stress is in kbar, in the order xx, yy, zz, xy, yz, zx, and is positive in compression. Below, stresses are multiplied by −0.1, to be in GPa and positive in tension, and are put in the order xx, yy, zz, yz, xz, xy.

```
point 1
DAV:  31    -0.634593856685E+03    0.49829E-06   -0.40354E-07  7328   0.288E-03
   1 F= -.63459386E+03 E0= -.63459386E+03  d E =0.000000E+00
  in kB      13.67976    25.94811    16.33253     0.00000     0.00000    -0.53130
  largest force 1089.5 meV/Å
point 2
DAV:  14    -0.634730900513E+03    0.81353E-06   -0.17875E-06  8288   0.836E-03
   1 F= -.63473090E+03 E0= -.63473090E+03  d E =0.000000E+00
  in kB       0.76862    12.11801     3.02358     0.00000     0.00000     0.08035
  largest force 1018.0 meV/Å
point 3
DAV:  14    -0.635086929551E+03    0.61395E-06   -0.85503E-07  8808   0.531E-03
   1 F= -.63508693E+03 E0= -.63508693E+03  d E =0.000000E+00
  in kB       3.81775     4.70557     7.58194     0.00000     0.00000     0.73970
  largest force 188.4 meV/Å
point 4
DAV:  14    -0.635156090346E+03   -0.55727E-07   -0.14677E-06  9568   0.591E-03
   1 F= -.63515609E+03 E0= -.63515609E+03  d E =0.000000E+00
  in kB      -0.56513    -0.55660    -0.05108     0.00000     0.00000     1.03387
  largest force 90.8 meV/Å
point 5
DAV:  10    -0.635162668536E+03    0.54716E-06   -0.62212E-06 14544   0.986E-03
   1 F= -.63516267E+03 E0= -.63516267E+03  d E =0.000000E+00
  in kB      -2.14598    -1.20683    -1.46631     0.00000    -0.00000    -0.62834
  largest force 41.1 meV/Å
point 6
DAV:  11    -0.635164143787E+03    0.57960E-06   -0.17194E-06  8272   0.657E-03
   1 F= -.63516414E+03 E0= -.63516414E+03  d E =0.000000E+00
  in kB      -1.87091    -1.77999    -1.63854     0.00000    -0.00000     0.16994
  largest force 16.1 meV/Å
point 7
DAV:   7    -0.635164405085E+03    0.44308E-06   -0.45069E-06 12792   0.802E-03
   1 F= -.63516441E+03 E0= -.63516441E+03  d E =0.000000E+00
  in kB      -1.33945    -1.37851    -1.32575     0.00000    -0.00000     0.05878
  largest force 12.8 meV/Å
point 8
DAV:   5    -0.635164399224E+03    0.29904E-06   -0.84945E-07  7832   0.421E-03
   1 F= -.63516440E+03 E0= -.63516440E+03  d E =0.000000E+00
  in kB      -1.53374    -1.62043    -1.52639     0.00000     0.00000    -0.01239
  largest force 11.7 meV/Å
point 9
DAV:   8    -0.635164391906E+03   -0.20552E-06   -0.88299E-07  8232   0.407E-03
   1 F= -.63516439E+03 E0= -.63516439E+03  d E =0.000000E+00
  in kB      -1.59715    -1.73643    -1.33504     0.00000     0.00000     0.10265
  largest force 8.0 meV/Å
point 10
DAV:   7    -0.635164483345E+03   -0.47714E-06   -0.24537E-06  9928   0.642E-03
   1 F= -.63516448E+03 E0= -.63516448E+03  d E =0.000000E+00
  in kB      -1.62481    -1.72170    -1.52279     0.00000     0.00000     0.02315
  largest force 2.3 meV/Å
point 11
DAV:   5    -0.635164484079E+03   -0.67408E-07   -0.43133E-07  7168   0.287E-03
   1 F= -.63516448E+03 E0= -.63516448E+03  d E =0.000000E+00
  in kB      -1.59243    -1.68481    -1.48798     0.00000     0.00000     0.02029
  largest force 2.1 meV/Å
```

The last point's cell, and its atoms' positions in Å and forces in eV/Å, follow. The atoms are in the order 8 Ga, 4 Ce and 12 Tm.

```
  volume of cell :      606.93
      direct lattice vectors                 reciprocal lattice vectors
    -0.000000000 -4.834682266  0.000000000     0.000000000 -0.206838825  0.000000000
    -9.409084089 -0.000000000  0.064908169    -0.106320520  0.000000000 -0.005834629
     0.732455896 -0.000000000-13.347051443    -0.000517048  0.000000000 -0.074951289

 POSITION                                       TOTAL-FORCE (eV/Angst)
 -----------------------------------------------------------------------------------
     -0.27738     -3.62601    -11.73649        -0.001471     -0.000000      0.000950
     -3.27566     -3.62601     -8.43775         0.000227      0.000000      0.000058
     -8.39925     -1.20867     -1.54566         0.001471      0.000000     -0.000950
     -5.40097     -1.20867     -4.84440        -0.000227     -0.000000     -0.000058
     -5.47888     -1.20867    -11.32232         0.001147      0.000000      0.000561
     -8.00779     -1.20867     -7.86797        -0.000753     -0.000000      0.000147
     -3.19775     -3.62601     -1.95982        -0.001147     -0.000000     -0.000561
     -0.66884     -3.62601     -5.41417         0.000753      0.000000     -0.000147
     -6.29146     -3.62601     -3.02363         0.000398      0.000000     -0.002041
     -5.17236     -1.20867     -1.10102        -0.000749     -0.000000      0.001934
     -3.50427     -3.62601    -12.18113         0.000749      0.000000     -0.001934
     -2.38517     -1.20867    -10.25851        -0.000398     -0.000000      0.002041
     -8.43642     -1.20867     -4.65469         0.000542      0.000000      0.000020
     -7.06110     -3.62601     -6.37414         0.000375      0.000000      0.000232
     -7.02579     -3.62601    -13.02934        -0.000520     -0.000000     -0.000282
     -0.24021     -3.62601     -8.62746        -0.000542     -0.000000     -0.000020
     -3.66666     -3.62601     -5.47899        -0.000140     -0.000000      0.000177
     -1.61553     -1.20867     -6.90801        -0.000375     -0.000000     -0.000232
     -2.51457     -1.20867     -3.57887        -0.000070     -0.000000     -0.000394
     -0.39109     -3.62601     -2.49725         0.000003     -0.000000     -0.000230
     -8.28554     -1.20867    -10.78489        -0.000003      0.000000      0.000230
     -6.16206     -3.62601     -9.70327         0.000070      0.000000      0.000394
     -1.65084     -1.20867     -0.25281         0.000520      0.000000      0.000282
     -5.00997     -1.20867     -7.80316         0.000140      0.000000     -0.000177
 -----------------------------------------------------------------------------------
    total drift:                               -0.000000     -0.000000     -0.000000
```

This is the unstrained structure of polymorph F1. Reduced by its symmetry, with the conventional cell in Å and degrees and one atom of each site, it is:

```
P21/m; a 9.409, b 4.835, c 13.367, α 90.0, β 93.5, γ 90.0
Ce 2e 0.313 0.750 0.770
Ce 2e 0.444 0.250 0.915
Tm 2e 0.076 0.250 0.647
Tm 2e 0.212 0.750 0.519
Tm 2e 0.177 0.750 0.020
Tm 2e 0.578 0.750 0.587
Tm 2e 0.712 0.250 0.730
Tm 2e 0.944 0.750 0.813
Ga 2e 0.902 0.750 0.120
Ga 2e 0.602 0.750 0.366
Ga 2e 0.351 0.250 0.149
Ga 2e 0.103 0.250 0.406
Ce has 10 or 11 neighbours at 3.15–3.81 Å; Tm has 11 to 13 neighbours at 2.86–3.81 Å; Ga has 8 or 9 neighbours at 2.86–3.53 Å.
```

Tensors and directions refer to the frame that has y along b. In it the conventional cell's vectors, in Å, are:

```
a = 9.4091 0.0000 -0.0649
b = 0.0000 4.8347 0.0000
c = -0.7325 0.0000 13.3471
```

### The strained cells

Hooke's law in Voigt's notation is σ = C ε, where the indices 1 to 6 stand for xx, yy, zz, yz, xz and xy, and a shear is the engineering strain, twice the tensor's entry. The symmetry of this cell leaves 13 independent constants. Each strain gives six stresses, and 4 strains fix them all. Each is taken with both signs, and half the difference of the two stresses is used, which cancels the stress at rest and the term of second order. In each run the first point has the atoms carried along by the strain, and the later ones relax them at a fixed cell. The last geometry is calculated again, from its own orbitals, since the stress settles later than the energy. The forces' change between such repeats is their noise, and can take them a little over the limit.

Strain 1 is ε₃ = 2%, ε₄ = 3%.

```
point 1
DAV:  41    -0.635003560558E+03   -0.62591E-06   -0.21174E-07 12024   0.192E-03
   1 F= -.63500356E+03 E0= -.63500356E+03  d E =0.000000E+00
  in kB      -8.10427    -8.78920   -19.75070    -0.39848   -15.82492     0.40304
  largest force 111.0 meV/Å
point 2
DAV:  13    -0.634964848911E+03   -0.37398E-06   -0.66199E-07 15928   0.339E-03
   1 F= -.63496485E+03 E0= -.63496485E+03  d E =0.000000E+00
  in kB     -11.15094    -8.26939   -11.65349    -0.17390   -14.05376     1.19101
  largest force 466.6 meV/Å
point 3
DAV:  11    -0.635024939395E+03    0.11946E-05   -0.99067E-06 29320   0.110E-02
   1 F= -.63502494E+03 E0= -.63502494E+03  d E =0.000000E+00
  in kB      -9.74547    -9.43622   -16.38188    -0.15974   -14.42964     0.61793
  largest force 98.9 meV/Å
point 4
DAV:  12    -0.635020468710E+03    0.93783E-07   -0.91656E-07 14080   0.404E-03
   1 F= -.63502047E+03 E0= -.63502047E+03  d E =0.000000E+00
  in kB     -11.10941    -8.87888   -13.66222    -0.02294   -13.82606     1.30236
  largest force 184.8 meV/Å
point 5
DAV:  16    -0.635029179300E+03    0.11423E-07   -0.23433E-06 17576   0.579E-03
   1 F= -.63502918E+03 E0= -.63502918E+03  d E =0.000000E+00
  in kB     -10.00789    -9.29347   -16.08982    -0.15028   -14.44428     0.67660
  largest force 27.3 meV/Å
point 6
DAV:  14    -0.635030841717E+03   -0.47213E-06   -0.22973E-07 13296   0.243E-03
   1 F= -.63503084E+03 E0= -.63503084E+03  d E =0.000000E+00
  in kB     -10.60761    -8.99718   -15.08106    -0.15389   -14.32939     1.17865
  largest force 29.6 meV/Å
point 7
DAV:  14    -0.635031471017E+03   -0.97352E-08   -0.12269E-07 12712   0.183E-03
   1 F= -.63503147E+03 E0= -.63503147E+03  d E =0.000000E+00
  in kB     -10.78831    -8.85080   -15.19172    -0.15930   -14.25370     1.37613
  largest force 11.7 meV/Å
point 8
DAV:  14    -0.635031553789E+03   -0.33026E-07   -0.10748E-07 12296   0.148E-03
   1 F= -.63503155E+03 E0= -.63503155E+03  d E =0.000000E+00
  in kB     -10.82581    -8.84451   -15.21333    -0.18079   -14.26987     1.45427
  largest force 9.4 meV/Å
point 9
DAV:  14    -0.635031633378E+03    0.34797E-07   -0.41880E-08 11960   0.952E-04
   1 F= -.63503163E+03 E0= -.63503163E+03  d E =0.000000E+00
  in kB     -10.82242    -8.80353   -15.24798    -0.18410   -14.25492     1.46590
  largest force 2.1 meV/Å
point 10
DAV:  14    -0.635031633364E+03    0.52751E-09   -0.78569E-09 11760   0.422E-04
   1 F= -.63503163E+03 E0= -.63503163E+03  d E =0.000000E+00
  in kB     -10.82222    -8.80319   -15.24770    -0.18409   -14.25500     1.46597
  largest force 2.1 meV/Å
```

The last point's cell, positions and forces are:

```
  volume of cell :      618.93
      direct lattice vectors                 reciprocal lattice vectors
     0.000000000 -4.834682300 -0.072520200     0.000000001 -0.206884460  0.003042419
    -9.409084100  0.000973600  0.066206400    -0.106320520  0.000085822 -0.005721487
     0.732455900 -0.200205800-13.613992400    -0.000517049  0.001102468 -0.073497869

 POSITION                                       TOTAL-FORCE (eV/Angst)
 -----------------------------------------------------------------------------------
     -0.27492     -3.78418    -11.96388         0.000419      0.000828      0.000880
     -3.30526     -3.75246     -8.62696        -0.000344     -0.000489      0.000043
     -8.40170     -1.24974     -1.65643        -0.000419     -0.000828     -0.000880
     -5.37137     -1.28145     -4.99335         0.000344      0.000489     -0.000043
     -5.50687     -1.35211    -11.59400        -0.001560      0.000777     -0.000065
     -8.01586     -1.30554     -8.01954        -0.000734      0.000124      0.002015
     -3.16976     -3.68181     -2.02631         0.001560     -0.000777      0.000065
     -0.66076     -3.72837     -5.60076         0.000734     -0.000124     -0.002015
     -6.27203     -3.69435     -3.15935        -0.000172      0.000763     -0.001316
     -5.18108     -1.23551     -1.11034         0.000364     -0.001914      0.000548
     -3.49555     -3.79841    -12.50996        -0.000364      0.001914     -0.000548
     -2.40459     -1.33957    -10.46096         0.000172     -0.000763      0.001316
     -8.42177     -1.29745     -4.80525         0.000710      0.000001     -0.000211
     -7.03733     -3.72696     -6.57010        -0.000225      0.000754     -0.000945
     -7.05960     -3.82387    -13.34683        -0.000380     -0.000224     -0.000369
     -0.25486     -3.73646     -8.81505        -0.000710     -0.000001      0.000211
     -3.64668     -3.70162     -5.62976         0.001037     -0.000286      0.000222
     -1.63929     -1.30695     -7.05020         0.000225     -0.000754      0.000945
     -2.52419     -1.26567     -3.63218        -0.000539      0.000185     -0.000084
     -0.36440     -3.66631     -2.66887         0.000165     -0.000535     -0.000109
     -8.31223     -1.36761    -10.95144        -0.000165      0.000535      0.000109
     -6.15244     -3.76825     -9.98812         0.000539     -0.000185      0.000084
     -1.61703     -1.21005     -0.27348         0.000380      0.000224      0.000369
     -5.02995     -1.33230     -7.99055        -0.001037      0.000286     -0.000222
 -----------------------------------------------------------------------------------
    total drift:                               -0.000000     -0.000000     -0.000000
```

Strain 1 reversed is ε₃ = −2%, ε₄ = −3%.

```
point 1
DAV:  18    -0.634984914868E+03    0.24924E-06   -0.17685E-06 17528   0.473E-03
   1 F= -.63498491E+03 E0= -.63498491E+03  d E =0.000000E+00
  in kB       5.75269     7.62319    20.15361     0.55029    17.16760    -0.35021
  largest force 137.0 meV/Å
point 2
DAV:  10    -0.634983889143E+03   -0.29222E-06   -0.74911E-06 24088   0.648E-03
   1 F= -.63498389E+03 E0= -.63498389E+03  d E =0.000000E+00
  in kB       5.91335     6.97416    11.87310     0.73519    16.27701    -0.80649
  largest force 350.1 meV/Å
point 3
DAV:  11    -0.635005352377E+03   -0.76921E-07   -0.32744E-06 21376   0.599E-03
   1 F= -.63500535E+03 E0= -.63500535E+03  d E =0.000000E+00
  in kB       6.42755     7.96827    17.15526     0.46143    16.25221    -0.42305
  largest force 77.0 meV/Å
point 4
DAV:  12    -0.635011406662E+03    0.12390E-06   -0.27625E-06 16336   0.723E-03
   1 F= -.63501141E+03 E0= -.63501141E+03  d E =0.000000E+00
  in kB       6.96716     8.52751    14.57573     0.52842    15.88190    -0.92886
  largest force 43.9 meV/Å
point 5
DAV:  14    -0.635012561114E+03   -0.30646E-07   -0.55023E-07 13352   0.384E-03
   1 F= -.63501256E+03 E0= -.63501256E+03  d E =0.000000E+00
  in kB       7.63698     8.77458    14.48985     0.52253    16.05799    -1.09971
  largest force 15.3 meV/Å
point 6
DAV:  14    -0.635011816871E+03    0.53951E-08   -0.11694E-07 13152   0.159E-03
   1 F= -.63501182E+03 E0= -.63501182E+03  d E =0.000000E+00
  in kB       7.58258     8.67148    14.30386     0.48595    16.05402    -1.17434
  largest force 67.9 meV/Å
point 7
DAV:  14    -0.635012790798E+03   -0.27838E-07   -0.84882E-08 12968   0.135E-03
   1 F= -.63501279E+03 E0= -.63501279E+03  d E =0.000000E+00
  in kB       7.50710     8.61872    14.42103     0.51305    16.05009    -1.09628
  largest force 5.7 meV/Å
point 8
DAV:  14    -0.635012805433E+03   -0.83983E-07   -0.78048E-08 12036   0.135E-03
   1 F= -.63501281E+03 E0= -.63501281E+03  d E =0.000000E+00
  in kB       7.49925     8.68143    14.39098     0.51416    16.02138    -1.13379
  largest force 5.1 meV/Å
point 9
DAV:  14    -0.635012802499E+03    0.88039E-08   -0.54826E-08 11916   0.110E-03
   1 F= -.63501280E+03 E0= -.63501280E+03  d E =0.000000E+00
  in kB       7.47503     8.67097    14.36765     0.51247    16.01926    -1.10888
  largest force 4.0 meV/Å
point 10
DAV:  14    -0.635012802499E+03    0.20867E-07   -0.10428E-08 11624   0.411E-04
   1 F= -.63501280E+03 E0= -.63501280E+03  d E =0.000000E+00
  in kB       7.47470     8.67066    14.36734     0.51246    16.01924    -1.10888
  largest force 4.1 meV/Å
```

The last point's cell, positions and forces are:

```
  volume of cell :      594.65
      direct lattice vectors                 reciprocal lattice vectors
     0.000000000 -4.834682300  0.072520200    -0.000000000 -0.206886323 -0.003166628
    -9.409084100 -0.000973600  0.063610000    -0.106320520 -0.000089326 -0.005955070
     0.732455900  0.200205800-13.080110400    -0.000517048 -0.001147477 -0.076498471

 POSITION                                       TOTAL-FORCE (eV/Angst)
 -----------------------------------------------------------------------------------
     -0.26776     -3.45057    -11.50658        -0.000321      0.000109     -0.000463
     -3.25826     -3.49154     -8.24150         0.001206     -0.000196     -0.000087
     -8.40887     -1.18488     -1.43740         0.000321     -0.000109      0.000463
     -5.41837     -1.14391     -4.70248        -0.001206      0.000196      0.000087
     -5.43750     -1.06470    -11.03924        -0.000708     -0.000148      0.000033
     -8.01160     -1.11052     -7.71184         0.000091      0.000585      0.000026
     -3.23913     -3.57075     -1.90474         0.000708      0.000148     -0.000033
     -0.66503     -3.52493     -5.23214        -0.000091     -0.000585     -0.000026
     -6.31537     -3.56382     -2.89987        -0.003002      0.000964     -0.002626
     -5.18913     -1.17773     -1.07315         0.000047     -0.003157      0.001356
     -3.48750     -3.45772    -11.87083        -0.000047      0.003157     -0.001356
     -2.36126     -1.07163    -10.04411         0.003002     -0.000964      0.002626
     -8.44897     -1.12436     -4.50917         0.000286      0.000055      0.000989
     -7.07984     -3.52654     -6.18746         0.000496     -0.000179      0.001635
     -6.99001     -3.42065    -12.71704         0.000149      0.000190      0.000460
     -0.22766     -3.51109     -8.43481        -0.000286     -0.000055     -0.000989
     -3.67802     -3.55182     -5.31813        -0.000086      0.000057     -0.000030
     -1.59679     -1.10891     -6.75652        -0.000496      0.000179     -0.001635
     -2.51473     -1.15250     -3.51181         0.000047      0.000017     -0.000520
     -0.42999     -3.59720     -2.32367         0.000412      0.000041     -0.000773
     -8.24664     -1.03825    -10.62031        -0.000412     -0.000041      0.000773
     -6.16190     -3.48295     -9.43217        -0.000047     -0.000017      0.000520
     -1.68662     -1.21480     -0.22694        -0.000149     -0.000190     -0.000460
     -4.99861     -1.08363     -7.62585         0.000086     -0.000057      0.000030
 -----------------------------------------------------------------------------------
    total drift:                               -0.000000      0.000000      0.000000
```

Strain 2 is ε₅ = 3%, ε₆ = 3%.

```
point 1
DAV:  21    -0.635026017886E+03   -0.14359E-06   -0.31079E-07 13400   0.267E-03
   1 F= -.63502602E+03 E0= -.63502602E+03  d E =0.000000E+00
  in kB      -0.79822    -1.15641    -0.83440   -14.24748     0.07832    -9.84638
  largest force 162.1 meV/Å
point 2
DAV:  18    -0.635051517348E+03   -0.10439E-05   -0.73721E-07 13480   0.450E-03
   1 F= -.63505152E+03 E0= -.63505152E+03  d E =0.000000E+00
  in kB      -1.59271    -2.70233     0.25324   -12.64052     0.40087    -6.73330
  largest force 73.2 meV/Å
point 3
DAV:  10    -0.635049535749E+03   -0.32596E-08   -0.27825E-06 21376   0.532E-03
   1 F= -.63504954E+03 E0= -.63504954E+03  d E =0.000000E+00
  in kB      -3.02088    -3.42366     1.41879   -12.60001     0.47855    -5.76597
  largest force 148.9 meV/Å
point 4
DAV:  15    -0.635054806133E+03   -0.71427E-06   -0.36194E-07 13624   0.291E-03
   1 F= -.63505481E+03 E0= -.63505481E+03  d E =0.000000E+00
  in kB      -1.65884    -2.62439     0.23566   -12.81020     0.39055    -6.50142
  largest force 23.0 meV/Å
point 5
DAV:  14    -0.635056439117E+03   -0.50088E-06   -0.20383E-07 13064   0.221E-03
   1 F= -.63505644E+03 E0= -.63505644E+03  d E =0.000000E+00
  in kB      -1.68340    -2.31563     0.82408   -12.88297     0.39695    -6.17372
  largest force 18.7 meV/Å
point 6
DAV:  14    -0.635055669662E+03   -0.12522E-07   -0.22104E-07 13552   0.244E-03
   1 F= -.63505567E+03 E0= -.63505567E+03  d E =0.000000E+00
  in kB      -1.87066    -2.55446     1.16648   -12.88549     0.43491    -5.73389
  largest force 65.4 meV/Å
point 7
DAV:  14    -0.635056823744E+03   -0.25288E-07   -0.21697E-07 13416   0.465E-03
   1 F= -.63505682E+03 E0= -.63505682E+03  d E =0.000000E+00
  in kB      -1.67046    -2.40021     1.07485   -12.88023     0.41367    -6.09213
  largest force 7.2 meV/Å
point 8
DAV:  14    -0.635056830741E+03    0.30886E-07   -0.12190E-07 12256   0.193E-03
   1 F= -.63505683E+03 E0= -.63505683E+03  d E =0.000000E+00
  in kB      -1.74929    -2.54105     1.21440   -12.86385     0.43678    -5.87247
  largest force 12.5 meV/Å
point 9
DAV:  14    -0.635056911429E+03   -0.54348E-07   -0.95859E-08 12096   0.144E-03
   1 F= -.63505691E+03 E0= -.63505691E+03  d E =0.000000E+00
  in kB      -1.70732    -2.48139     1.17707   -12.89599     0.43041    -5.95842
  largest force 10.0 meV/Å
point 10
DAV:  14    -0.635056919168E+03    0.80690E-08   -0.72441E-08 12016   0.121E-03
   1 F= -.63505692E+03 E0= -.63505692E+03  d E =0.000000E+00
  in kB      -1.69637    -2.46653     1.10497   -12.88243     0.42518    -5.98531
  largest force 6.1 meV/Å
point 11
DAV:  14    -0.635056938398E+03   -0.21537E-08   -0.50026E-08 11704   0.105E-03
   1 F= -.63505694E+03 E0= -.63505694E+03  d E =0.000000E+00
  in kB      -1.69796    -2.49420     1.14087   -12.88613     0.43003    -5.95933
  largest force 0.7 meV/Å
point 12
DAV:  14    -0.635056938241E+03    0.28340E-08   -0.10204E-08 11476   0.472E-04
   1 F= -.63505694E+03 E0= -.63505694E+03  d E =0.000000E+00
  in kB      -1.69857    -2.49517     1.14012   -12.88617     0.42994    -5.95941
  largest force 0.6 meV/Å
```

The last point's cell, positions and forces are:

```
  volume of cell :      606.65
      direct lattice vectors                 reciprocal lattice vectors
    -0.072520200 -4.834682300  0.000000000     0.003103980 -0.206885383 -0.000046559
    -9.408110500 -0.141136300 -0.076228100    -0.106280827  0.001594212 -0.004240416
     0.532250100  0.010986800-13.336064600     0.000607494 -0.000009112 -0.074960402

 POSITION                                       TOTAL-FORCE (eV/Angst)
 -----------------------------------------------------------------------------------
     -0.54146     -3.60148    -11.70639        -0.000127     -0.000068     -0.000077
     -3.54211     -3.70295     -8.47696         0.000212     -0.000050      0.000296
     -8.40692     -1.36335     -1.70590         0.000127      0.000068      0.000077
     -5.40627     -1.26188     -4.93533        -0.000212      0.000050     -0.000296
     -5.73003     -1.28675    -11.44834         0.000439      0.000073     -0.000027
     -8.12649     -1.34520     -7.95222        -0.000254     -0.000001     -0.000118
     -3.21835     -3.67808     -1.96395        -0.000439     -0.000073      0.000027
     -0.82190     -3.61963     -5.46007         0.000254      0.000001      0.000118
     -6.34681     -3.70215     -3.11750        -0.000100     -0.000101      0.000025
     -5.17094     -1.28112     -1.19823         0.000111      0.000421     -0.000342
     -3.77744     -3.68371    -12.21406        -0.000111     -0.000421      0.000342
     -2.60157     -1.26269    -10.29479         0.000100      0.000101     -0.000025
     -8.49466     -1.33424     -4.82863         0.000113     -0.000029     -0.000039
     -7.17302     -3.74421     -6.47576         0.000056      0.000005      0.000131
     -7.29753     -3.74821    -13.13134        -0.000108     -0.000009     -0.000313
     -0.45372     -3.63059     -8.58366        -0.000113      0.000029      0.000039
     -3.77256     -3.66922     -5.49580        -0.000083      0.000027     -0.000155
     -1.77536     -1.22062     -6.93653        -0.000056     -0.000005     -0.000131
     -2.54437     -1.24478     -3.59959        -0.000021      0.000036      0.000098
     -0.41119     -3.63709     -2.55727        -0.000119     -0.000012      0.000093
     -8.53720     -1.32774    -10.85502         0.000119      0.000012     -0.000093
     -6.40401     -3.72005     -9.81270         0.000021     -0.000036     -0.000098
     -1.65085     -1.21662     -0.28095         0.000108      0.000009      0.000313
     -5.17582     -1.29561     -7.91649         0.000083     -0.000027      0.000155
 -----------------------------------------------------------------------------------
    total drift:                               -0.000000     -0.000000     -0.000000
```

Strain 2 reversed is ε₅ = −3%, ε₆ = −3%.

```
point 1
DAV:  24    -0.635023544236E+03    0.45302E-06   -0.62013E-07 12584   0.331E-03
   1 F= -.63502354E+03 E0= -.63502354E+03  d E =0.000000E+00
  in kB      -1.28796    -0.24519    -1.15773    14.39341     1.01771    10.39486
  largest force 178.0 meV/Å
point 2
DAV:  17    -0.635041370647E+03   -0.42730E-06   -0.66235E-06 19320   0.114E-02
   1 F= -.63504137E+03 E0= -.63504137E+03  d E =0.000000E+00
  in kB      -0.20574     1.57349    -1.84805    12.58323     1.18200     7.44169
  largest force 179.7 meV/Å
point 3
DAV:  12    -0.634919679034E+03   -0.93118E-06   -0.55205E-06 23488   0.970E-03
   1 F= -.63491968E+03 E0= -.63491968E+03  d E =0.000000E+00
  in kB       0.15568     1.09222    -4.63334    11.39153     1.65705     5.08809
  largest force 619.1 meV/Å
point 4
DAV:  19    -0.635048976893E+03    0.40630E-06   -0.66619E-07 13592   0.420E-03
   1 F= -.63504898E+03 E0= -.63504898E+03  d E =0.000000E+00
  in kB      -0.68052     0.71354    -2.09398    12.74383     1.09567     7.71106
  largest force 40.9 meV/Å
point 5
DAV:  14    -0.635049555096E+03   -0.24243E-06   -0.16129E-07 13464   0.201E-03
   1 F= -.63504956E+03 E0= -.63504956E+03  d E =0.000000E+00
  in kB      -0.92876     0.80139    -2.46973    12.84446     1.07597     7.51440
  largest force 46.8 meV/Å
point 6
DAV:  14    -0.635049142137E+03    0.55406E-08   -0.80763E-08 13272   0.136E-03
   1 F= -.63504914E+03 E0= -.63504914E+03  d E =0.000000E+00
  in kB      -0.88577     0.84168    -2.33953    12.81868     1.09348     7.47117
  largest force 69.4 meV/Å
point 7
DAV:  28    -0.635049551422E+03    0.58033E-06   -0.72070E-07 14820   0.305E-03
   1 F= -.63504955E+03 E0= -.63504955E+03  d E =0.000000E+00
  in kB      -1.09111     0.65033    -2.63183    12.84498     1.07521     7.51054
  largest force 46.6 meV/Å
point 8
DAV:  14    -0.635043059699E+03   -0.87421E-07   -0.11547E-07 14280   0.179E-03
   1 F= -.63504306E+03 E0= -.63504306E+03  d E =0.000000E+00
  in kB      -0.70216     0.87641    -1.83020    12.76485     1.04434     7.59188
  largest force 155.6 meV/Å
point 9
DAV:  15    -0.635049808568E+03    0.33389E-06   -0.20062E-07 14280   0.281E-03
   1 F= -.63504981E+03 E0= -.63504981E+03  d E =0.000000E+00
  in kB      -0.83137     0.67976    -2.31601    12.76261     1.11014     7.53827
  largest force 34.1 meV/Å
point 10
DAV:  14    -0.635048840668E+03   -0.15643E-07   -0.66688E-08 14280   0.122E-03
   1 F= -.63504884E+03 E0= -.63504884E+03  d E =0.000000E+00
  in kB      -0.74659     0.70869    -2.12504    12.68860     1.09976     7.57174
  largest force 72.7 meV/Å
point 11
DAV:  14    -0.635050142217E+03   -0.41924E-07   -0.64064E-08 14280   0.127E-03
   1 F= -.63505014E+03 E0= -.63505014E+03  d E =0.000000E+00
  in kB      -0.85965     0.75005    -2.31939    12.78471     1.09971     7.53376
  largest force 7.8 meV/Å
point 12
DAV:  14    -0.635050147240E+03   -0.10805E-08   -0.31128E-08 14085   0.753E-04
   1 F= -.63505015E+03 E0= -.63505015E+03  d E =0.000000E+00
  in kB      -0.85499     0.73221    -2.32559    12.77665     1.09280     7.54212
  largest force 3.7 meV/Å
point 13
DAV:  14    -0.635050147188E+03   -0.30341E-08   -0.66860E-09 13395   0.379E-04
   1 F= -.63505015E+03 E0= -.63505015E+03  d E =0.000000E+00
  in kB      -0.85519     0.73208    -2.32583    12.77664     1.09276     7.54215
  largest force 3.8 meV/Å
```

The last point's cell, positions and forces are:

```
  volume of cell :      606.65
      direct lattice vectors                 reciprocal lattice vectors
     0.072520200 -4.834682300 -0.000000000    -0.003103980 -0.206885383 -0.000046560
    -9.410057700  0.141136300  0.206044500    -0.106455945 -0.001596838 -0.007431468
     0.932661700 -0.010986800-13.358038200    -0.001642057 -0.000024631 -0.074975921

 POSITION                                       TOTAL-FORCE (eV/Angst)
 -----------------------------------------------------------------------------------
     -0.00907     -3.65552    -11.75452        -0.000643     -0.000124     -0.000170
     -3.04841     -3.56664     -8.39929         0.000151     -0.000115     -0.000638
     -8.39580     -1.04901     -1.39747         0.000643      0.000124      0.000170
     -5.35647     -1.13789     -4.75270        -0.000151      0.000115      0.000638
     -5.26049     -1.13718    -11.21704        -0.000643     -0.000538      0.000111
     -7.90279     -1.06835     -7.76067        -0.000010      0.000196     -0.000184
     -3.14439     -3.56735     -1.93495         0.000643      0.000538     -0.000111
     -0.50208     -3.63618     -5.39132         0.000010     -0.000196      0.000184
     -6.20821     -3.53890     -2.93514        -0.001085      0.001258     -0.003361
     -5.17104     -1.12805     -1.01133        -0.000238     -0.003614     -0.000936
     -3.23384     -3.57648    -12.14066         0.000238      0.003614      0.000936
     -2.19667     -1.16563    -10.21686         0.001085     -0.001258      0.003361
     -8.35754     -1.07866     -4.48753         0.000500      0.000047      0.000389
     -6.93886     -3.50412     -6.27076         0.000449      0.000009      0.000651
     -6.76451     -3.50287    -12.92195        -0.000466      0.000300      0.000545
     -0.04734     -3.62587     -8.66447        -0.000500     -0.000047     -0.000389
     -3.53424     -3.57490     -5.45945        -0.000326     -0.000197      0.000195
     -1.46602     -1.20042     -6.88124        -0.000449     -0.000009     -0.000651
     -2.47630     -1.16556     -3.54810         0.000043     -0.000127     -0.000306
     -0.34230     -3.60994     -2.46776        -0.000020     -0.000118     -0.000231
     -8.06257     -1.09459    -10.68423         0.000020      0.000118      0.000231
     -5.92858     -3.53898     -9.60389        -0.000043      0.000127      0.000306
     -1.64037     -1.20166     -0.23004         0.000466     -0.000300     -0.000545
     -4.87063     -1.12964     -7.69254         0.000326      0.000197     -0.000195
 -----------------------------------------------------------------------------------
    total drift:                               -0.000000     -0.000000     -0.000000
```

Strain 3 is ε₁ = 2%.

```
point 1
DAV:  24    -0.635081881077E+03   -0.66122E-06   -0.57840E-07  7808   0.374E-03
   1 F= -.63508188E+03 E0= -.63508188E+03  d E =0.000000E+00
  in kB     -22.21984    -8.80977    -7.24367     0.00000     0.00000     0.44073
  largest force 84.7 meV/Å
point 2
DAV:  14    -0.635088177610E+03   -0.21503E-06   -0.17692E-06  9088   0.558E-03
   1 F= -.63508818E+03 E0= -.63508818E+03  d E =0.000000E+00
  in kB     -20.59049   -10.37540    -9.16081     0.00000     0.00000    -0.17091
  largest force 83.3 meV/Å
point 3
DAV:  11    -0.635063735362E+03    0.11097E-05   -0.40292E-06 12904   0.764E-03
   1 F= -.63506374E+03 E0= -.63506374E+03  d E =0.000000E+00
  in kB     -18.91862   -11.86656   -12.43318     0.00000     0.00000    -0.54571
  largest force 267.1 meV/Å
point 4
DAV:  11    -0.635090992142E+03    0.96010E-07   -0.23716E-06 10408   0.593E-03
   1 F= -.63509099E+03 E0= -.63509099E+03  d E =0.000000E+00
  in kB     -20.98500   -11.12706   -10.03428     0.00000     0.00000    -0.33526
  largest force 15.5 meV/Å
point 5
DAV:  14    -0.635091113773E+03    0.76972E-07   -0.10714E-07  7432   0.175E-03
   1 F= -.63509111E+03 E0= -.63509111E+03  d E =0.000000E+00
  in kB     -20.26852   -11.12016    -9.79399     0.00000     0.00000    -0.34830
  largest force 16.3 meV/Å
point 6
DAV:  14    -0.635091233844E+03   -0.28864E-07   -0.73762E-08  7128   0.122E-03
   1 F= -.63509123E+03 E0= -.63509123E+03  d E =0.000000E+00
  in kB     -20.42091   -11.02442    -9.75656     0.00000     0.00000    -0.27851
  largest force 4.5 meV/Å
point 7
DAV:  14    -0.635091230429E+03   -0.26848E-07   -0.50542E-08  7144   0.929E-04
   1 F= -.63509123E+03 E0= -.63509123E+03  d E =0.000000E+00
  in kB     -20.39882   -11.02500    -9.72304     0.00000     0.00000    -0.28933
  largest force 6.8 meV/Å
point 8
DAV:  14    -0.635091251058E+03    0.15454E-07   -0.33148E-08  6980   0.788E-04
   1 F= -.63509125E+03 E0= -.63509125E+03  d E =0.000000E+00
  in kB     -20.41874   -11.03381    -9.70508     0.00000     0.00000    -0.27484
  largest force 1.0 meV/Å
point 9
DAV:  14    -0.635091251043E+03   -0.11016E-07   -0.87778E-09  6832   0.462E-04
   1 F= -.63509125E+03 E0= -.63509125E+03  d E =0.000000E+00
  in kB     -20.41937   -11.03446    -9.70568     0.00000     0.00000    -0.27483
  largest force 1.1 meV/Å
```

The last point's cell, positions and forces are:

```
  volume of cell :      619.07
      direct lattice vectors                 reciprocal lattice vectors
    -0.000000000 -4.834682300  0.000000000     0.000000000 -0.206838824  0.000000000
    -9.597265800  0.000000000  0.064908200    -0.104235804  0.000000000 -0.005834629
     0.747105000 -0.000000000-13.347051400    -0.000506910  0.000000000 -0.074951290

 POSITION                                       TOTAL-FORCE (eV/Angst)
 -----------------------------------------------------------------------------------
     -0.28206     -3.62601    -11.76637         0.000004      0.000000     -0.000192
     -3.30535     -3.62601     -8.45090        -0.000051     -0.000000     -0.000570
     -8.56810     -1.20867     -1.51578        -0.000004     -0.000000      0.000192
     -5.54481     -1.20867     -4.83124         0.000051      0.000000      0.000570
     -5.58791     -1.20867    -11.31444         0.001043     -0.000000      0.000243
     -8.13890     -1.20867     -7.88220         0.000003     -0.000000     -0.000136
     -3.26225     -3.62601     -1.96770        -0.001043      0.000000     -0.000243
     -0.71126     -3.62601     -5.39995        -0.000003      0.000000      0.000136
     -6.43176     -3.62601     -3.01623        -0.000555      0.000000     -0.000498
     -5.25594     -1.20867     -1.10827        -0.000142      0.000000     -0.000734
     -3.59422     -3.62601    -12.17387         0.000142     -0.000000      0.000734
     -2.41840     -1.20867    -10.26591         0.000555      0.000000      0.000498
     -8.62996     -1.20867     -4.63281         0.000226      0.000000      0.000135
     -7.20671     -3.62601     -6.36500        -0.000051      0.000000      0.000398
     -7.15642     -3.62601    -13.02859         0.000033      0.000000      0.000144
     -0.22020     -3.62601     -8.64933        -0.000226     -0.000000     -0.000135
     -3.76959     -3.62601     -5.50132        -0.000014      0.000000     -0.000110
     -1.64345     -1.20867     -6.91714         0.000051     -0.000000     -0.000398
     -2.56190     -1.20867     -3.60078         0.000070     -0.000000      0.000005
     -0.41900     -3.62601     -2.46829         0.000180      0.000000     -0.000197
     -8.43116     -1.20867    -10.81385        -0.000180      0.000000      0.000197
     -6.28826     -3.62601     -9.68136        -0.000070     -0.000000     -0.000005
     -1.69374     -1.20867     -0.25355        -0.000033      0.000000     -0.000144
     -5.08057     -1.20867     -7.78082         0.000014     -0.000000      0.000110
 -----------------------------------------------------------------------------------
    total drift:                               -0.000000     -0.000000      0.000000
```

Strain 3 reversed is ε₁ = −2%.

```
point 1
DAV:  25    -0.635071776846E+03   -0.22415E-06   -0.14918E-07  7440   0.167E-03
   1 F= -.63507178E+03 E0= -.63507178E+03  d E =0.000000E+00
  in kB      23.05623     7.14124     5.69395     0.00000     0.00000    -0.32492
  largest force 114.2 meV/Å
point 2
DAV:  13    -0.635084496691E+03   -0.33382E-07   -0.28460E-06 10584   0.599E-03
   1 F= -.63508450E+03 E0= -.63508450E+03  d E =0.000000E+00
  in kB      19.21591     9.32343     9.09987     0.00000     0.00000     0.54773
  largest force 66.4 meV/Å
point 3
DAV:  11    -0.635063170099E+03    0.74077E-06   -0.11064E-06  9272   0.454E-03
   1 F= -.63506317E+03 E0= -.63506317E+03  d E =0.000000E+00
  in kB      17.48740     8.47623     7.75906     0.00000     0.00000     1.04256
  largest force 277.2 meV/Å
point 4
DAV:  10    -0.635086669002E+03    0.98225E-08   -0.91260E-06 16960   0.963E-03
   1 F= -.63508667E+03 E0= -.63508667E+03  d E =0.000000E+00
  in kB      19.09820     8.66461     8.25153     0.00000     0.00000     0.65839
  largest force 23.2 meV/Å
point 5
DAV:  14    -0.635086865017E+03    0.32880E-07   -0.93784E-08  7472   0.160E-03
   1 F= -.63508687E+03 E0= -.63508687E+03  d E =0.000000E+00
  in kB      18.97112     9.03280     8.17902     0.00000     0.00000     0.59234
  largest force 20.8 meV/Å
point 6
DAV:  14    -0.635087021647E+03   -0.19289E-07   -0.56822E-08  7144   0.104E-03
   1 F= -.63508702E+03 E0= -.63508702E+03  d E =0.000000E+00
  in kB      18.96508     8.98684     8.37849     0.00000     0.00000     0.59921
  largest force 1.9 meV/Å
point 7
DAV:  14    -0.635087021972E+03    0.66357E-08   -0.11158E-08  6972   0.467E-04
   1 F= -.63508702E+03 E0= -.63508702E+03  d E =0.000000E+00
  in kB      18.96558     8.98743     8.37903     0.00000     0.00000     0.59930
  largest force 1.9 meV/Å
```

The last point's cell, positions and forces are:

```
  volume of cell :      594.79
      direct lattice vectors                 reciprocal lattice vectors
    -0.000000000 -4.834682300 -0.000000000     0.000000000 -0.206838824  0.000000000
    -9.220902400  0.000000000  0.064908200    -0.108490327  0.000000000 -0.005834629
     0.717806800 -0.000000000-13.347051400    -0.000527601  0.000000000 -0.074951290

 POSITION                                       TOTAL-FORCE (eV/Angst)
 -----------------------------------------------------------------------------------
     -0.25691     -3.62601    -11.69354        -0.000031     -0.000000     -0.000712
     -3.24847     -3.62601     -8.40652         0.000351     -0.000000     -0.001110
     -8.24619     -1.20867     -1.58860         0.000031      0.000000      0.000712
     -5.25462     -1.20867     -4.87562        -0.000351      0.000000      0.001110
     -5.36267     -1.20867    -11.33042        -0.000062      0.000000      0.000842
     -7.88233     -1.20867     -7.85638         0.001319     -0.000000      0.000072
     -3.14043     -3.62601     -1.95173         0.000062     -0.000000     -0.000842
     -0.62076     -3.62601     -5.42576        -0.001319     -0.000000     -0.000072
     -6.15980     -3.62601     -3.03985        -0.001752      0.000000     -0.000664
     -5.09837     -1.20867     -1.08737        -0.001269     -0.000000     -0.000081
     -3.40472     -3.62601    -12.19477         0.001269      0.000000      0.000081
     -2.34330     -1.20867    -10.24230         0.001752     -0.000000      0.000664
     -8.24604     -1.20867     -4.68703        -0.000471      0.000000      0.000648
     -6.89880     -3.62601     -6.39508        -0.000078      0.000000      0.000682
     -6.89394     -3.62601    -13.03739        -0.000089     -0.000000      0.000710
     -0.25705     -3.62601     -8.59511         0.000471     -0.000000     -0.000648
     -3.56596     -3.62601     -5.43811        -0.000451      0.000000      0.000350
     -1.60430     -1.20867     -6.88706         0.000078     -0.000000     -0.000682
     -2.46497     -1.20867     -3.54426        -0.000243      0.000000     -0.000344
     -0.36959     -3.62601     -2.52586         0.000420      0.000000     -0.000265
     -8.13350     -1.20867    -10.75629        -0.000420     -0.000000      0.000265
     -6.03812     -3.62601     -9.73788         0.000243     -0.000000      0.000344
     -1.60916     -1.20867     -0.24475         0.000089      0.000000     -0.000710
     -4.93713     -1.20867     -7.84403         0.000451      0.000000     -0.000350
 -----------------------------------------------------------------------------------
    total drift:                               -0.000000     -0.000000      0.000000
```

Strain 4 is ε₂ = 2%.

```
point 1
DAV:  36    -0.635079285935E+03   -0.75158E-06   -0.35926E-07  7120   0.227E-03
   1 F= -.63507929E+03 E0= -.63507929E+03  d E =0.000000E+00
  in kB      -9.56814   -23.64529    -9.14550     0.00000     0.00000     0.03337
  largest force 101.0 meV/Å
point 2
DAV:  17    -0.635088307985E+03   -0.10317E-05   -0.41188E-07  7880   0.308E-03
   1 F= -.63508831E+03 E0= -.63508831E+03  d E =0.000000E+00
  in kB     -11.01234   -19.68459    -9.36406     0.00000     0.00000    -0.69754
  largest force 138.4 meV/Å
point 3
DAV:  12    -0.635078683013E+03    0.79100E-06   -0.13871E-06  9368   0.456E-03
   1 F= -.63507868E+03 E0= -.63507868E+03  d E =0.000000E+00
  in kB     -11.62267   -18.81105   -11.31234     0.00000     0.00000    -1.08768
  largest force 194.2 meV/Å
point 4
DAV:  12    -0.635093897358E+03    0.90284E-07   -0.53850E-07  8144   0.379E-03
   1 F= -.63509390E+03 E0= -.63509390E+03  d E =0.000000E+00
  in kB     -11.18388   -20.17454    -9.78431     0.00000     0.00000    -0.66079
  largest force 28.5 meV/Å
point 5
DAV:  14    -0.635094209544E+03   -0.54570E-09   -0.98278E-08  7656   0.154E-03
   1 F= -.63509421E+03 E0= -.63509421E+03  d E =0.000000E+00
  in kB     -10.96403   -19.97394    -9.83950     0.00000     0.00000    -0.85171
  largest force 12.4 meV/Å
point 6
DAV:  14    -0.635094315467E+03   -0.40345E-08   -0.56382E-08  7128   0.117E-03
   1 F= -.63509432E+03 E0= -.63509432E+03  d E =0.000000E+00
  in kB     -10.97396   -20.09568    -9.68280     0.00000     0.00000    -0.78730
  largest force 2.8 meV/Å
point 7
DAV:  14    -0.635094315352E+03   -0.16153E-08   -0.10818E-08  6980   0.433E-04
   1 F= -.63509432E+03 E0= -.63509432E+03  d E =0.000000E+00
  in kB     -10.97443   -20.09599    -9.68339     0.00000     0.00000    -0.78717
  largest force 2.7 meV/Å
```

The last point's cell, positions and forces are:

```
  volume of cell :      619.07
      direct lattice vectors                 reciprocal lattice vectors
     0.000000000 -4.931375900 -0.000000000     0.000000000 -0.202783162  0.000000000
    -9.409084100  0.000000000  0.064908200    -0.106320520  0.000000000 -0.005834629
     0.732455900 -0.000000000-13.347051400    -0.000517049  0.000000000 -0.074951290

 POSITION                                       TOTAL-FORCE (eV/Angst)
 -----------------------------------------------------------------------------------
     -0.24193     -3.69853    -11.72928        -0.000644     -0.000000     -0.000220
     -3.28233     -3.69853     -8.44103        -0.000259     -0.000000      0.001952
     -8.43469     -1.23284     -1.55287         0.000644     -0.000000      0.000220
     -5.39430     -1.23284     -4.84111         0.000259     -0.000000     -0.001952
     -5.43665     -1.23284    -11.28714        -0.000786      0.000000     -0.001561
     -8.04572     -1.23284     -7.85880         0.000751     -0.000000      0.000480
     -3.23998     -3.69853     -1.99500         0.000786     -0.000000      0.001561
     -0.63091     -3.69853     -5.42334        -0.000751      0.000000     -0.000480
     -6.30748     -3.69853     -3.04980        -0.002658      0.000000     -0.000511
     -5.21409     -1.23284     -1.08059        -0.000428      0.000000      0.000127
     -3.46254     -3.69853    -12.20156         0.000428      0.000000     -0.000127
     -2.36915     -1.23284    -10.23234         0.002658      0.000000      0.000511
     -8.43282     -1.23284     -4.65085        -0.000015      0.000000     -0.000247
     -7.06972     -3.69853     -6.39897        -0.000181      0.000000      0.000481
     -7.02232     -3.69853    -13.04614         0.000768      0.000000     -0.000503
     -0.24381     -3.69853     -8.63130         0.000015      0.000000      0.000247
     -3.64870     -3.69853     -5.47106         0.000492      0.000000      0.000424
     -1.60690     -1.23284     -6.88317         0.000181      0.000000     -0.000481
     -2.54144     -1.23284     -3.55525         0.000987      0.000000     -0.000155
     -0.42286     -3.69853     -2.48705         0.000314      0.000000     -0.000357
     -8.25376     -1.23284    -10.79509        -0.000314      0.000000      0.000357
     -6.13519     -3.69853     -9.72690        -0.000987      0.000000      0.000155
     -1.65431     -1.23284     -0.23600        -0.000768      0.000000      0.000503
     -5.02793     -1.23284     -7.81109        -0.000492      0.000000     -0.000424
 -----------------------------------------------------------------------------------
    total drift:                               -0.000000     -0.000000      0.000000
```

Strain 4 reversed is ε₂ = −2%.

```
point 1
DAV:  29    -0.635073712323E+03   -0.95970E-06   -0.54103E-07  7392   0.332E-03
   1 F= -.63507371E+03 E0= -.63507371E+03  d E =0.000000E+00
  in kB       7.38066    22.61020     7.18025     0.00000     0.00000     0.17583
  largest force 107.0 meV/Å
point 2
DAV:  12    -0.635075394727E+03    0.27849E-06   -0.99321E-07  8568   0.443E-03
   1 F= -.63507539E+03 E0= -.63507539E+03  d E =0.000000E+00
  in kB       8.76268    18.77812     6.97768     0.00000     0.00000     1.30015
  largest force 167.3 meV/Å
point 3
DAV:  11    -0.634999075216E+03   -0.90062E-07   -0.74585E-06 15944   0.675E-03
   1 F= -.63499908E+03 E0= -.63499908E+03  d E =0.000000E+00
  in kB      11.24091    15.27477    10.81508     0.00000     0.00000     1.57007
  largest force 469.2 meV/Å
point 4
DAV:  21    -0.635084134579E+03   -0.14238E-06   -0.11707E-05 17152   0.108E-02
   1 F= -.63508413E+03 E0= -.63508413E+03  d E =0.000000E+00
  in kB       8.12691    19.93414     7.61244     0.00000     0.00000     0.83280
  largest force 78.7 meV/Å
point 5
DAV:  14    -0.635085493859E+03   -0.18394E-07   -0.13883E-07  7872   0.177E-03
   1 F= -.63508549E+03 E0= -.63508549E+03  d E =0.000000E+00
  in kB       8.63427    19.58529     7.89283     0.00000     0.00000     1.00620
  largest force 23.2 meV/Å
point 6
DAV:  14    -0.635085705998E+03    0.27008E-07   -0.57743E-08  7492   0.105E-03
   1 F= -.63508571E+03 E0= -.63508571E+03  d E =0.000000E+00
  in kB       8.63615    19.54546     7.71196     0.00000     0.00000     1.02506
  largest force 8.4 meV/Å
point 7
DAV:  14    -0.635085735092E+03    0.86358E-07   -0.37689E-08  7048   0.852E-04
   1 F= -.63508574E+03 E0= -.63508574E+03  d E =0.000000E+00
  in kB       8.54523    19.64959     7.77767     0.00000     0.00000     1.02645
  largest force 1.4 meV/Å
point 8
DAV:  14    -0.635085735203E+03    0.15280E-09   -0.86302E-09  6872   0.424E-04
   1 F= -.63508574E+03 E0= -.63508574E+03  d E =0.000000E+00
  in kB       8.54527    19.64986     7.77779     0.00000     0.00000     1.02639
  largest force 1.4 meV/Å
```

The last point's cell, positions and forces are:

```
  volume of cell :      594.79
      direct lattice vectors                 reciprocal lattice vectors
    -0.000000000 -4.737988700  0.000000000     0.000000000 -0.211060022  0.000000000
    -9.409084100 -0.000000000  0.064908200    -0.106320520  0.000000000 -0.005834629
     0.732455900  0.000000000-13.347051400    -0.000517049  0.000000000 -0.074951290

 POSITION                                       TOTAL-FORCE (eV/Angst)
 -----------------------------------------------------------------------------------
     -0.30085     -3.55349    -11.74132         0.000465     -0.000000      0.000427
     -3.26943     -3.55349     -8.43226         0.000891     -0.000000      0.000483
     -8.37578     -1.18450     -1.54082        -0.000465      0.000000     -0.000427
     -5.40720     -1.18450     -4.84988        -0.000891     -0.000000     -0.000483
     -5.50778     -1.18450    -11.34869        -0.000583     -0.000000      0.000529
     -7.98202     -1.18450     -7.87951         0.000032     -0.000000      0.000507
     -3.16885     -3.55349     -1.93346         0.000583     -0.000000     -0.000529
     -0.69461     -3.55349     -5.40264        -0.000032      0.000000     -0.000507
     -6.28376     -3.55349     -3.00366        -0.001288      0.000000      0.000428
     -5.14535     -1.18450     -1.11061         0.000033      0.000000      0.000132
     -3.53128     -3.55349    -12.17153        -0.000033      0.000000     -0.000132
     -2.39287     -1.18450    -10.27849         0.001288      0.000000     -0.000428
     -8.43977     -1.18450     -4.65957        -0.000159      0.000000      0.000056
     -7.05020     -3.55349     -6.35659         0.000271      0.000000      0.000785
     -7.02941     -3.55349    -13.01834         0.000440      0.000000     -0.000125
     -0.23686     -3.55349     -8.62258         0.000159      0.000000     -0.000056
     -3.67933     -3.55349     -5.48370        -0.000033      0.000000     -0.000126
     -1.62643     -1.18450     -6.92555        -0.000271      0.000000     -0.000785
     -2.49432     -1.18450     -3.59542        -0.000309      0.000000      0.000467
     -0.37156     -3.55349     -2.50424         0.000214      0.000000      0.000008
     -8.30506     -1.18450    -10.77790        -0.000214      0.000000     -0.000008
     -6.18230     -3.55349     -9.68672         0.000309      0.000000     -0.000467
     -1.64722     -1.18450     -0.26380        -0.000440      0.000000      0.000125
     -4.99730     -1.18450     -7.79844         0.000033      0.000000      0.000126
 -----------------------------------------------------------------------------------
    total drift:                               -0.000000     -0.000000     -0.000000
```

### From the stresses to their changes

With a finite basis, VASP's normal stresses carry an offset, which its energies don't, and which falls as one over the volume. It can be read from any strain that changes the volume, provided that both its cells settled and stayed in the same state. Between the two signs, Simpson's rule gives the work per volume as (σ₊ + 4σ₀ + σ₋)·ε/3, and the excess of that over the rise in energy per volume, divided by the change in relative volume, is the offset.

| strain | work (MPa) | rise in energy (MPa) | change in relative volume | offset (GPa) |
| --- | --- | --- | --- | --- |
| 1 | 2.79 | -4.97 | 0.040 | 0.194 |
| 3 | 5.22 | -1.12 | 0.040 | 0.158 |
| 4 | 4.79 | -2.26 | 0.040 | 0.176 |

Their median, 0.176 GPa, times the unstrained volume over the cell's own, is taken off every normal stress from here on. The values span 0.036 GPa. That leaves the unstrained cell with a stress of -0.017 -0.008 -0.028 0.000 -0.002 0.000 GPa.

Strain 1. Less the offset, the relaxed stress is 0.909 0.707 1.352 1.426 -0.147 0.018 GPa, and the opposite strain's -0.927 -1.047 -1.617 -1.602 0.111 -0.051. Half their difference is 0.918 0.877 1.484 1.514 -0.129 0.035 GPa. From the first points, with the atoms clamped, it is 0.696 0.824 1.999 1.650 -0.038 0.047 GPa. The atoms relaxed away from where the strain put them. Taking half the difference between the two signs, the root mean square and the largest shift of each element are, in mÅ: Ga 47.7 and 61.3; Ce 29.3 and 33.0; Tm 42.1 and 75.8.

Strain 2. Less the offset, the relaxed stress is -0.007 0.073 -0.290 -0.043 0.596 1.289 GPa, and the opposite strain's -0.091 -0.250 0.056 -0.109 -0.754 -1.278. Half their difference is 0.042 0.161 -0.173 0.033 0.675 1.283 GPa. From the first points, with the atoms clamped, it is -0.024 0.046 -0.016 0.047 1.012 1.432 GPa. The atoms relaxed away from where the strain put them. Taking half the difference between the two signs, the root mean square and the largest shift of each element are, in mÅ: Ga 56.4 and 69.4; Ce 35.7 and 38.2; Tm 45.4 and 69.8.

Strain 3. Less the offset, the relaxed stress is 1.869 0.931 0.798 0.000 0.027 0.000 GPa, and the opposite strain's -2.077 -1.079 -1.018 0.000 -0.060 0.000. Half their difference is 1.973 1.005 0.908 0.000 0.044 0.000 GPa. From the first points, with the atoms clamped, it is 2.267 0.801 0.650 0.000 -0.038 0.000 GPa. The atoms relaxed away from where the strain put them. Taking half the difference between the two signs, the root mean square and the largest shift of each element are, in mÅ: Ga 33.5 and 43.2; Ce 21.9 and 26.8; Tm 30.3 and 42.5.

Strain 4. Less the offset, the relaxed stress is 0.925 1.837 0.795 0.000 0.079 0.000 GPa, and the opposite strain's -1.035 -2.145 -0.958 0.000 -0.103 0.000. Half their difference is 0.980 1.991 0.877 0.000 0.091 0.000 GPa. From the first points, with the atoms clamped, it is 0.851 2.316 0.820 0.000 0.007 0.000 GPa. The atoms relaxed away from where the strain put them. Taking half the difference between the two signs, the root mean square and the largest shift of each element are, in mÅ: Ga 32.8 and 47.0; Ce 32.2 and 37.5; Tm 21.4 and 31.0.

### Checks

The energies give a second estimate of each strain's stiffness, ε·Cε/|ε|², which owes nothing to the stresses. It can be much noisier, since the number of plane waves changes in steps with the cell, and so is only a check against gross errors. The sag is the work done on a cell, by the trapezoid rule, less its rise in energy, as a mean over the two signs. It is near zero if the response is linear, and large if the atoms or electrons fell into another state.

| strain | stiffness from the stresses (GPa) | from the energies (GPa) | mean sag (meV/atom) | largest shift of an atom (mÅ) | largest stress that the fit misses (GPa) |
| --- | --- | --- | --- | --- | --- |
| 1 | 57.8 | 57.8 | -0.001 | 79.9 | 0.009 |
| 2 | 32.6 | 32.5 | 0.014 | 90.4 | 0.008 |
| 3 | 98.6 | 99.5 | -0.026 | 49.4 | 0.013 |
| 4 | 99.5 | 98.3 | 0.040 | 55.0 | 0.013 |

To test the strain's size, strain 2 was repeated at half of it.

For ε₅ = 1.5%, ε₆ = 1.5%, the points were:

```
point 1
DAV:  19    -0.635129564044E+03    0.56138E-06   -0.83462E-07 15248   0.413E-03
   1 F= -.63512956E+03 E0= -.63512956E+03  d E =0.000000E+00
  in kB      -1.52841    -1.81837    -1.44051    -7.16781    -0.10210    -5.01942
  largest force 85.5 meV/Å
point 2
DAV:  12    -0.635136245982E+03   -0.27845E-07   -0.65231E-07 13592   0.401E-03
   1 F= -.63513625E+03 E0= -.63513625E+03  d E =0.000000E+00
  in kB      -1.84021    -2.29231    -0.45684    -6.36568    -0.00815    -3.58742
  largest force 28.0 meV/Å
point 3
DAV:  11    -0.635135909291E+03   -0.64824E-06   -0.15360E-06 13728   0.650E-03
   1 F= -.63513591E+03 E0= -.63513591E+03  d E =0.000000E+00
  in kB      -2.06623    -2.29781    -0.63885    -6.18464     0.04197    -3.10789
  largest force 71.1 meV/Å
point 4
DAV:   8    -0.635137001445E+03    0.76873E-06   -0.10438E-05 28616   0.118E-02
   1 F= -.63513700E+03 E0= -.63513700E+03  d E =0.000000E+00
  in kB      -1.72402    -2.06814    -0.28409    -6.33763     0.00969    -3.51428
  largest force 25.7 meV/Å
point 5
DAV:  14    -0.635137241341E+03   -0.58790E-08   -0.93373E-08 12736   0.142E-03
   1 F= -.63513724E+03 E0= -.63513724E+03  d E =0.000000E+00
  in kB      -1.96438    -2.31125    -0.61660    -6.35843     0.00792    -3.42205
  largest force 15.2 meV/Å
point 6
DAV:  14    -0.635137268146E+03    0.45384E-07   -0.13783E-07 12764   0.191E-03
   1 F= -.63513727E+03 E0= -.63513727E+03  d E =0.000000E+00
  in kB      -2.03660    -2.37320    -0.23685    -6.34798     0.01140    -3.18032
  largest force 20.7 meV/Å
point 7
DAV:  14    -0.635137358045E+03   -0.15491E-07   -0.51396E-08 12392   0.104E-03
   1 F= -.63513736E+03 E0= -.63513736E+03  d E =0.000000E+00
  in kB      -2.03176    -2.37397    -0.29382    -6.33103     0.01263    -3.20316
  largest force 14.1 meV/Å
point 8
DAV:  14    -0.635137365708E+03    0.85092E-08   -0.85992E-08 12360   0.147E-03
   1 F= -.63513737E+03 E0= -.63513737E+03  d E =0.000000E+00
  in kB      -1.97821    -2.38809    -0.49677    -6.36716     0.00437    -3.31588
  largest force 7.5 meV/Å
point 9
DAV:  14    -0.635137418160E+03   -0.53617E-07   -0.60255E-08 11980   0.102E-03
   1 F= -.63513742E+03 E0= -.63513742E+03  d E =0.000000E+00
  in kB      -2.01846    -2.36283    -0.35992    -6.35270     0.00875    -3.24346
  largest force 1.1 meV/Å
point 10
DAV:  14    -0.635137418174E+03    0.78944E-09   -0.11519E-08 11692   0.453E-04
   1 F= -.63513742E+03 E0= -.63513742E+03  d E =0.000000E+00
  in kB      -2.02291    -2.36718    -0.36432    -6.35269     0.00875    -3.24347
  largest force 1.0 meV/Å
```

For ε₅ = −1.5%, ε₆ = −1.5%, the points were:

```
point 1
DAV:  22    -0.635129258626E+03    0.39187E-06   -0.94965E-06 25376   0.844E-03
   1 F= -.63512926E+03 E0= -.63512926E+03  d E =0.000000E+00
  in kB      -1.04178    -0.65330    -0.89839     7.21328     0.38989     5.20784
  largest force 87.1 meV/Å
point 2
DAV:  16    -0.635128103291E+03    0.28360E-06   -0.10978E-06 13504   0.582E-03
   1 F= -.63512810E+03 E0= -.63512810E+03  d E =0.000000E+00
  in kB      -1.33446    -0.04603    -1.95815     6.31989     0.38914     3.54866
  largest force 186.5 meV/Å
point 3
DAV:  25    -0.635133776672E+03    0.85789E-06   -0.16167E-06 17505   0.454E-03
   1 F= -.63513378E+03 E0= -.63513378E+03  d E =0.000000E+00
  in kB      -1.85398    -1.49735    -2.00961     6.69067     0.34596     4.54047
  largest force 27.7 meV/Å
point 4
DAV:  14    -0.635107562514E+03   -0.37076E-06   -0.35655E-07 14280   0.302E-03
   1 F= -.63510756E+03 E0= -.63510756E+03  d E =0.000000E+00
  in kB      -1.57702     0.42370    -1.59075     6.27808     0.36962     3.40320
  largest force 326.4 meV/Å
point 5
DAV:  10    -0.635135635561E+03   -0.11249E-05   -0.11262E-05 33915   0.116E-02
   1 F= -.63513564E+03 E0= -.63513564E+03  d E =0.000000E+00
  in kB      -1.38954    -0.76431    -2.35146     6.17955     0.36723     3.58612
  largest force 37.2 meV/Å
point 6
DAV:  14    -0.635134361698E+03   -0.84125E-07   -0.18447E-07 14280   0.184E-03
   1 F= -.63513436E+03 E0= -.63513436E+03  d E =0.000000E+00
  in kB      -1.49076    -0.26739    -2.03219     6.22132     0.37048     3.46722
  largest force 96.4 meV/Å
point 7
DAV:  14    -0.635136390634E+03   -0.59874E-07   -0.93405E-08 14280   0.156E-03
   1 F= -.63513639E+03 E0= -.63513639E+03  d E =0.000000E+00
  in kB      -1.46049    -0.53005    -2.10465     6.33105     0.34677     3.67885
  largest force 13.5 meV/Å
point 8
DAV:  14    -0.635136373168E+03   -0.67266E-08   -0.61644E-08 14235   0.981E-04
   1 F= -.63513637E+03 E0= -.63513637E+03  d E =0.000000E+00
  in kB      -1.64685    -0.40110    -2.09541     6.35175     0.35329     3.70736
  largest force 17.4 meV/Å
point 9
DAV:  14    -0.635136465220E+03   -0.15370E-07   -0.46642E-08 14235   0.964E-04
   1 F= -.63513647E+03 E0= -.63513647E+03  d E =0.000000E+00
  in kB      -1.62841    -0.42858    -1.98202     6.32697     0.35085     3.71733
  largest force 4.5 meV/Å
point 10
DAV:  14    -0.635136471118E+03   -0.52885E-07   -0.31159E-08 14085   0.788E-04
   1 F= -.63513647E+03 E0= -.63513647E+03  d E =0.000000E+00
  in kB      -1.61542    -0.40845    -2.04540     6.34254     0.35063     3.68513
  largest force 2.9 meV/Å
point 11
DAV:  14    -0.635136471054E+03    0.43801E-08   -0.54449E-09 13545   0.308E-04
   1 F= -.63513647E+03 E0= -.63513647E+03  d E =0.000000E+00
  in kB      -1.61663    -0.40953    -2.04653     6.34252     0.35067     3.68506
  largest force 3.0 meV/Å
```

Less the offset, the relaxed stress is 0.026 0.060 -0.140 -0.001 0.324 0.635 GPa, and the opposite strain's -0.015 -0.135 0.028 -0.035 -0.369 -0.634. Half their difference is 0.020 0.098 -0.084 0.017 0.346 0.635 GPa. Doubled, that is 0.041 0.196 -0.168 0.034 0.693 1.270 GPa, against the whole strain's 0.042 0.161 -0.173 0.033 0.675 1.283. The difference has a part of 0.0126 GPa that is common to the three normal stresses, and at most 0.0218 GPa besides. The first is read as noise in the pressure, which any strain would have, and over a normal strain of 2% it is 0.63 GPa in a constant. The second holds noise as well as any curvature, and over the whole strain's smallest component, 3%, it is 0.73 GPa.

### The tensor

A least-squares fit of a tensor with the crystal's symmetry to all these stresses has 7 to spare. It leaves at most 0.63 GPa unexplained in a constant, and a standard deviation of 0.53 GPa. With the atoms relaxed it is, in GPa:

```
    98.6     49.6     45.7      0.0      1.6      0.0
    49.6     99.5     43.8      0.0      5.1      0.0
    45.7     43.8     74.2      0.0     -6.0      0.0
     0.0      0.0      0.0     50.5      0.0      1.1
     1.6      5.1     -6.0      0.0     22.5      0.0
     0.0      0.0      0.0      1.1      0.0     42.8
```

With the atoms clamped it is:

```
   113.4     41.3     33.7      0.0     -1.2      0.0
    41.3    115.8     41.1      0.0      1.2      0.0
    33.7     41.1     99.9      0.0     -1.0      0.0
     0.0      0.0      0.0     55.0      0.0      1.6
    -1.2      1.2     -1.0      0.0     33.7      0.0
     0.0      0.0      0.0      1.6      0.0     47.7
```

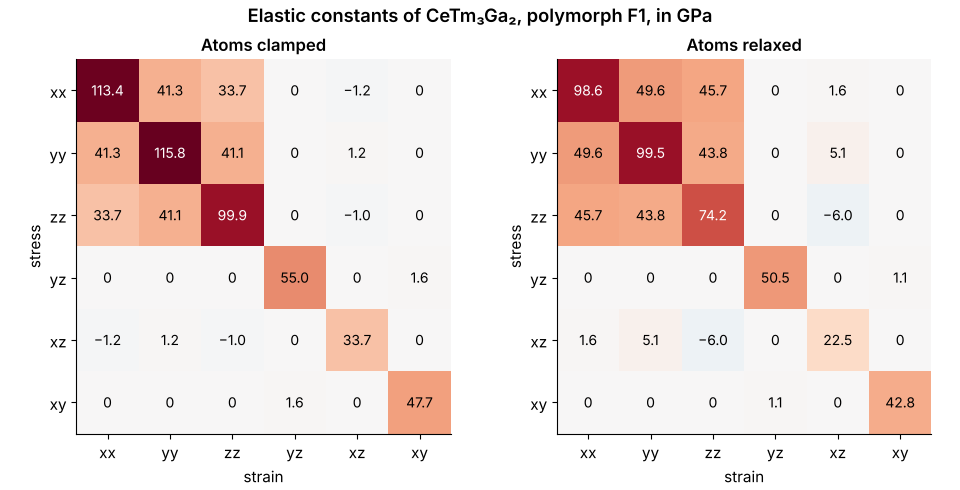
The elastic constants of polymorph F1 in GPa, with the atoms carried along by the strain (left) and after they relax (right). The atoms' own relaxation lowers the six diagonal constants by 8 to 33%.

The error bar of a constant is taken as the root of the summed squares of the fit's scatter and the change with the size of the strain, which is √(0.53² + 0.73²) = 0.90 GPa. A constant with an index of 1, 2 or 3 also has the noise in the pressure, which makes √(0.90² + 0.63²) = 1.10 GPa. It covers those alone, as far as the runs here test them. It leaves out the k-mesh, which wasn't tested, the cutoff, the Fourier grids, the limit on forces, the stress left in the unstrained cell, the functional's error and the effect of temperature.

A crystal is mechanically stable if every strain costs energy, which needs all six eigenvalues to be positive in Kelvin's form, where each shear's row and column is multiplied by √2. They are 30.2, 47.2, 55.1, 85.2, 101.2 and 184.9 GPa. It is mechanically stable, since the tensor's least eigenvalue is 30.2 GPa, for a strain in the proportions ε₁ = −0.36, ε₂ = −0.46, ε₃ = 1, ε₅ = 1.21. This tests uniform strains only. The atoms relax within each strained cell's own size and symmetry, so an unstable vibration need not show.

The 4f shell of Ce is in the core here, and was in the valence in the polymorph's first relaxation, and this cell is 3.5% larger in volume than that one. No error bar covers that change, and any gap of these cells has no 4f levels, so it isn't comparable with that relaxation's.

### A polycrystal's moduli

The compliance is the tensor's inverse. In 1/TPa it is:

```
   15.81    -4.62    -7.15     0.00    -2.01     0.00
   -4.62    15.59    -6.77     0.00    -5.01     0.00
   -7.15    -6.77    22.52     0.00     8.05     0.00
    0.00     0.00     0.00    19.83     0.00    -0.53
   -2.01    -5.01     8.05     0.00    47.86     0.00
    0.00     0.00     0.00    -0.53     0.00    23.39
```

Voigt's bound gives every grain the same strain. With A = C₁₁ + C₂₂ + C₃₃ = 272.4, B = C₁₂ + C₁₃ + C₂₃ = 139.1 and D = C₄₄ + C₅₅ + C₆₆ = 115.7 GPa, the bulk modulus is (A + 2B)/9 = 61.2 GPa and the shear modulus (A − B + 3D)/15 = 32.0 GPa. Reuss's bound gives every grain the same stress. The same sums of the compliance are A′ = 53.92, B′ = -18.55 and D′ = 91.09 per TPa, so the bulk modulus is 1/(A′ + 2B′) = 59.4 GPa and the shear modulus 15/(4A′ − 4B′ + 3D′) = 26.6 GPa.

Hill's means of the two bounds are K = 60.3 GPa and G = 29.3 GPa. Young's modulus is then 9KG/(3K + G) = 75.7 GPa, and Poisson's ratio (3K − 2G)/(6K + 2G) = 0.291. The universal index of anisotropy comes from the ratios of the bounds, as 5 × 32.032/26.637 + 61.178/59.431 − 6 = 1.04, where an isotropic solid has 0.

Pugh's ratio K/G is 2.06. The larger it is, the more easily the crystal shears for its resistance to compression.

### How it depends on direction

Written with four indices, C_ijkl is the entry of Voigt's matrix, and S_ijkl is that of the compliance above, halved for each of its two pairs of indices that is a shear. Along a unit vector n, Young's modulus is 1/(S_ijkl n_i n_j n_k n_l), and the linear compressibility, by which a pressure shortens that direction, is S_ijkk n_i n_j. The shear modulus and Poisson's ratio also depend on a second direction at right angles, so the table has their ranges. The squares of the three sound speeds are the eigenvalues of C_ijkl n_j n_l over the density. The directions are those of the conventional cell.

| direction | Young's modulus (GPa) | linear compressibility (1/TPa) | shear modulus (GPa) | Poisson's ratio | sound speeds (km/s) |
| --- | --- | --- | --- | --- | --- |
| [1 0 0] | 63.2 | 4.02 | 21.0 to 42.7 | 0.29 to 0.46 | 1.62, 2.23, 3.39 |
| [0 1 0] | 64.1 | 4.20 | 42.6 to 50.6 | 0.19 to 0.54 | 2.23, 2.43, 3.40 |
| [0 0 1] | 46.3 | 8.53 | 20.0 to 50.3 | 0.30 to 0.31 | 1.56, 2.42, 2.98 |
| [1 1 0] | 77.3 | 4.06 | 23.6 to 29.3 | 0.13 to 0.56 | 1.79, 1.89, 3.60 |
| [1 0 1] | 41.4 | 7.71 | 22.5 to 49.0 | 0.33 to 0.35 | 1.61, 2.39, 3.01 |
| [1 0 −1] | 67.8 | 6.44 | 17.4 to 46.2 | 0.24 to 0.32 | 1.46, 2.33, 3.26 |
| [0 1 1] | 56.1 | 8.03 | 19.7 to 35.2 | 0.16 to 0.39 | 1.59, 2.03, 3.33 |
| [1 1 1] | 48.6 | 7.41 | 22.9 to 32.7 | 0.25 to 0.39 | 1.65, 2.03, 3.30 |
| [1 1 −1] | 73.0 | 6.27 | 18.2 to 38.6 | 0.18 to 0.36 | 1.54, 2.15, 3.39 |

Over all directions, given as Cartesian unit vectors, Young's modulus runs from 39.0 GPa along (0.34, 0.00, 0.94) to 100.3 GPa along (-0.57, 0.74, -0.37), and the linear compressibility runs from 3.97 per TPa along (0.99, 0.00, -0.11) to 8.66 per TPa along (0.11, 0.00, 0.99). The shear modulus runs from 16.5 to 50.6 GPa, and Poisson's ratio from -0.12 to 0.71. For some directions of pull it widens sideways, with a negative Poisson's ratio.

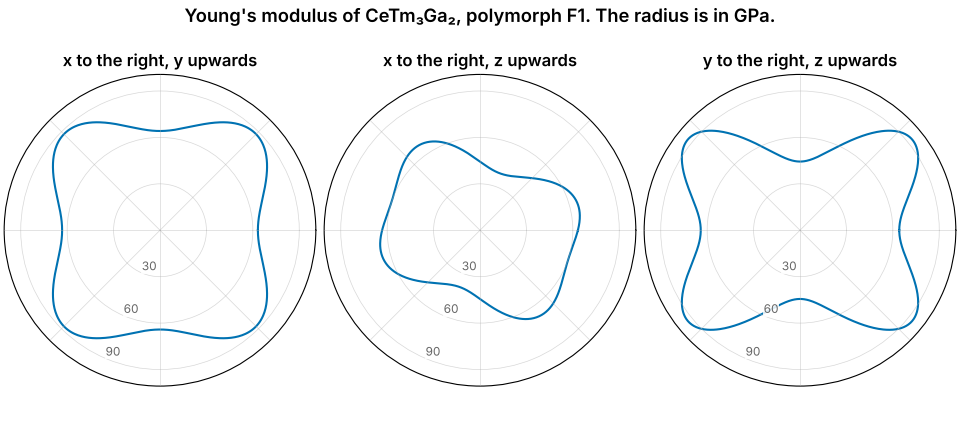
Young's modulus of polymorph F1 along each direction in the three Cartesian planes. An isotropic solid would give three equal circles. Over all directions, in these planes or not, it runs from 39.0 to 100.3 GPa.

### Sound and the Debye temperature

With the standard atomic masses, the cell's 3145.46 u in 606.93 Å³ make a density ρ of 8.606 g/cm³. In a polycrystal the longitudinal speed is √((K + 4G/3)/ρ) = 3.399 km/s and the transverse √(G/ρ) = 1.846 km/s. With these as v_l and v_t, Debye's mean speed is v = [(2/v_t³ + 1/v_l³)/3]^(−1/3) = 2.060 km/s. Averaging the single crystal's own 1/v³ over directions gives 2.029 km/s instead. With 24 atoms in the cell, Debye's wave number is k_D = (6π² N/V)^(1/3) = 1.3279 per Å, and the Debye temperature is ħ k_D v/k_B = 209 K. It governs the lattice's heat capacity at low temperatures, and ignores the optical branches.

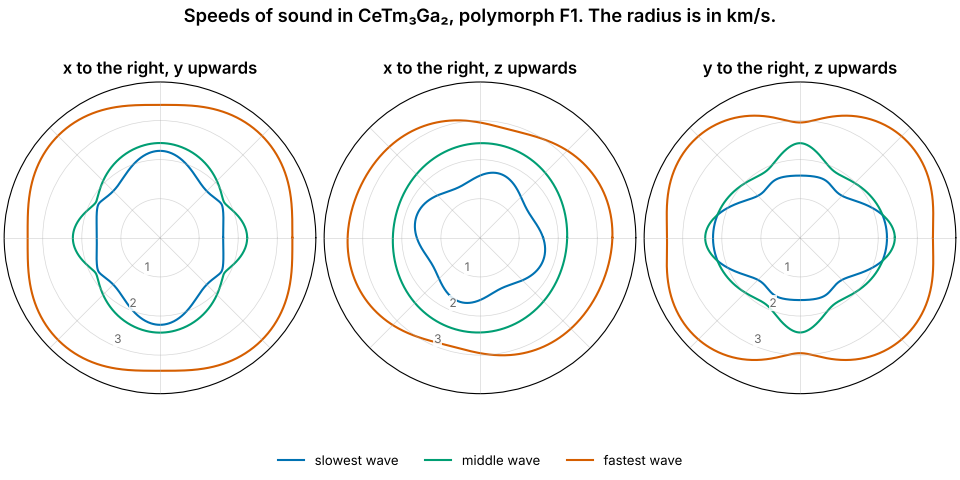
The phase speeds of the three sound waves of polymorph F1 along each direction in the three Cartesian planes. In these planes the slowest falls to 1.40 km/s, and the fastest reaches 3.69 km/s.

For error bars, the working above was repeated on 1,000 tensors. In each, every independent constant was shifted by a Gaussian draw with a standard deviation of 0.90 GPa. The noise in the pressure, 0.63 GPa, was drawn once for all the constants whose indices are both at most 3, and separately for each that has one such index. Half the range that holds the middle 68% of the results gives K = 60.3 ± 0.7 GPa, G = 29.3 ± 0.4 GPa, a Young's modulus of 75.7 ± 0.9 GPa, a Poisson's ratio of 0.291 ± 0.003, a longitudinal speed of 3.40 ± 0.01 km/s, a transverse speed of 1.85 ± 0.01 km/s and a Debye temperature of 209 ± 1 K. These leave out the uncertainty of Hill's mean itself, which the bounds put within ±0.9 GPa for K and ±2.7 GPa for G.

### Films

A film that is held to a substrate has an equal strain e in its plane and no stress on its faces. Its energy per volume is M e², where M is the plane's biaxial modulus, and its strain along the normal is proportional to e. The tensor gives these for the low-index planes:

| plane | biaxial modulus (GPa) | normal strain over e | energy at a misfit of 2% (meV/atom) |
| --- | --- | --- | --- |
| (1 0 0) | 85.1 | -0.96 | 5.4 |
| (0 1 0) | 88.2 | -0.94 | 5.6 |
| (0 0 1) | 89.9 | -1.26 | 5.7 |
| (1 1 0) | 104.3 | -0.77 | 6.6 |
| (1 0 1) | 86.4 | -1.08 | 5.5 |
| (1 0 −1) | 92.6 | -0.95 | 5.8 |
| (0 1 1) | 99.7 | -0.82 | 6.3 |
| (1 1 1) | 115.4 | -0.66 | 7.3 |
| (1 1 −1) | 108.9 | -0.73 | 6.9 |

### How far to trust it

These are the constants of a perfect crystal at 0 K without vibrations. Warming usually softens a crystal, and pores soften a polycrystal much more. No error bar here covers the functional's own error.

## Ideal strength of CeTm3Ga2, polymorph F1

The ideal strength is the highest stress that a perfect crystal bears before it gives way. A real one fails at its flaws far sooner, but the ideal strength sets the limit, and shows which bonds go first and whether shear or tension is the easier way to fail.

This polymorph has several orderings, and the values are for one of them: F1-1, 24 atoms in P21/m, standing for 64% of the weight at 300 K.

The settings and the unstrained structure are those of the elastic constants: VASP with plane waves up to 600 eV and r²SCAN+rVV10, in a cell of 24 atoms with a 9×5×3 k-mesh. In this calculation the cell at rest has no gap, so every cell's levels are filled by linear tetrahedra, whether or not its distortion opens one. There is no spin polarisation or spin–orbit coupling. The 4f electrons of Ce are frozen in the core, as in the trivalent ion, so any moment of theirs, its coupling to strain and any change of valence are left out. The polymorph's first relaxation had them in the valence. They are frozen here because, with them in the valence and a U on them, the electrons of this structure did not settle within the cycles and time allowed. The 4f electrons of Tm are frozen in the core, as in the trivalent ion, so any moment of theirs, its coupling to strain and any change of valence are left out. A load is applied in steps, each to the last one's relaxed cell. One strain is imposed, and the other five and the atoms relax until those stresses match the unstrained cell's, to forces under 10 meV/Å, or 20 after eight points. A relaxation starts from a guess in the open learned potential PET-OMat, where that stays near the start. That guess could break a bond too soon, so where the stress falls by over 3% straight after its highest, the step is done again without it. A load ends once its stress has fallen by about 2% from its highest, or after twelve steps, or at a step that doesn't settle. So only the first peak is found, which may be a slip or a change of structure rather than a fracture. The first pull is across the most widely spaced planes. The shear slides the most widely spaced planes along their shortest repeat, in one sense only. The cell keeps whatever symmetry the load leaves it, so a weaker way of failing that breaks that symmetry, or needs a larger cell, would be missed. The numbers of k-points and of points in the Fourier grids stay as they were, so along a stretch the k-mesh gets finer and the grids coarser.

For each point the listings have VASP's last cycle, its energy in eV and its stress, and then the largest force. The stress is in kbar, in the order xx, yy, zz, xy, yz, zx, and is positive in compression. In the tables it is multiplied by −0.1 and resolved on the load. It is the true stress, and the strain is the engineering one. Normal stresses first have the finite basis's offset taken off, which is 0.176 GPa, with tension positive, times the unstrained volume over the cell's own. The unstrained cell keeps a stress of -0.017 -0.008 -0.028 0.000 -0.002 0.000 GPa, with tension positive and in the order xx, yy, zz, yz, xz, xy. Indices are the conventional cell's, and Cartesian directions refer to the frame that has y along b. The unstrained cell's last point was:

```
DAV:   5    -0.635164484079E+03   -0.67408E-07   -0.43133E-07  7168   0.287E-03
   1 F= -.63516448E+03 E0= -.63516448E+03  d E =0.000000E+00
  in kB      -1.59243    -1.68481    -1.48798     0.00000     0.00000     0.02029
```

### The pull across (0 0 1)

In Cartesian axes the pull is along (0.01, 0.00, 1.00). Each step adds a strain of 3% to the last cell. At step 4 the stress fell when the relaxation started from the guess, so that run is set aside, and from that step on the listings are of runs without one.

Step 1:

```
point 1
DAV:  28    -0.634693221394E+03   -0.99742E-06   -0.13132E-07  7256   0.177E-03
   1 F= -.63469322E+03 E0= -.63469322E+03  d E =0.000000E+00
  in kB      -3.78051     2.49996    -6.64889     0.00000     0.00000    -0.22332
  largest force 1338.6 meV/Å
point 2
DAV:  11    -0.634970451391E+03    0.24299E-06   -0.40204E-06 14072   0.743E-03
   1 F= -.63497045E+03 E0= -.63497045E+03  d E =0.000000E+00
  in kB      -2.72889    -1.64897   -10.59797     0.00000     0.00000    -0.51252
  largest force 472.9 meV/Å
point 3
DAV:  13    -0.635058289126E+03   -0.90771E-07   -0.97294E-07 10240   0.454E-03
   1 F= -.63505829E+03 E0= -.63505829E+03  d E =0.000000E+00
  in kB      -1.40728    -0.67271   -11.18800     0.00000     0.00000     1.99362
  largest force 176.1 meV/Å
point 4
DAV:  14    -0.635087201449E+03    0.58108E-06   -0.93935E-07  8040   0.422E-03
   1 F= -.63508720E+03 E0= -.63508720E+03  d E =0.000000E+00
  in kB      -1.75895    -0.79385   -12.39968     0.00000     0.00000    -0.03695
  largest force 74.4 meV/Å
point 5
DAV:  10    -0.635090831546E+03    0.14896E-06   -0.89791E-06 17288   0.130E-02
   1 F= -.63509083E+03 E0= -.63509083E+03  d E =0.000000E+00
  in kB      -0.72671    -2.47663   -14.12390     0.00000     0.00000    -0.60289
  largest force 54.9 meV/Å
point 6
DAV:  12    -0.635093825788E+03   -0.55181E-07   -0.83571E-07  8016   0.530E-03
   1 F= -.63509383E+03 E0= -.63509383E+03  d E =0.000000E+00
  in kB      -1.15739    -0.85560   -13.02921     0.00000     0.00000     0.02570
  largest force 20.8 meV/Å
point 7
DAV:  11    -0.635094009672E+03   -0.13378E-06   -0.61236E-07  8000   0.457E-03
   1 F= -.63509401E+03 E0= -.63509401E+03  d E =0.000000E+00
  in kB      -2.21113    -2.57141   -13.89142     0.00000     0.00000     0.08043
  largest force 31.1 meV/Å
point 8
DAV:   8    -0.635094159966E+03   -0.35096E-06   -0.43972E-06 13096   0.686E-03
   1 F= -.63509416E+03 E0= -.63509416E+03  d E =0.000000E+00
  in kB      -2.03993    -2.32175   -14.08300     0.00000     0.00000    -0.08951
  largest force 19.0 meV/Å
point 9
DAV:   7    -0.635094384659E+03    0.10986E-05   -0.38898E-06 11152   0.749E-03
   1 F= -.63509438E+03 E0= -.63509438E+03  d E =0.000000E+00
  in kB      -1.61165    -2.04440   -13.78796     0.00000     0.00000    -0.10023
  largest force 11.2 meV/Å
```

The last point's cell, positions and forces are:

```
  volume of cell :      613.92
      direct lattice vectors                 reciprocal lattice vectors
     0.000000000 -4.812235192  0.000000000     0.000000000 -0.207803642  0.000000000
    -9.284025947  0.000000000  0.016474052    -0.107720932 -0.000000000 -0.005094443
     0.649917632 -0.000000000-13.742373206    -0.000129133 -0.000000000 -0.072773742

 POSITION                                       TOTAL-FORCE (eV/Angst)
 -----------------------------------------------------------------------------------
     -0.34414     -3.60918    -11.96271        -0.006885      0.000000     -0.001615
     -3.36201     -3.60918     -8.63002         0.009242      0.000000     -0.003190
     -8.28997     -1.20306     -1.76318         0.006885      0.000000      0.001615
     -5.27209     -1.20306     -5.09588        -0.009242     -0.000000      0.003190
     -5.52785     -1.20306    -11.75361         0.002942      0.000000     -0.006170
     -7.97331     -1.20306     -8.09912         0.007985     -0.000000      0.002143
     -3.10626     -3.60918     -1.97229        -0.002942     -0.000000      0.006170
     -0.66080     -3.60918     -5.62678        -0.007985      0.000000     -0.002143
     -6.17684     -3.60918     -3.18251         0.005681     -0.000000     -0.002026
     -5.14160     -1.20306     -1.10523        -0.007563     -0.000000     -0.003544
     -3.49251     -3.60918    -12.62067         0.007563     -0.000000      0.003544
     -2.45727     -1.20306    -10.54339        -0.005681     -0.000000      0.002026
     -8.31049     -1.20306     -4.92628         0.001116      0.000000     -0.002436
     -6.94020     -3.60918     -6.63853         0.000989     -0.000000     -0.002505
     -7.06142     -3.60918    -13.45718        -0.002210     -0.000000     -0.003566
     -0.32362     -3.60918     -8.79962        -0.001116      0.000000      0.002436
     -3.59721     -3.60918     -5.60147         0.004944      0.000000      0.001818
     -1.69391     -1.20306     -7.08737        -0.000989     -0.000000      0.002505
     -2.50785     -1.20306     -3.62021         0.009857     -0.000000     -0.005385
     -0.33486     -3.60918     -2.70025         0.008375      0.000000     -0.003712
     -8.29925     -1.20306    -11.02564        -0.008375     -0.000000      0.003712
     -6.12626     -3.60918    -10.10569        -0.009857     -0.000000      0.005385
     -1.57269     -1.20306     -0.26872         0.002210     -0.000000      0.003566
     -5.03689     -1.20306     -8.12443        -0.004944     -0.000000     -0.001818
 -----------------------------------------------------------------------------------
    total drift:                               -0.000000     -0.000000      0.000000
```

Step 2:

```
point 1
DAV:  27    -0.634571669989E+03   -0.52980E-07   -0.13182E-06  8640   0.559E-03
   1 F= -.63457167E+03 E0= -.63457167E+03  d E =0.000000E+00
  in kB      -3.32586     1.93322   -19.85688     0.00000     0.00000     0.10478
  largest force 1226.0 meV/Å
point 2
DAV:  22    -0.634799586426E+03    0.74575E-06   -0.13805E-07  7696   0.161E-03
   1 F= -.63479959E+03 E0= -.63479959E+03  d E =0.000000E+00
  in kB      -2.49278    -2.34278   -23.49368     0.00000     0.00000    -0.06334
  largest force 381.5 meV/Å
point 3
DAV:  13    -0.634860613345E+03   -0.11382E-05   -0.13086E-06  8472   0.546E-03
   1 F= -.63486061E+03 E0= -.63486061E+03  d E =0.000000E+00
  in kB      -1.26642    -1.17252   -23.89591     0.00000     0.00000     0.91164
  largest force 140.5 meV/Å
point 4
DAV:  14    -0.634873085349E+03    0.86403E-06   -0.13503E-06  8640   0.489E-03
   1 F= -.63487309E+03 E0= -.63487309E+03  d E =0.000000E+00
  in kB      -1.66300    -0.71770   -24.66480     0.00000     0.00000    -0.30070
  largest force 42.4 meV/Å
point 5
DAV:  11    -0.634876138959E+03    0.10835E-05   -0.37086E-06 12560   0.990E-03
   1 F= -.63487614E+03 E0= -.63487614E+03  d E =0.000000E+00
  in kB      -1.41025    -2.40001   -25.21643     0.00000     0.00000     0.32722
  largest force 28.0 meV/Å
point 6
DAV:  11    -0.634878276585E+03    0.42259E-06   -0.84832E-07  8184   0.511E-03
   1 F= -.63487828E+03 E0= -.63487828E+03  d E =0.000000E+00
  in kB      -1.39901    -2.03574   -26.20897     0.00000     0.00000    -0.25848
  largest force 33.7 meV/Å
point 7
DAV:   7    -0.634879042037E+03   -0.86029E-06   -0.76024E-06 15056   0.107E-02
   1 F= -.63487904E+03 E0= -.63487904E+03  d E =0.000000E+00
  in kB      -1.75415    -1.89603   -26.43564     0.00000     0.00000    -0.16058
  largest force 9.8 meV/Å
point 8
DAV:   7    -0.634879191622E+03    0.95150E-06   -0.62474E-06 14392   0.111E-02
   1 F= -.63487919E+03 E0= -.63487919E+03  d E =0.000000E+00
  in kB      -1.62211    -1.58470   -26.29375     0.00000     0.00000    -0.10568
  largest force 7.5 meV/Å
```

The last point's cell, positions and forces are:

```
  volume of cell :      620.22
      direct lattice vectors                 reciprocal lattice vectors
    -0.000000000 -4.800206065  0.000000000     0.000000000 -0.208324390  0.000000000
    -9.129688199 -0.000000000 -0.019057941    -0.109523315  0.000000000 -0.004527281
     0.584960866  0.000000000-14.151286582     0.000147498 -0.000000000 -0.070658856

 POSITION                                       TOTAL-FORCE (eV/Angst)
 -----------------------------------------------------------------------------------
     -0.37975     -3.60015    -12.21502        -0.004135      0.000000     -0.006308
     -3.39756     -3.60015     -8.80831        -0.001738      0.000000     -0.002782
     -8.16498     -1.20005     -1.95533         0.004135     -0.000000      0.006308
     -5.14717     -1.20005     -5.36203         0.001738      0.000000      0.002782
     -5.48020     -1.20005    -12.15845        -0.002747      0.000000     -0.002617
     -7.91236     -1.20005     -8.35625         0.000513      0.000000      0.000738
     -3.06453     -3.60015     -2.01189         0.002747     -0.000000      0.002617
     -0.63237     -3.60015     -5.81409        -0.000513     -0.000000     -0.000738
     -6.05725     -3.60015     -3.34161         0.000802     -0.000000     -0.000092
     -5.15118     -1.20005     -1.05698        -0.002743     -0.000000      0.000395
     -3.39354     -3.60015    -13.11337         0.002743      0.000000     -0.000395
     -2.48747     -1.20005    -10.82874        -0.000802     -0.000000      0.000092
     -8.15505     -1.20005     -5.15529        -0.001762      0.000000     -0.002026
     -6.79786     -3.60015     -6.93535         0.000198      0.000000     -0.000128
     -7.05716     -3.60015    -13.87697         0.002045      0.000000     -0.003288
     -0.38967     -3.60015     -9.01505         0.001762     -0.000000      0.002026
     -3.52661     -3.60015     -5.71682         0.000084     -0.000000     -0.000428
     -1.74687     -1.20005     -7.23500        -0.000198     -0.000000      0.000128
     -2.51552     -1.20005     -3.66925         0.001217     -0.000000     -0.002475
     -0.32566     -3.60015     -2.85594         0.000478      0.000000      0.000846
     -8.21907     -1.20005    -11.31440        -0.000478     -0.000000     -0.000846
     -6.02920     -3.60015    -10.50109        -0.001217      0.000000      0.002475
     -1.48757     -1.20005     -0.29338        -0.002045      0.000000      0.003288
     -5.01812     -1.20005     -8.45353        -0.000084     -0.000000      0.000428
 -----------------------------------------------------------------------------------
    total drift:                               -0.000000     -0.000000      0.000000
```

Step 3:

```
point 1
DAV:  24    -0.634319465462E+03   -0.11385E-05   -0.82721E-06 15552   0.110E-02
   1 F= -.63431947E+03 E0= -.63431947E+03  d E =0.000000E+00
  in kB      -1.14937     3.31516   -32.17782     0.00000     0.00000     1.28305
  largest force 1020.4 meV/Å
point 2
DAV:  13    -0.634510059613E+03    0.48411E-06   -0.10628E-06  8560   0.561E-03
   1 F= -.63451006E+03 E0= -.63451006E+03  d E =0.000000E+00
  in kB      -3.21564    -2.92760   -36.09978     0.00000     0.00000     0.39020
  largest force 173.1 meV/Å
point 3
DAV:  15    -0.634518102446E+03   -0.11055E-05   -0.10345E-06  8048   0.483E-03
   1 F= -.63451810E+03 E0= -.63451810E+03  d E =0.000000E+00
  in kB       0.58196    -1.93579   -31.62250     0.00000     0.00000     1.97940
  largest force 191.7 meV/Å
point 4
DAV:  15    -0.634536470476E+03    0.81559E-06   -0.76052E-07  8152   0.497E-03
   1 F= -.63453647E+03 E0= -.63453647E+03  d E =0.000000E+00
  in kB      -0.99999     0.35391   -31.95575     0.00000     0.00000    -1.44364
  largest force 70.5 meV/Å
point 5
DAV:  11    -0.634541922320E+03    0.27805E-06   -0.96376E-06 17016   0.887E-03
   1 F= -.63454192E+03 E0= -.63454192E+03  d E =0.000000E+00
  in kB      -1.95232    -2.18807   -33.93815     0.00000     0.00000     0.04988
  largest force 38.2 meV/Å
point 6
DAV:   9    -0.634543117988E+03    0.38195E-07   -0.30425E-06 10320   0.978E-03
   1 F= -.63454312E+03 E0= -.63454312E+03  d E =0.000000E+00
  in kB      -1.69336    -2.14059   -34.18067     0.00000     0.00000    -0.06146
  largest force 14.0 meV/Å
point 7
DAV:  10    -0.634542905096E+03    0.11835E-05   -0.29428E-06 10288   0.774E-03
   1 F= -.63454291E+03 E0= -.63454291E+03  d E =0.000000E+00
  in kB      -1.11800    -1.03875   -34.11567     0.00000     0.00000    -0.27334
  largest force 22.9 meV/Å
point 8
DAV:  10    -0.634543289825E+03   -0.39764E-06   -0.27927E-06 10184   0.768E-03
   1 F= -.63454329E+03 E0= -.63454329E+03  d E =0.000000E+00
  in kB      -1.27528    -1.54178   -34.02873     0.00000     0.00000    -0.15494
  largest force 9.0 meV/Å
point 9
DAV:   7    -0.634543347313E+03   -0.28188E-06   -0.41455E-06 11896   0.713E-03
   1 F= -.63454335E+03 E0= -.63454335E+03  d E =0.000000E+00
  in kB      -1.97287    -2.24371   -34.96112     0.00000     0.00000    -0.16397
  largest force 5.1 meV/Å
point 10
DAV:   6    -0.634543282444E+03    0.94442E-07   -0.46729E-06 12392   0.924E-03
   1 F= -.63454328E+03 E0= -.63454328E+03  d E =0.000000E+00
  in kB      -0.70111    -0.67112   -33.57236     0.00000     0.00000    -0.26043
  largest force 6.4 meV/Å
point 11
DAV:   6    -0.634543358291E+03   -0.46962E-06   -0.78484E-06 14328   0.114E-02
   1 F= -.63454336E+03 E0= -.63454336E+03  d E =0.000000E+00
  in kB      -1.84098    -1.48540   -34.60396     0.00000     0.00000    -0.32665
  largest force 2.8 meV/Å
```

The last point's cell, positions and forces are:

```
  volume of cell :      626.67
      direct lattice vectors                 reciprocal lattice vectors
    -0.000000000 -4.788047039  0.000000000    -0.000000000 -0.208853420  0.000000000
    -8.978672623  0.000000000 -0.023872283    -0.111363492  0.000000000 -0.004342469
     0.568350779 -0.000000000-14.575469345     0.000182396 -0.000000000 -0.068601313

 POSITION                                       TOTAL-FORCE (eV/Angst)
 -----------------------------------------------------------------------------------
     -0.38273     -3.59104    -12.50040        -0.000179     -0.000000     -0.002027
     -3.36309     -3.59104     -8.98855         0.000442      0.000000      0.001649
     -8.02759     -1.19701     -2.09894         0.000179      0.000000      0.002027
     -5.04723     -1.19701     -5.61080        -0.000442      0.000000     -0.001649
     -5.34358     -1.19701    -12.52042         0.002458     -0.000000      0.001274
     -7.82502     -1.19701     -8.66419        -0.000510      0.000000      0.001419
     -3.06674     -3.59104     -2.07892        -0.002458      0.000000     -0.001274
     -0.58530     -3.59104     -5.93515         0.000510      0.000000     -0.001419
     -5.93789     -3.59104     -3.47322         0.001352     -0.000000      0.001759
     -5.18456     -1.19701     -0.95289        -0.000478     -0.000000     -0.001979
     -3.22576     -3.59104    -13.64646         0.000478     -0.000000      0.001979
     -2.47243     -1.19701    -11.12612        -0.001352     -0.000000     -0.001759
     -7.99593     -1.19701     -5.27390         0.000228     -0.000000     -0.000136
     -6.71211     -3.59104     -7.21305         0.000368     -0.000000     -0.000463
     -7.02538     -3.59104    -14.28558        -0.000346     -0.000000      0.000228
     -0.41439     -3.59104     -9.32544        -0.000228     -0.000000      0.000136
     -3.47138     -3.59104     -5.89775         0.001051     -0.000000     -0.000597
     -1.69821     -1.19701     -7.38630        -0.000368     -0.000000      0.000463
     -2.54812     -1.19701     -3.74524        -0.001429     -0.000000     -0.000707
     -0.34634     -3.59104     -2.93445        -0.001423     -0.000000      0.000181
     -8.06398     -1.19701    -11.66489         0.001423      0.000000     -0.000181
     -5.86220     -3.59104    -10.85410         0.001429     -0.000000      0.000707
     -1.38495     -1.19701     -0.31377         0.000346     -0.000000     -0.000228
     -4.93894     -1.19701     -8.70159        -0.001051     -0.000000      0.000597
 -----------------------------------------------------------------------------------
    total drift:                               -0.000000     -0.000000     -0.000000
```

Step 4:

```
point 1
DAV:  32    -0.634027632577E+03    0.11276E-05   -0.45081E-07  7336   0.299E-03
   1 F= -.63402763E+03 E0= -.63402763E+03  d E =0.000000E+00
  in kB     -12.52316   -12.22583   -55.57286     0.00000     0.00000    -0.40473
  largest force 162.6 meV/Å
point 2
DAV:  26    -0.634171576408E+03    0.65575E-07   -0.44255E-07  7968   0.319E-03
   1 F= -.63417158E+03 E0= -.63417158E+03  d E =0.000000E+00
  in kB       0.21272    -0.68199   -31.13085     0.00000     0.00000    -0.86041
  largest force 296.0 meV/Å
point 3
DAV:  17    -0.634218220367E+03    0.33803E-06   -0.75395E-07  8440   0.382E-03
   1 F= -.63421822E+03 E0= -.63421822E+03  d E =0.000000E+00
  in kB       4.45935     3.27865   -17.26293     0.00000     0.00000    -1.35532
  largest force 234.7 meV/Å
point 4
DAV:  13    -0.634231281875E+03    0.69242E-07   -0.11457E-05 16336   0.160E-02
   1 F= -.63423128E+03 E0= -.63423128E+03  d E =0.000000E+00
  in kB      -0.09776    -2.48951   -11.19330     0.00000     0.00000     1.57369
  largest force 250.8 meV/Å
point 5
DAV:  14    -0.634246354735E+03   -0.95765E-06   -0.32767E-06 11736   0.783E-03
   1 F= -.63424635E+03 E0= -.63424635E+03  d E =0.000000E+00
  in kB      -0.21267    -1.36660   -20.19399     0.00000     0.00000    -0.76671
  largest force 89.1 meV/Å
point 6
DAV:  14    -0.634270018762E+03   -0.63048E-06   -0.11482E-05 15928   0.968E-03
   1 F= -.63427002E+03 E0= -.63427002E+03  d E =0.000000E+00
  in kB      -0.18502    -1.65555   -18.65008     0.00000     0.00000     0.24771
  largest force 57.6 meV/Å
point 7
DAV:  12    -0.634274176230E+03   -0.23560E-06   -0.10561E-05 18544   0.850E-03
   1 F= -.63427418E+03 E0= -.63427418E+03  d E =0.000000E+00
  in kB      -2.46733    -2.99516   -15.94258     0.00000     0.00000     0.12319
  largest force 74.2 meV/Å
point 8
DAV:  15    -0.634283735382E+03    0.13658E-06   -0.34610E-07  8032   0.328E-03
   1 F= -.63428374E+03 E0= -.63428374E+03  d E =0.000000E+00
  in kB      -3.48992    -3.28476   -17.33866     0.00000     0.00000    -0.49152
  largest force 84.1 meV/Å
point 9
DAV:  15    -0.634298520990E+03    0.42113E-07   -0.88071E-07  8056   0.495E-03
   1 F= -.63429852E+03 E0= -.63429852E+03  d E =0.000000E+00
  in kB      -0.14206    -2.15132   -15.79401     0.00000     0.00000    -0.94204
  largest force 85.8 meV/Å
point 10
DAV:  15    -0.634298750814E+03    0.11587E-05   -0.18169E-06  9512   0.948E-03
   1 F= -.63429875E+03 E0= -.63429875E+03  d E =0.000000E+00
  in kB      -0.61568     2.23721   -13.97100     0.00000     0.00000     0.05164
  largest force 109.3 meV/Å
point 11
DAV:  12    -0.634312253974E+03   -0.29261E-06   -0.79359E-06 15296   0.138E-02
   1 F= -.63431225E+03 E0= -.63431225E+03  d E =0.000000E+00
  in kB       0.28288    -1.63156   -15.01626     0.00000     0.00000    -0.31539
  largest force 44.3 meV/Å
point 12
DAV:  45    -0.634312249733E+03    0.23359E-06   -0.17279E-07  8400   0.185E-03
   1 F= -.63431225E+03 E0= -.63431225E+03  d E =0.000000E+00
  in kB       0.22469    -1.68374   -15.06589     0.00000     0.00000    -0.31952
  largest force 44.4 meV/Å
point 13
DAV:  15    -0.634301470898E+03    0.97589E-07   -0.15297E-06  9960   0.559E-03
   1 F= -.63430147E+03 E0= -.63430147E+03  d E =0.000000E+00
  in kB      -2.28703    -0.19774   -12.09389     0.00000     0.00000     1.71193
  largest force 130.6 meV/Å
point 14
DAV:  15    -0.634316740614E+03    0.32167E-07   -0.43349E-07  8400   0.361E-03
   1 F= -.63431674E+03 E0= -.63431674E+03  d E =0.000000E+00
  in kB      -1.49330    -1.92436   -14.55486     0.00000     0.00000    -0.26599
  largest force 21.2 meV/Å
point 15
DAV:  11    -0.634317898713E+03   -0.46402E-06   -0.55534E-07  8460   0.358E-03
   1 F= -.63431790E+03 E0= -.63431790E+03  d E =0.000000E+00
  in kB      -1.58915    -1.13296   -14.24885     0.00000     0.00000     0.13404
  largest force 28.7 meV/Å
point 16
DAV:  10    -0.634318279501E+03   -0.26662E-06   -0.66362E-07  8400   0.417E-03
   1 F= -.63431828E+03 E0= -.63431828E+03  d E =0.000000E+00
  in kB      -1.77861    -1.64630   -15.12729     0.00000     0.00000     0.10707
  largest force 44.2 meV/Å
point 17
DAV:  11    -0.634314561065E+03   -0.10525E-05   -0.22401E-06  9915   0.859E-03
   1 F= -.63431456E+03 E0= -.63431456E+03  d E =0.000000E+00
  in kB      -1.40359    -2.10972   -16.16038     0.00000     0.00000    -0.35978
  largest force 95.4 meV/Å
point 18
DAV:  12    -0.634318938126E+03    0.83652E-06   -0.11882E-06  9360   0.511E-03
   1 F= -.63431894E+03 E0= -.63431894E+03  d E =0.000000E+00
  in kB      -1.55146    -1.84204   -15.30845     0.00000     0.00000    -0.05634
  largest force 7.9 meV/Å
```

The last point's cell, positions and forces are:

```
  volume of cell :      625.58
      direct lattice vectors                 reciprocal lattice vectors
     0.000000000 -4.543143490  0.000000000     0.000000000 -0.220111912  0.000000000
    -9.170868419 -0.000000000 -0.010774168    -0.109035777 -0.000000000 -0.004384336
     0.603711236  0.000000000-15.013931562     0.000078245  0.000000000 -0.066601660

 POSITION                                       TOTAL-FORCE (eV/Angst)
 -----------------------------------------------------------------------------------
     -0.44798     -3.40736    -13.11192         0.001407     -0.000000     -0.007816
     -3.09511     -3.40736     -9.30196         0.001720      0.000000     -0.001722
     -8.11917     -1.13579     -1.91278        -0.001407      0.000000      0.007816
     -5.47205     -1.13579     -5.72274        -0.001720     -0.000000      0.001722
     -5.34141     -1.13579    -12.89771        -0.000530     -0.000000     -0.001545
     -7.76063     -1.13579     -9.23768         0.000455     -0.000000     -0.000573
     -3.22575     -3.40736     -2.12699         0.000530     -0.000000      0.001545
     -0.80653     -3.40736     -5.78703        -0.000455     -0.000000      0.000573
     -6.01728     -3.40736     -3.47899        -0.000020      0.000000      0.000426
     -5.31710     -1.13579     -0.86490         0.002802      0.000000     -0.002273
     -3.25005     -3.40736    -14.15981        -0.002802      0.000000      0.002273
     -2.54988     -1.13579    -11.54571         0.000020      0.000000     -0.000426
     -8.30276     -1.13579     -4.94554        -0.002269      0.000000      0.001478
     -7.19877     -3.40736     -7.30351        -0.000140      0.000000      0.000089
     -7.13937     -3.40736    -14.67853         0.002491      0.000000      0.001329
     -0.26439     -3.40736    -10.07917         0.002269      0.000000     -0.001478
     -3.69698     -3.40736     -6.39062        -0.002542      0.000000     -0.001189
     -1.36839     -1.13579     -7.72119         0.000140      0.000000     -0.000089
     -2.71263     -1.13579     -4.05586         0.001306      0.000000     -0.002835
     -0.47971     -3.40736     -2.78974         0.000128      0.000000      0.001108
     -8.08745     -1.13579    -12.23497        -0.000128      0.000000     -0.001108
     -5.85453     -3.40736    -10.96884        -0.001306      0.000000      0.002835
     -1.42779     -1.13579     -0.34618        -0.002491      0.000000     -0.001329
     -4.87018     -1.13579     -8.63408         0.002542      0.000000      0.001189
 -----------------------------------------------------------------------------------
    total drift:                               -0.000000     -0.000000      0.000000
```

The table follows the longest of each kind of bond that the unstrained crystal has, which are the contacts within 1.2 times an atom's nearest distance and under 1 Å longer than the sum of the covalent radii. Together, the steps are:

| strain (%) | stress (GPa) | energy (meV/atom) | volume (Å³/atom) | space group | longest Ce–Ce (Å) | longest Ce–Ga (Å) | longest Ce–Tm (Å) | longest Ga–Tm (Å) | longest Tm–Tm (Å) |
| --- | --- | --- | --- | --- | --- | --- | --- | --- | --- |
| 0.00 | -0.028 | 0.00 | 25.289 | P21/m | 3.444 | 3.750 | 3.814 | 3.339 | 3.556 |
| 3.00 | 1.205 | 2.92 | 25.580 | P21/m | 3.427 | 3.993 | 3.792 | 3.323 | 3.638 |
| 6.09 | 2.457 | 11.89 | 25.843 | P21/m | 3.435 | 4.305 | 3.948 | 3.347 | 3.698 |
| 9.27 | 3.290 | 25.88 | 26.111 | P21/m | 3.557 | 4.660 | 4.111 | 3.417 | 3.739 |
| 12.55 | 1.360 | 35.23 | 26.066 | P21/m | 3.533 | 4.860 | 4.187 | 4.326 | 3.926 |

In the relaxed steps the other five stresses stay within 0.038 GPa of the unstrained cell's. The first step's rise in stress over its strain is 41.1 GPa, where the elastic tensor, calculated separately, gives 44.2 for a very small one. The work of a step is the mean of stress times volume at its two ends, times its logarithmic strain, summed over the components. Up to step 3 that comes to 25.3 meV per atom, against a rise in energy of 25.9.

The highest stress is 3.29 GPa, at step 3, so the peak lies at a strain between 6.1 and 12.5%. The curve doesn't bend steadily downwards before it, so the steps set no upper limit, and the strength is at least that. At step 4 the bond that has stretched most in proportion, which need not be the longest, is Ga–Tm, from 3.24 Å at rest to 4.33.

### The pull along [0 1 0]

In Cartesian axes the pull is along (0.00, 1.00, 0.00). Each step adds a strain of 3% to the last cell. At step 4 the stress fell when the relaxation started from the guess, so that run is set aside, and from that step on the listings are of runs without one.

Step 1:

```
point 1
DAV:  46    -0.635029705470E+03   -0.76367E-06   -0.12302E-06  8048   0.438E-03
   1 F= -.63502971E+03 E0= -.63502971E+03  d E =0.000000E+00
  in kB      -0.52906   -18.71056     0.62697     0.00000     0.00000    -0.29557
  largest force 305.0 meV/Å
point 2
DAV:  15    -0.634978545268E+03   -0.16858E-06   -0.11304E-06  8896   0.546E-03
   1 F= -.63497855E+03 E0= -.63497855E+03  d E =0.000000E+00
  in kB      -4.20519   -22.63728    -2.23644     0.00000     0.00000    -0.53182
  largest force 458.3 meV/Å
point 3
DAV:  24    -0.635051878964E+03    0.37831E-07   -0.72007E-07  7744   0.664E-03
   1 F= -.63505188E+03 E0= -.63505188E+03  d E =0.000000E+00
  in kB      -2.16755   -20.85579    -2.04219     0.00000     0.00000    -0.08925
  largest force 51.9 meV/Å
point 4
DAV:  11    -0.635055890963E+03    0.30566E-07   -0.19887E-06  9808   0.609E-03
   1 F= -.63505589E+03 E0= -.63505589E+03  d E =0.000000E+00
  in kB      -1.26443   -21.19460    -1.33403     0.00000     0.00000     0.04426
  largest force 22.5 meV/Å
point 5
DAV:  11    -0.635056728717E+03    0.10256E-05   -0.11190E-06  8008   0.578E-03
   1 F= -.63505673E+03 E0= -.63505673E+03  d E =0.000000E+00
  in kB      -1.16379   -21.18576    -1.11075     0.00000     0.00000     0.03181
  largest force 9.8 meV/Å
point 6
DAV:   9    -0.635056837724E+03    0.67706E-06   -0.11279E-06  8000   0.563E-03
   1 F= -.63505684E+03 E0= -.63505684E+03  d E =0.000000E+00
  in kB      -1.76753   -21.53174    -1.67353     0.00000     0.00000     0.00739
  largest force 7.2 meV/Å
```

The last point's cell, positions and forces are:

```
  volume of cell :      612.79
      direct lattice vectors                 reciprocal lattice vectors
    -0.000000000 -4.979722800  0.000000000     0.000000000 -0.200814391  0.000000000
    -9.331711126  0.000000000  0.080875331    -0.107214310  0.000000000 -0.006095455
     0.750083438 -0.000000000-13.193384078    -0.000657223  0.000000000 -0.075832930

 POSITION                                       TOTAL-FORCE (eV/Angst)
 -----------------------------------------------------------------------------------
     -0.20059     -3.73479    -11.61351        -0.003284      0.000000      0.000172
     -3.24226     -3.73479     -8.33857        -0.004853      0.000000     -0.002581
     -8.38104     -1.24493     -1.49900         0.003284      0.000000     -0.000172
     -5.33936     -1.24493     -4.77394         0.004853     -0.000000      0.002581
     -5.33796     -1.24493    -11.12395         0.001645      0.000000     -0.002128
     -7.99480     -1.24493     -7.75589        -0.001176     -0.000000      0.000442
     -3.24367     -3.73479     -1.98856        -0.001645     -0.000000      0.002128
     -0.58683     -3.73479     -5.35661         0.001176     -0.000000     -0.000442
     -6.26991     -3.73479     -3.01587         0.002213     -0.000000      0.006797
     -5.19254     -1.24493     -1.06519         0.000529     -0.000000      0.003056
     -3.38908     -3.73479    -12.04732        -0.000529     -0.000000     -0.003056
     -2.31172     -1.24493    -10.09664        -0.002213     -0.000000     -0.006797
     -8.35554     -1.24493     -4.57066        -0.002882     -0.000000     -0.001143
     -7.00495     -3.73479     -6.32290        -0.001013     -0.000000     -0.000462
     -6.92233     -3.73479    -12.89474         0.000526     -0.000000      0.001595
     -0.22609     -3.73479     -8.54185         0.002882      0.000000      0.001143
     -3.59854     -3.73479     -5.38590        -0.001713     -0.000000      0.001570
     -1.57668     -1.24493     -6.78961         0.001013      0.000000      0.000462
     -2.51967     -1.24493     -3.50043        -0.000617      0.000000      0.000724
     -0.43942     -3.73479     -2.42330         0.000830     -0.000000     -0.000430
     -8.14221     -1.24493    -10.68921        -0.000830     -0.000000      0.000430
     -6.06196     -3.73479     -9.61208         0.000617     -0.000000     -0.000724
     -1.65930     -1.24493     -0.21777        -0.000526     -0.000000     -0.001595
     -4.98309     -1.24493     -7.72661         0.001713     -0.000000     -0.001570
 -----------------------------------------------------------------------------------
    total drift:                               -0.000000     -0.000000      0.000000
```

Step 2:

```
point 1
DAV:  25    -0.634701579180E+03   -0.83400E-06   -0.25173E-07  7528   0.249E-03
   1 F= -.63470158E+03 E0= -.63470158E+03  d E =0.000000E+00
  in kB      -1.71965   -40.14619    -1.01830     0.00000     0.00000     0.36047
  largest force 212.9 meV/Å
point 2
DAV:  19    -0.634689393125E+03    0.85530E-06   -0.83082E-07  7960   0.467E-03
   1 F= -.63468939E+03 E0= -.63468939E+03  d E =0.000000E+00
  in kB      -2.62255   -42.37181    -0.81399     0.00000     0.00000    -0.90571
  largest force 259.0 meV/Å
point 3
DAV:  12    -0.634712960085E+03   -0.11858E-05   -0.10599E-05 16504   0.969E-03
   1 F= -.63471296E+03 E0= -.63471296E+03  d E =0.000000E+00
  in kB      -1.93807   -41.22164    -2.18760     0.00000     0.00000     0.27076
  largest force 40.2 meV/Å
point 4
DAV:  15    -0.634711944101E+03    0.24432E-06   -0.25345E-06  9416   0.703E-03
   1 F= -.63471194E+03 E0= -.63471194E+03  d E =0.000000E+00
  in kB      -0.69030   -40.88638    -0.27284     0.00000     0.00000    -0.18949
  largest force 30.9 meV/Å
point 5
DAV:  12    -0.634714356688E+03   -0.87598E-06   -0.10862E-06  8328   0.609E-03
   1 F= -.63471436E+03 E0= -.63471436E+03  d E =0.000000E+00
  in kB      -1.36409   -41.28671    -1.44026     0.00000     0.00000     0.01666
  largest force 16.1 meV/Å
point 6
DAV:   8    -0.634714637300E+03   -0.13125E-06   -0.19846E-06  9752   0.598E-03
   1 F= -.63471464E+03 E0= -.63471464E+03  d E =0.000000E+00
  in kB      -1.93532   -41.51376    -1.44062     0.00000     0.00000     0.08892
  largest force 10.5 meV/Å
point 7
DAV:   6    -0.634714651917E+03    0.84976E-06   -0.89944E-06 12664   0.144E-02
   1 F= -.63471465E+03 E0= -.63471465E+03  d E =0.000000E+00
  in kB      -0.42826   -40.06440    -0.28875     0.00000     0.00000     0.04533
  largest force 3.4 meV/Å
point 8
DAV:   6    -0.634714674236E+03   -0.88219E-06   -0.15757E-06  8240   0.635E-03
   1 F= -.63471467E+03 E0= -.63471467E+03  d E =0.000000E+00
  in kB      -1.83656   -41.74087    -2.03947     0.00000     0.00000    -0.05084
  largest force 3.3 meV/Å
point 9
DAV:   7    -0.634714635656E+03    0.39584E-06   -0.11584E-06  8304   0.526E-03
   1 F= -.63471464E+03 E0= -.63471464E+03  d E =0.000000E+00
  in kB      -0.53840   -40.46979    -0.90337     0.00000     0.00000    -0.06579
  largest force 8.1 meV/Å
point 10
DAV:   6    -0.634714606166E+03    0.29907E-06   -0.54281E-06 13664   0.104E-02
   1 F= -.63471461E+03 E0= -.63471461E+03  d E =0.000000E+00
  in kB      -1.47010   -41.27240    -1.45359     0.00000     0.00000     0.00194
  largest force 4.4 meV/Å
```

The last point's cell, positions and forces are:

```
  volume of cell :      619.25
      direct lattice vectors                 reciprocal lattice vectors
     0.000000000 -5.129114500  0.000000000     0.000000000 -0.194965427  0.000000000
    -9.251421323  0.000000000  0.056430992    -0.108127378 -0.000000000 -0.005882010
     0.710153034 -0.000000000-13.054548584    -0.000467403 -0.000000000 -0.076627079

 POSITION                                       TOTAL-FORCE (eV/Angst)
 -----------------------------------------------------------------------------------
     -0.18398     -3.84684    -11.49759        -0.002547      0.000000      0.003634
     -3.25628     -3.84684     -8.25828        -0.000033     -0.000000      0.001886
     -8.35729     -1.28228     -1.50053         0.002547     -0.000000     -0.003634
     -5.28499     -1.28228     -4.73983         0.000033     -0.000000     -0.001886
     -5.24046     -1.28228    -10.97755         0.000573     -0.000000     -0.001715
     -7.99193     -1.28228     -7.71342        -0.001972     -0.000000      0.000061
     -3.30081     -3.84684     -2.02057        -0.000573      0.000000      0.001715
     -0.54934     -3.84684     -5.28470         0.001972      0.000000     -0.000061
     -6.27540     -3.84684     -3.04258        -0.000902     -0.000000      0.000477
     -5.20585     -1.28228     -1.06198         0.000914     -0.000000      0.002031
     -3.33542     -3.84684    -11.93614        -0.000914     -0.000000     -0.002031
     -2.26586     -1.28228     -9.95553         0.000902      0.000000     -0.000477
     -8.29979     -1.28228     -4.54804        -0.000727     -0.000000     -0.000184
     -6.95739     -3.84684     -6.31132         0.000050      0.000000     -0.000095
     -6.87267     -3.84684    -12.81808         0.000257      0.000000     -0.001312
     -0.24148     -3.84684     -8.45008         0.000727      0.000000      0.000184
     -3.55933     -3.84684     -5.30161         0.000526      0.000000     -0.000661
     -1.58387     -1.28228     -6.68680        -0.000050     -0.000000      0.000095
     -2.52827     -1.28228     -3.42818        -0.000086     -0.000000     -0.000567
     -0.49770     -3.84684     -2.33784        -0.000240      0.000000     -0.000245
     -8.04357     -1.28228    -10.66028         0.000240      0.000000      0.000245
     -6.01300     -3.84684     -9.56993         0.000086     -0.000000      0.000567
     -1.66860     -1.28228     -0.18004        -0.000257      0.000000      0.001312
     -4.98194     -1.28228     -7.69651        -0.000526     -0.000000      0.000661
 -----------------------------------------------------------------------------------
    total drift:                               -0.000000     -0.000000      0.000000
```

Step 3:

```
point 1
DAV:  28    -0.634144600360E+03   -0.46608E-06   -0.32833E-06 11288   0.647E-03
   1 F= -.63414460E+03 E0= -.63414460E+03  d E =0.000000E+00
  in kB       1.12624   -54.03445     1.47069     0.00000     0.00000     1.16700
  largest force 212.7 meV/Å
point 2
DAV:  21    -0.634137140066E+03   -0.10275E-05   -0.77946E-07 10064   0.401E-03
   1 F= -.63413714E+03 E0= -.63413714E+03  d E =0.000000E+00
  in kB      -2.17329   -56.78991    -0.46994     0.00000     0.00000    -0.76966
  largest force 228.7 meV/Å
point 3
DAV:  12    -0.634152772102E+03   -0.23433E-06   -0.33664E-06 12064   0.772E-03
   1 F= -.63415277E+03 E0= -.63415277E+03  d E =0.000000E+00
  in kB      -4.70178   -59.16864    -5.05810     0.00000     0.00000    -0.00993
  largest force 18.9 meV/Å
point 4
DAV:  10    -0.634158060867E+03   -0.90642E-06   -0.99344E-06 16040   0.114E-02
   1 F= -.63415806E+03 E0= -.63415806E+03  d E =0.000000E+00
  in kB      -2.43878   -58.26832    -2.24951     0.00000     0.00000     0.37030
  largest force 58.4 meV/Å
point 5
DAV:   8    -0.634159072740E+03   -0.76358E-06   -0.50596E-06 13872   0.702E-03
   1 F= -.63415907E+03 E0= -.63415907E+03  d E =0.000000E+00
  in kB       3.16820   -53.39317     2.22771     0.00000     0.00000     0.29663
  largest force 22.3 meV/Å
point 6
DAV:  11    -0.634151844864E+03   -0.12502E-06   -0.46484E-06 13904   0.791E-03
   1 F= -.63415184E+03 E0= -.63415184E+03  d E =0.000000E+00
  in kB      -2.95820   -58.54197    -1.56174     0.00000     0.00000    -0.83923
  largest force 91.2 meV/Å
point 7
DAV:  11    -0.634159115017E+03   -0.11094E-05   -0.88529E-06 16160   0.976E-03
   1 F= -.63415912E+03 E0= -.63415912E+03  d E =0.000000E+00
  in kB      -1.75859   -57.55757    -1.51231     0.00000     0.00000    -0.11440
  largest force 15.6 meV/Å
point 8
DAV:  10    -0.634159177095E+03   -0.44674E-08   -0.12333E-06  8032   0.727E-03
   1 F= -.63415918E+03 E0= -.63415918E+03  d E =0.000000E+00
  in kB      -2.32300   -58.07152    -1.93323     0.00000     0.00000    -0.02228
  largest force 8.8 meV/Å
point 9
DAV:   7    -0.634159360765E+03    0.76983E-06   -0.40872E-06 10992   0.707E-03
   1 F= -.63415936E+03 E0= -.63415936E+03  d E =0.000000E+00
  in kB      -1.95122   -57.51156    -1.40542     0.00000     0.00000     0.02500
  largest force 6.5 meV/Å
```

The last point's cell, positions and forces are:

```
  volume of cell :      626.16
      direct lattice vectors                 reciprocal lattice vectors
     0.000000000 -5.282987900  0.000000000     0.000000000 -0.189286824  0.000000000
    -9.146879734 -0.000000000 -0.002722305    -0.109325345 -0.000000000 -0.005221118
     0.618830849  0.000000000-12.957740486     0.000022968  0.000000000 -0.077172852

 POSITION                                       TOTAL-FORCE (eV/Angst)
 -----------------------------------------------------------------------------------
     -0.21369     -3.96224    -11.41283        -0.000047     -0.000000      0.006481
     -3.31806     -3.96224     -8.21082        -0.000477     -0.000000     -0.001629
     -8.31436     -1.32075     -1.54763         0.000047      0.000000     -0.006481
     -5.20999     -1.32075     -4.74964         0.000477     -0.000000      0.001629
     -5.17591     -1.32075    -10.92063         0.000282      0.000000     -0.001596
     -7.99772     -1.32075     -7.74985        -0.001914      0.000000     -0.001376
     -3.35213     -3.96224     -2.03983        -0.000282      0.000000      0.001596
     -0.53033     -3.96224     -5.21061         0.001914     -0.000000      0.001376
     -6.27759     -3.96224     -3.11937         0.000566      0.000000      0.001529
     -5.20000     -1.32075     -1.10801        -0.000517     -0.000000      0.001279
     -3.32805     -3.96224    -11.85246         0.000517      0.000000     -0.001279
     -2.25046     -1.32075     -9.84109        -0.000566      0.000000     -0.001529
     -8.22721     -1.32075     -4.58701        -0.000237      0.000000     -0.000662
     -6.89889     -3.96224     -6.35435         0.001721      0.000000     -0.000321
     -6.84364     -3.96224    -12.81756        -0.000570      0.000000     -0.000461
     -0.30084     -3.96224     -8.37345         0.000237      0.000000      0.000662
     -3.52975     -3.96224     -5.23866         0.000525      0.000000      0.000996
     -1.62916     -1.32075     -6.60611        -0.001721      0.000000      0.000321
     -2.52101     -1.32075     -3.36801         0.000480      0.000000      0.000167
     -0.55449     -3.96224     -2.23816        -0.000232      0.000000      0.001951
     -7.97356     -1.32075    -10.72230         0.000232      0.000000     -0.001951
     -6.00704     -3.96224     -9.59246        -0.000480      0.000000     -0.000167
     -1.68441     -1.32075     -0.14290         0.000570      0.000000      0.000461
     -4.99830     -1.32075     -7.72180        -0.000525      0.000000     -0.000996
 -----------------------------------------------------------------------------------
    total drift:                               -0.000000     -0.000000      0.000000
```

Step 4:

```
point 1
DAV:  21    -0.633351579866E+03   -0.81644E-07   -0.48800E-06 14808   0.167E-02
   1 F= -.63335158E+03 E0= -.63335158E+03  d E =0.000000E+00
  in kB     -12.75387   -82.70129   -11.23838     0.00000     0.00000     1.84888
  largest force 117.2 meV/Å
point 2
DAV:  20    -0.633424777665E+03   -0.16668E-06   -0.36396E-06 11200   0.782E-03
   1 F= -.63342478E+03 E0= -.63342478E+03  d E =0.000000E+00
  in kB      -2.92554   -73.15440    -0.14589     0.00000     0.00000     0.06493
  largest force 95.1 meV/Å
point 3
DAV:  14    -0.633443793333E+03    0.10222E-05   -0.45134E-06 12128   0.100E-02
   1 F= -.63344379E+03 E0= -.63344379E+03  d E =0.000000E+00
  in kB       2.04119   -65.94627     2.31286     0.00000     0.00000    -0.18050
  largest force 50.6 meV/Å
point 4
DAV:  13    -0.633455448184E+03   -0.38413E-07   -0.17273E-06 10856   0.674E-03
   1 F= -.63345545E+03 E0= -.63345545E+03  d E =0.000000E+00
  in kB      -2.91646   -64.56740    -2.40036     0.00000     0.00000    -0.15169
  largest force 68.2 meV/Å
point 5
DAV:  17    -0.633459082330E+03   -0.10267E-06   -0.15381E-07  7792   0.197E-03
   1 F= -.63345908E+03 E0= -.63345908E+03  d E =0.000000E+00
  in kB      -1.97319   -63.60503    -1.22823     0.00000     0.00000     0.06714
  largest force 35.8 meV/Å
point 6
DAV:  27    -0.633462294940E+03    0.43541E-06   -0.75111E-08  7176   0.131E-03
   1 F= -.63346229E+03 E0= -.63346229E+03  d E =0.000000E+00
  in kB      -1.24526   -60.16963    -0.75346     0.00000     0.00000     0.36497
  largest force 57.2 meV/Å
point 7
DAV:  17    -0.633468399623E+03   -0.11805E-05   -0.54458E-07  7936   0.395E-03
   1 F= -.63346840E+03 E0= -.63346840E+03  d E =0.000000E+00
  in kB      -1.40240   -57.95915    -1.50491     0.00000     0.00000     0.30666
  largest force 37.1 meV/Å
point 8
DAV:  18    -0.633458542430E+03    0.10008E-05   -0.44013E-07  8008   0.375E-03
   1 F= -.63345854E+03 E0= -.63345854E+03  d E =0.000000E+00
  in kB       2.37464   -47.59515    -0.51103     0.00000     0.00000     0.48311
  largest force 93.3 meV/Å
point 9
DAV:  15    -0.633472510882E+03    0.10475E-05   -0.50831E-07  8120   0.377E-03
   1 F= -.63347251E+03 E0= -.63347251E+03  d E =0.000000E+00
  in kB      -1.43966   -54.66778    -0.57599     0.00000     0.00000    -0.22162
  largest force 56.6 meV/Å
point 10
DAV:  14    -0.633475652466E+03   -0.11879E-05   -0.27836E-06  9936   0.884E-03
   1 F= -.63347565E+03 E0= -.63347565E+03  d E =0.000000E+00
  in kB      -1.40738   -50.96052    -1.48846     0.00000     0.00000    -0.32007
  largest force 49.3 meV/Å
point 11
DAV:  11    -0.633476646859E+03   -0.13009E-07   -0.21157E-06  9592   0.648E-03
   1 F= -.63347665E+03 E0= -.63347665E+03  d E =0.000000E+00
  in kB      -0.81263   -51.00159    -2.62408     0.00000     0.00000     0.17693
  largest force 52.3 meV/Å
point 12
DAV:  14    -0.633476407587E+03    0.11723E-05   -0.43019E-07  8000   0.475E-03
   1 F= -.63347641E+03 E0= -.63347641E+03  d E =0.000000E+00
  in kB      -1.31791   -52.14796    -1.39828     0.00000     0.00000     0.47107
  largest force 38.4 meV/Å
point 13
DAV:  11    -0.633478345501E+03   -0.62624E-07   -0.26000E-06  9688   0.569E-03
   1 F= -.63347835E+03 E0= -.63347835E+03  d E =0.000000E+00
  in kB      -1.75411   -51.50218    -2.71960     0.00000     0.00000    -0.00479
  largest force 15.1 meV/Å
point 14
DAV:   7    -0.633478631913E+03    0.24898E-07   -0.75725E-06 15560   0.868E-03
   1 F= -.63347863E+03 E0= -.63347863E+03  d E =0.000000E+00
  in kB       0.41644   -49.31278     0.32615     0.00000     0.00000     0.06971
  largest force 12.6 meV/Å
point 15
DAV:  14    -0.633477874667E+03   -0.33347E-06   -0.49686E-07  7888   0.534E-03
   1 F= -.63347787E+03 E0= -.63347787E+03  d E =0.000000E+00
  in kB      -2.73230   -52.01103    -1.29701     0.00000     0.00000     0.00223
  largest force 24.2 meV/Å
point 16
DAV:   8    -0.633478675922E+03    0.92587E-07   -0.19011E-06 10088   0.501E-03
   1 F= -.63347868E+03 E0= -.63347868E+03  d E =0.000000E+00
  in kB      -1.46392   -50.55848    -0.72965     0.00000     0.00000     0.07954
  largest force 10.8 meV/Å
point 17
DAV:  34    -0.633478626724E+03   -0.45169E-06   -0.45779E-07  8400   0.374E-03
   1 F= -.63347863E+03 E0= -.63347863E+03  d E =0.000000E+00
  in kB      -2.62882   -51.89125    -2.21527     0.00000     0.00000     0.05635
  largest force 5.2 meV/Å
point 18
DAV:  15    -0.633478505571E+03   -0.63041E-06   -0.36099E-07  8400   0.320E-03
   1 F= -.63347851E+03 E0= -.63347851E+03  d E =0.000000E+00
  in kB      -1.07436   -50.15347    -0.96042     0.00000     0.00000     0.03639
  largest force 13.1 meV/Å
```

The last point's cell, positions and forces are:

```
  volume of cell :      618.10
      direct lattice vectors                 reciprocal lattice vectors
    -0.000000000 -5.441477500  0.000000000     0.000000000 -0.183773617  0.000000000
    -8.713552501 -0.000000000 -0.149647747    -0.114706086  0.000000000 -0.003357895
     0.381424440  0.000000000-13.029502788     0.001317434 -0.000000000 -0.076710333

 POSITION                                       TOTAL-FORCE (eV/Angst)
 -----------------------------------------------------------------------------------
     -0.20585     -4.08111    -11.35309        -0.005036      0.000000     -0.011358
     -3.48167     -4.08111     -8.17413         0.003650      0.000000     -0.012582
     -8.12628     -1.36037     -1.82607         0.005036     -0.000000      0.011358
     -4.85046     -1.36037     -5.00502        -0.003650     -0.000000      0.012582
     -4.87364     -1.36037    -11.33591         0.007551      0.000000      0.007202
     -7.89735     -1.36037     -8.16628         0.009716     -0.000000      0.003377
     -3.45849     -4.08111     -1.84324        -0.007551      0.000000     -0.007202
     -0.43477     -4.08111     -5.01287        -0.009716     -0.000000     -0.003377
     -6.17583     -4.08111     -3.44108        -0.000676     -0.000000     -0.003818
     -5.08956     -1.36037     -1.47807         0.006026     -0.000000      0.003343
     -3.24257     -4.08111    -11.70108        -0.006026     -0.000000     -0.003343
     -2.15630     -1.36037     -9.73807         0.000676     -0.000000      0.003818
     -7.85169     -1.36037     -4.95132        -0.004232     -0.000000      0.003711
     -6.43985     -4.08111     -6.58865         0.007666     -0.000000     -0.004046
     -6.49021     -4.08111    -13.06793         0.000883      0.000000      0.003511
     -0.48044     -4.08111     -8.22783         0.004232     -0.000000     -0.003711
     -3.34621     -4.08111     -5.13500        -0.000951     -0.000000     -0.004906
     -1.89228     -1.36037     -6.59050        -0.007666      0.000000      0.004046
     -2.30290     -1.36037     -3.31807         0.001396     -0.000000     -0.001478
     -0.65829     -4.08111     -1.89270         0.002902     -0.000000     -0.000370
     -7.67383     -1.36037    -11.28645        -0.002902     -0.000000      0.000370
     -6.02923     -4.08111     -9.86109        -0.001396     -0.000000      0.001478
     -1.84192     -1.36037     -0.11122        -0.000883      0.000000     -0.003511
     -4.98592     -1.36037     -8.04416         0.000951     -0.000000      0.004906
 -----------------------------------------------------------------------------------
    total drift:                               -0.000000     -0.000000      0.000000
```

The table follows the longest of each kind of bond that the unstrained crystal has, which are the contacts within 1.2 times an atom's nearest distance and under 1 Å longer than the sum of the covalent radii. Together, the steps are:

| strain (%) | stress (GPa) | energy (meV/atom) | volume (Å³/atom) | space group | longest Ce–Ce (Å) | longest Ce–Ga (Å) | longest Ce–Tm (Å) | longest Ga–Tm (Å) | longest Tm–Tm (Å) |
| --- | --- | --- | --- | --- | --- | --- | --- | --- | --- |
| 0.00 | -0.008 | 0.00 | 25.289 | P21/m | 3.444 | 3.750 | 3.814 | 3.339 | 3.556 |
| 3.00 | 1.978 | 4.49 | 25.533 | P21/m | 3.493 | 3.712 | 3.770 | 3.442 | 3.629 |
| 6.09 | 3.954 | 18.74 | 25.802 | P21/m | 3.561 | 3.679 | 3.730 | 3.554 | 3.717 |
| 9.27 | 5.580 | 41.88 | 26.090 | P21/m | 3.667 | 3.687 | 3.695 | 3.655 | 3.828 |
| 12.55 | 4.842 | 70.25 | 25.754 | P21/m | 4.175 | 3.717 | 3.557 | 3.608 | 4.263 |

In the relaxed steps the other five stresses stay within 0.050 GPa of the unstrained cell's. The first step's rise in stress over its strain is 66.2 GPa, where the elastic tensor, calculated separately, gives 64.1 for a very small one. The work of a step is the mean of stress times volume at its two ends, times its logarithmic strain, summed over the components. Up to step 3 that comes to 41.7 meV per atom, against a rise in energy of 41.9.

The highest stress is 5.58 GPa, at step 3, so the peak lies at a strain between 6.1 and 12.6%. If the curve bends downwards, no step rises by more than the one before it, so the peak is at most 2 × 5.580 − 3.954 = 7.21 GPa. The strength is then 5.58 to 7.21 GPa. At step 4 the bond that has stretched most in proportion, which need not be the longest, is Ce–Ce, from 3.44 Å at rest to 4.17. By the last relaxed step a new bond has formed, Ce–Ga, from 4.44 Å at rest to 3.43, so the structure is rearranging and not only stretching. A contact that was no bond at rest counts as a new one once it comes from beyond 1.25 to within 1.15 times its atom's nearest distance at rest, or from beyond 1.5 to within 1.2, if it is then under 1 Å longer than the sum of the covalent radii.

### The pull along [1 0 0]

In Cartesian axes the pull is along (1.00, 0.00, -0.01). Each step adds a strain of 3% to the last cell. At step 3 the stress fell when the relaxation started from the guess, so that run is set aside, and from that step on the listings are of runs without one.

Step 1:

```
point 1
DAV:  36    -0.635018067152E+03    0.16887E-06   -0.83907E-08  7112   0.133E-03
   1 F= -.63501807E+03 E0= -.63501807E+03  d E =0.000000E+00
  in kB     -19.81136     0.98532    -1.58833     0.00000     0.00000     0.78087
  largest force 287.1 meV/Å
point 2
DAV:  13    -0.634992019294E+03    0.73658E-07   -0.87732E-07  8920   0.558E-03
   1 F= -.63499202E+03 E0= -.63499202E+03  d E =0.000000E+00
  in kB     -19.95079    -4.36075    -1.11363     0.00000     0.00000    -0.86961
  largest force 433.7 meV/Å
point 3
DAV:  13    -0.635053700757E+03    0.85986E-06   -0.81156E-07  8512   0.470E-03
   1 F= -.63505370E+03 E0= -.63505370E+03  d E =0.000000E+00
  in kB     -19.74039    -1.16769    -1.56167     0.00000     0.00000     0.26429
  largest force 72.6 meV/Å
point 4
DAV:   9    -0.635056631571E+03   -0.51340E-06   -0.72594E-06 14744   0.138E-02
   1 F= -.63505663E+03 E0= -.63505663E+03  d E =0.000000E+00
  in kB     -19.03069    -1.73559    -1.20424     0.00000     0.00000     0.01427
  largest force 19.5 meV/Å
point 5
DAV:   8    -0.635056897859E+03    0.40710E-06   -0.90029E-07  8456   0.551E-03
   1 F= -.63505690E+03 E0= -.63505690E+03  d E =0.000000E+00
  in kB     -20.48332    -2.98176    -2.73572     0.00000     0.00000     0.08909
  largest force 11.0 meV/Å
point 6
DAV:  17    -0.635056542219E+03    0.11161E-06   -0.12657E-07  7264   0.169E-03
   1 F= -.63505654E+03 E0= -.63505654E+03  d E =0.000000E+00
  in kB     -18.75765    -0.63388    -0.92945     0.00000     0.00000     0.20276
  largest force 20.4 meV/Å
point 7
DAV:  11    -0.635056753096E+03   -0.15675E-06   -0.65587E-07  7992   0.436E-03
   1 F= -.63505675E+03 E0= -.63505675E+03  d E =0.000000E+00
  in kB     -18.91135    -1.01218    -0.75208     0.00000     0.00000     0.09736
  largest force 15.7 meV/Å
point 8
DAV:  11    -0.635056930436E+03   -0.24976E-06   -0.67738E-07  7984   0.481E-03
   1 F= -.63505693E+03 E0= -.63505693E+03  d E =0.000000E+00
  in kB     -19.49613    -1.63868    -1.39536     0.00000     0.00000     0.18444
  largest force 11.2 meV/Å
point 9
DAV:   7    -0.635057024307E+03    0.42486E-06   -0.24428E-06  9464   0.952E-03
   1 F= -.63505702E+03 E0= -.63505702E+03  d E =0.000000E+00
  in kB     -19.38929    -1.52714    -1.40915     0.00000     0.00000     0.09209
  largest force 4.6 meV/Å
```

The last point's cell, positions and forces are:

```
  volume of cell :      611.91
      direct lattice vectors                 reciprocal lattice vectors
     0.000000000 -4.781498886  0.000000000     0.000000000 -0.209139440  0.000000000
    -9.691412110  0.000000000  0.058755382    -0.103219524 -0.000000000 -0.005836898
     0.746974577 -0.000000000-13.209475642    -0.000459118 -0.000000000 -0.075729194

 POSITION                                       TOTAL-FORCE (eV/Angst)
 -----------------------------------------------------------------------------------
     -0.31664     -3.58612    -11.67968         0.000865     -0.000000     -0.001748
     -3.33261     -3.58612     -8.37866        -0.004417      0.000000     -0.001376
     -8.62780     -1.19537     -1.47104        -0.000865     -0.000000      0.001748
     -5.61183     -1.19537     -4.77206         0.004417      0.000000      0.001376
     -5.66079     -1.19537    -11.21163         0.000505      0.000000     -0.001552
     -8.19531     -1.19537     -7.82714        -0.002298     -0.000000      0.001030
     -3.28365     -3.58612     -1.93909        -0.000505     -0.000000      0.001552
     -0.74913     -3.58612     -5.32358         0.002298      0.000000     -0.001030
     -6.50946     -3.58612     -2.96670         0.001113     -0.000000     -0.000295
     -5.26751     -1.19537     -1.12346        -0.002108      0.000000     -0.002144
     -3.67693     -3.58612    -12.02726         0.002108     -0.000000      0.002144
     -2.43498     -1.19537    -10.18402        -0.001113      0.000000      0.000295
     -8.73711     -1.19537     -4.57988         0.001028     -0.000000     -0.000155
     -7.26858     -3.58612     -6.28550         0.000051      0.000000     -0.002276
     -7.22014     -3.58612    -12.89137        -0.002679     -0.000000     -0.000463
     -0.20733     -3.58612     -8.57084        -0.001028     -0.000000      0.000155
     -3.83820     -3.58612     -5.44987        -0.000652     -0.000000     -0.000648
     -1.67586     -1.19537     -6.86522        -0.000051     -0.000000      0.002276
     -2.55675     -1.19537     -3.59229         0.000112     -0.000000     -0.000644
     -0.42518     -3.58612     -2.40600        -0.000298     -0.000000     -0.000301
     -8.51926     -1.19537    -10.74472         0.000298     -0.000000      0.000301
     -6.38769     -3.58612     -9.55843        -0.000112      0.000000      0.000644
     -1.72430     -1.19537     -0.25935         0.002679     -0.000000      0.000463
     -5.10624     -1.19537     -7.70085         0.000652     -0.000000      0.000648
 -----------------------------------------------------------------------------------
    total drift:                               -0.000000     -0.000000     -0.000000
```

Step 2:

```
point 1
DAV:  35    -0.634081997688E+03   -0.24675E-06   -0.11193E-06  7864   0.508E-03
   1 F= -.63408200E+03 E0= -.63408200E+03  d E =0.000000E+00
  in kB     -22.01778     3.73636    -2.28035     0.00000     0.00000    -0.24950
  largest force 1647.7 meV/Å
point 2
DAV:  13    -0.634459490571E+03    0.30918E-06   -0.70114E-07  8400   0.484E-03
   1 F= -.63445949E+03 E0= -.63445949E+03  d E =0.000000E+00
  in kB     -24.70710     0.76698    -5.92958     0.00000     0.00000    -1.65552
  largest force 962.0 meV/Å
point 3
DAV:  18    -0.634704472131E+03    0.19312E-06   -0.13230E-06  8000   0.828E-03
   1 F= -.63470447E+03 E0= -.63470447E+03  d E =0.000000E+00
  in kB     -24.30541     0.20634    -3.57011     0.00000     0.00000    -0.09580
  largest force 422.5 meV/Å
point 4
DAV:  18    -0.634802149105E+03   -0.49244E-06   -0.31420E-07  8000   0.324E-03
   1 F= -.63480215E+03 E0= -.63480215E+03  d E =0.000000E+00
  in kB     -24.04823    -0.21425     1.22039     0.00000     0.00000     0.21927
  largest force 76.3 meV/Å
point 5
DAV:  13    -0.634809344248E+03    0.36595E-06   -0.36257E-06 10632   0.951E-03
   1 F= -.63480934E+03 E0= -.63480934E+03  d E =0.000000E+00
  in kB     -24.26217    -2.04464    -3.25834     0.00000     0.00000     1.17324
  largest force 64.0 meV/Å
point 6
DAV:  16    -0.634814036766E+03   -0.81159E-06   -0.81669E-07  8024   0.455E-03
   1 F= -.63481404E+03 E0= -.63481404E+03  d E =0.000000E+00
  in kB     -23.96298    -2.51448    -2.12481     0.00000     0.00000     0.58741
  largest force 21.6 meV/Å
point 7
DAV:  19    -0.634814391116E+03    0.48578E-07   -0.22196E-06  9768   0.740E-03
   1 F= -.63481439E+03 E0= -.63481439E+03  d E =0.000000E+00
  in kB     -21.87736    -0.64745    -0.36484     0.00000     0.00000     0.12633
  largest force 22.5 meV/Å
point 8
DAV:   8    -0.634815661165E+03   -0.51600E-06   -0.79613E-06 16472   0.923E-03
   1 F= -.63481566E+03 E0= -.63481566E+03  d E =0.000000E+00
  in kB     -23.33964    -2.33280    -2.26507     0.00000     0.00000     0.27980
  largest force 27.4 meV/Å
point 9
DAV:  13    -0.634813005319E+03   -0.31077E-06   -0.85415E-07  8080   0.803E-03
   1 F= -.63481301E+03 E0= -.63481301E+03  d E =0.000000E+00
  in kB     -20.51451     0.23229    -0.60005     0.00000     0.00000     0.10226
  largest force 47.9 meV/Å
point 10
DAV:  11    -0.634815786952E+03    0.41969E-06   -0.95407E-06 11440   0.171E-02
   1 F= -.63481579E+03 E0= -.63481579E+03  d E =0.000000E+00
  in kB     -22.04675    -1.35400    -1.26967     0.00000     0.00000     0.08205
  largest force 12.9 meV/Å
```

The last point's cell, positions and forces are:

```
  volume of cell :      615.93
      direct lattice vectors                 reciprocal lattice vectors
    -0.000000000 -4.669312272  0.000000000     0.000000000 -0.214164301  0.000000000
    -9.982965270 -0.000000000 -0.037685987    -0.100152341  0.000000000 -0.004846856
     0.639347320  0.000000000-13.211065274     0.000285695 -0.000000000 -0.075680297

 POSITION                                       TOTAL-FORCE (eV/Angst)
 -----------------------------------------------------------------------------------
     -0.51656     -3.50198    -11.66312        -0.008684      0.000000      0.002789
     -3.50159     -3.50198     -8.39599         0.012486      0.000000      0.003312
     -8.82706     -1.16733     -1.58563         0.008684     -0.000000     -0.002789
     -5.84203     -1.16733     -4.85276        -0.012486      0.000000     -0.003312
     -6.06988     -1.16733    -11.42254         0.008729     -0.000000      0.002233
     -8.39324     -1.16733     -7.94831        -0.001002     -0.000000     -0.002909
     -3.27373     -3.50198     -1.82621        -0.008729      0.000000     -0.002233
     -0.95038     -3.50198     -5.30044         0.001002     -0.000000      0.002909
     -6.76668     -3.50198     -2.99180         0.006210      0.000000      0.003907
     -5.29393     -1.16733     -1.26444         0.004719      0.000000      0.001790
     -4.04968     -3.50198    -11.98431        -0.004719      0.000000     -0.001790
     -2.57693     -1.16733    -10.25695        -0.006210     -0.000000     -0.003907
     -9.11697     -1.16733     -4.74765         0.001889      0.000000     -0.000595
     -7.46263     -3.50198     -6.33079        -0.000278     -0.000000     -0.002853
     -7.59117     -3.50198    -12.96199         0.001023      0.000000      0.002964
     -0.22665     -3.50198     -8.50110        -0.001889     -0.000000      0.000595
     -4.07659     -3.50198     -5.46310        -0.002086      0.000000      0.000690
     -1.88099     -1.16733     -6.91796         0.000278      0.000000      0.002853
     -2.57222     -1.16733     -3.63027        -0.000927      0.000000      0.002402
     -0.37582     -3.50198     -2.42353         0.001174     -0.000000     -0.001141
     -8.96779     -1.16733    -10.82522        -0.001174      0.000000      0.001141
     -6.77139     -3.50198     -9.61848         0.000927      0.000000     -0.002402
     -1.75245     -1.16733     -0.28676        -0.001023      0.000000     -0.002964
     -5.26703     -1.16733     -7.78566         0.002086      0.000000     -0.000690
 -----------------------------------------------------------------------------------
    total drift:                               -0.000000     -0.000000      0.000000
```

Step 3:

```
point 1
DAV:  30    -0.634447141431E+03   -0.53515E-06   -0.87752E-06 16952   0.238E-02
   1 F= -.63444714E+03 E0= -.63444714E+03  d E =0.000000E+00
  in kB     -45.09416   -15.91536   -11.42614     0.00000     0.00000     1.29553
  largest force 171.3 meV/Å
point 2
DAV:  21    -0.634577269064E+03   -0.17885E-06   -0.33134E-07  8000   0.296E-03
   1 F= -.63457727E+03 E0= -.63457727E+03  d E =0.000000E+00
  in kB     -24.02787    -1.16281    -0.38843     0.00000     0.00000     0.01245
  largest force 91.8 meV/Å
point 3
DAV:  17    -0.634492171924E+03    0.44518E-07   -0.19944E-06  9760   0.621E-03
   1 F= -.63449217E+03 E0= -.63449217E+03  d E =0.000000E+00
  in kB     -15.36152     4.99054     2.18446     0.00000     0.00000     3.01488
  largest force 563.7 meV/Å
point 4
DAV:  11    -0.634588578849E+03   -0.49116E-06   -0.43781E-06 13512   0.773E-03
   1 F= -.63458858E+03 E0= -.63458858E+03  d E =0.000000E+00
  in kB     -21.37714    -2.05383    -1.75412     0.00000     0.00000     0.28723
  largest force 52.7 meV/Å
point 5
DAV:  12    -0.634590839209E+03   -0.60325E-06   -0.26837E-06 10080   0.883E-03
   1 F= -.63459084E+03 E0= -.63459084E+03  d E =0.000000E+00
  in kB     -20.99052    -2.10856    -2.41394     0.00000     0.00000     0.62914
  largest force 51.6 meV/Å
point 6
DAV:  18    -0.634592227044E+03    0.76499E-06   -0.41266E-07  7416   0.377E-03
   1 F= -.63459223E+03 E0= -.63459223E+03  d E =0.000000E+00
  in kB     -21.62926    -2.77707    -2.49524     0.00000     0.00000     0.08448
  largest force 18.2 meV/Å
point 7
DAV:  20    -0.634590704732E+03   -0.73677E-06   -0.76903E-07  8240   0.535E-03
   1 F= -.63459070E+03 E0= -.63459070E+03  d E =0.000000E+00
  in kB     -19.12485     0.28575     0.23675     0.00000     0.00000    -0.04500
  largest force 40.8 meV/Å
point 8
DAV:  10    -0.634592241158E+03   -0.14687E-06   -0.13022E-06  8816   0.581E-03
   1 F= -.63459224E+03 E0= -.63459224E+03  d E =0.000000E+00
  in kB     -20.13269    -1.14365    -0.80322     0.00000     0.00000     0.07855
  largest force 9.5 meV/Å
point 9
DAV:   8    -0.634592519932E+03   -0.21406E-06   -0.12778E-06  8944   0.619E-03
   1 F= -.63459252E+03 E0= -.63459252E+03  d E =0.000000E+00
  in kB     -20.36555    -1.56839    -1.29622     0.00000     0.00000     0.20129
  largest force 10.1 meV/Å
```

The last point's cell, positions and forces are:

```
  volume of cell :      620.54
      direct lattice vectors                 reciprocal lattice vectors
    -0.000000000 -4.592036763  0.000000000    -0.000000000 -0.217768291  0.000000000
   -10.283695591  0.000000000 -0.108465033    -0.097197015  0.000000000 -0.004199405
     0.567483137 -0.000000000-13.134638386     0.000802647 -0.000000000 -0.076099888

 POSITION                                       TOTAL-FORCE (eV/Angst)
 -----------------------------------------------------------------------------------
     -0.64410     -3.44403    -11.59753        -0.000501      0.000000     -0.002033
     -3.62815     -3.44403     -8.35710         0.002665      0.000000     -0.003015
     -9.07211     -1.14801     -1.64558         0.000501      0.000000      0.002033
     -6.08806     -1.14801     -4.88601        -0.002665     -0.000000      0.003015
     -6.39468     -1.14801    -11.49813         0.010056      0.000000     -0.000668
     -8.61906     -1.14801     -7.98825        -0.001135     -0.000000      0.001794
     -3.32153     -3.44403     -1.74497        -0.010056     -0.000000      0.000668
     -1.09716     -3.44403     -5.25485         0.001135     -0.000000     -0.001794
     -7.06129     -3.44403     -2.99813         0.002752      0.000000      0.003366
     -5.38133     -1.14801     -1.35928        -0.007969      0.000000      0.000719
     -4.33489     -3.44403    -11.88382         0.007969      0.000000     -0.000719
     -2.65492     -1.14801    -10.24497        -0.002752      0.000000     -0.003366
     -9.52230     -1.14801     -4.84214        -0.000042      0.000000     -0.001969
     -7.66079     -3.44403     -6.33346         0.000927      0.000000     -0.001556
     -7.88383     -3.44403    -12.94804        -0.000531      0.000000     -0.000897
     -0.19391     -3.44403     -8.40096         0.000042      0.000000      0.001969
     -4.30015     -3.44403     -5.42640        -0.000496      0.000000     -0.001289
     -2.05542     -1.14801     -6.90965        -0.000927      0.000000      0.001556
     -2.61625     -1.14801     -3.62116         0.002387      0.000000      0.000765
     -0.37627     -3.44403     -2.37697         0.000555      0.000000     -0.000977
     -9.33994     -1.14801    -10.86614        -0.000555      0.000000      0.000977
     -7.09996     -3.44403     -9.62195        -0.002387      0.000000     -0.000765
     -1.83238     -1.14801     -0.29506         0.000531      0.000000      0.000897
     -5.41607     -1.14801     -7.81671         0.000496      0.000000      0.001289
 -----------------------------------------------------------------------------------
    total drift:                               -0.000000     -0.000000      0.000000
```

The table follows the longest of each kind of bond that the unstrained crystal has, which are the contacts within 1.2 times an atom's nearest distance and under 1 Å longer than the sum of the covalent radii. Together, the steps are:

| strain (%) | stress (GPa) | energy (meV/atom) | volume (Å³/atom) | space group | longest Ce–Ce (Å) | longest Ce–Ga (Å) | longest Ce–Tm (Å) | longest Ga–Tm (Å) | longest Tm–Tm (Å) |
| --- | --- | --- | --- | --- | --- | --- | --- | --- | --- |
| 0.00 | -0.017 | 0.00 | 25.289 | P21/m | 3.444 | 3.750 | 3.814 | 3.339 | 3.556 |
| 3.00 | 1.764 | 4.48 | 25.496 | P21/m | 3.427 | 3.665 | 3.884 | 3.332 | 3.550 |
| 6.09 | 2.031 | 14.53 | 25.664 | P21/m | 3.467 | 3.682 | 4.045 | 3.610 | 3.524 |
| 9.28 | 1.864 | 23.83 | 25.856 | P21/m | 3.509 | 3.944 | 4.134 | 3.844 | 3.559 |

In the relaxed steps the other five stresses stay within 0.031 GPa of the unstrained cell's. The first step's rise in stress over its strain is 59.4 GPa, where the elastic tensor, calculated separately, gives 63.2 for a very small one. The work of a step is the mean of stress times volume at its two ends, times its logarithmic strain, summed over the components. Up to step 2 that comes to 13.3 meV per atom, against a rise in energy of 14.5.

The highest stress is 2.03 GPa, at step 2, so the peak lies at a strain between 3.0 and 9.3%. If the curve bends downwards, no step rises by more than the one before it, so the peak is at most 2 × 1.764 − (-0.017) = 3.55 GPa. The strength is then 2.03 to 3.55 GPa. At step 3 the bond that has stretched most in proportion, which need not be the longest, is Ga–Tm, from 3.19 Å at rest to 3.84.

### The shear on (0 0 1) along [0 −1 0]

In Cartesian axes the plane's normal is (0.01, 0.00, 1.00), and the side that it faces slides along (0.00, -1.00, 0.00). Each step adds a strain of 4% to the last cell. At step 4 the stress fell when the relaxation started from the guess, so that run is set aside, and from that step on the listings are of runs without one.

Step 1:

```
point 1
DAV:  25    -0.634996980393E+03   -0.89289E-06   -0.16518E-07 12880   0.199E-03
   1 F= -.63499698E+03 E0= -.63499698E+03  d E =0.000000E+00
  in kB      -1.69337    -2.56356    -1.71821     0.98587    19.72414     0.17417
  largest force 221.8 meV/Å
point 2
DAV:  12    -0.634925214589E+03   -0.34805E-06   -0.23630E-06 19000   0.652E-03
   1 F= -.63492521E+03 E0= -.63492521E+03  d E =0.000000E+00
  in kB      -1.47388    -2.22101    -1.53933    -1.09424    19.96768    -0.66337
  largest force 650.4 meV/Å
point 3
DAV:  11    -0.635009676620E+03    0.14700E-06   -0.17091E-06 19400   0.505E-03
   1 F= -.63500968E+03 E0= -.63500968E+03  d E =0.000000E+00
  in kB      -1.70132    -1.39415    -1.63905     0.21889    20.20548     0.19342
  largest force 82.0 meV/Å
point 4
DAV:  14    -0.635000513034E+03   -0.31223E-06   -0.42588E-07 13600   0.319E-03
   1 F= -.63500051E+03 E0= -.63500051E+03  d E =0.000000E+00
  in kB      -1.20272    -1.68822    -0.92496    -0.21227    19.98480    -0.28376
  largest force 194.1 meV/Å
point 5
DAV:  10    -0.635011620513E+03    0.46898E-06   -0.32295E-06 19640   0.738E-03
   1 F= -.63501162E+03 E0= -.63501162E+03  d E =0.000000E+00
  in kB      -1.45215    -1.68097    -1.29045     0.09998    20.00539     0.01563
  largest force 7.8 meV/Å
```

The last point's cell, positions and forces are:

```
  volume of cell :      607.52
      direct lattice vectors                 reciprocal lattice vectors
    -0.001785844 -4.840763980  0.000012801     0.000024068 -0.206578993 -0.008257759
    -9.388184524 -0.003451963  0.058992772    -0.106553043  0.000039294 -0.005754877
     0.722443923  0.534638030-13.372587186    -0.000470056 -0.000000024 -0.074805241

 POSITION                                       TOTAL-FORCE (eV/Angst)
 -----------------------------------------------------------------------------------
     -0.27787     -3.17428    -11.73833        -0.000280     -0.002194      0.001504
     -3.29366     -3.28656     -8.44651        -0.002305     -0.004077     -0.000759
     -8.38966     -1.13530     -1.57525         0.000280      0.002194     -0.001504
     -5.37386     -1.02302     -4.86707         0.002305      0.004077      0.000759
     -5.46950     -0.78923    -11.34504         0.000886     -0.000876     -0.000271
     -8.00887     -0.92227     -7.88255        -0.001694      0.001022      0.002485
     -3.19802     -3.52035     -1.96855        -0.000886      0.000876      0.000271
     -0.65865     -3.38731     -5.43103         0.001694     -0.001022     -0.002485
     -6.28018     -3.48268     -3.04632        -0.002844     -0.001637      0.007089
     -5.17472     -1.15052     -1.09379        -0.001343     -0.005818     -0.003915
     -3.49281     -3.15906    -12.21980         0.001343      0.005818      0.003915
     -2.38735     -0.82690    -10.26726         0.002844      0.001637     -0.007089
     -8.41074     -1.00187     -4.68543        -0.001080      0.001715     -0.000638
     -7.04361     -3.36928     -6.40340        -0.001437     -0.000748     -0.001746
     -7.02719     -3.10032    -13.06624        -0.000590     -0.000358      0.001840
     -0.25679     -3.30771     -8.62815         0.001080     -0.001715      0.000638
     -3.65118     -3.42297     -5.47992         0.003329     -0.000825      0.000376
     -1.62392     -0.94030     -6.91018         0.001437      0.000748      0.001746
     -2.51430     -1.06562     -3.57152        -0.002369     -0.000866      0.000983
     -0.39238     -3.53393     -2.51700         0.000884     -0.002103     -0.001836
     -8.27515     -0.77565    -10.79659        -0.000884      0.002103      0.001836
     -6.15323     -3.24395     -9.74207         0.002369      0.000866     -0.000983
     -1.64033     -1.20925     -0.24734         0.000590      0.000358     -0.001840
     -5.01635     -0.88661     -7.83366        -0.003329      0.000825     -0.000376
 -----------------------------------------------------------------------------------
    total drift:                               -0.000000     -0.000000      0.000000
```

Step 2:

```
point 1
DAV:  28    -0.634129905553E+03    0.16227E-06   -0.16825E-07 12040   0.179E-03
   1 F= -.63412991E+03 E0= -.63412991E+03  d E =0.000000E+00
  in kB      -2.26401    -0.27522    -5.21027     0.79284    32.68067     3.17852
  largest force 1672.0 meV/Å
point 2
DAV:  11    -0.634432349983E+03   -0.46341E-06   -0.47080E-06 24208   0.680E-03
   1 F= -.63443235E+03 E0= -.63443235E+03  d E =0.000000E+00
  in kB      -0.37410    -3.14707    -6.09811    -1.52173    30.27756     2.08608
  largest force 537.3 meV/Å
point 3
DAV:  13    -0.634540240567E+03   -0.19499E-06   -0.82437E-07 14656   0.482E-03
   1 F= -.63454024E+03 E0= -.63454024E+03  d E =0.000000E+00
  in kB      -1.01906    -3.65835    -4.37016     0.03595    30.36354     1.14528
  largest force 179.8 meV/Å
point 4
DAV:  18    -0.634562996043E+03   -0.80687E-07   -0.44289E-07 13560   0.375E-03
   1 F= -.63456300E+03 E0= -.63456300E+03  d E =0.000000E+00
  in kB      -1.32847     2.38776     2.32996     1.09602    32.09510    -1.34006
  largest force 143.6 meV/Å
point 5
DAV:  16    -0.634576299631E+03   -0.10029E-05   -0.64752E-07 13600   0.445E-03
   1 F= -.63457630E+03 E0= -.63457630E+03  d E =0.000000E+00
  in kB      -0.32847    -2.21265     0.53437     0.10672    31.60194     0.05742
  largest force 87.3 meV/Å
point 6
DAV:  11    -0.634581629229E+03    0.11327E-05   -0.11513E-05 25632   0.181E-02
   1 F= -.63458163E+03 E0= -.63458163E+03  d E =0.000000E+00
  in kB      -1.98588    -1.67429    -3.69061     0.23406    32.69065    -0.33000
  largest force 58.9 meV/Å
point 7
DAV:   8    -0.634586179566E+03   -0.48254E-06   -0.89555E-06 25720   0.702E-03
   1 F= -.63458618E+03 E0= -.63458618E+03  d E =0.000000E+00
  in kB       3.46456     3.55172     2.44247     0.34855    32.86777    -0.40474
  largest force 34.8 meV/Å
point 8
DAV:  25    -0.634510775353E+03    0.21583E-06   -0.24659E-07 12336   0.199E-03
   1 F= -.63451078E+03 E0= -.63451078E+03  d E =0.000000E+00
  in kB      -8.99035    -9.37301     0.34246     0.73657    32.76792     0.54935
  largest force 222.6 meV/Å
point 9
DAV:  18    -0.634585299210E+03   -0.10262E-05   -0.57769E-07 13472   0.423E-03
   1 F= -.63458530E+03 E0= -.63458530E+03  d E =0.000000E+00
  in kB      -3.88800    -4.09945    -2.80420     0.30498    33.17287     0.01740
  largest force 43.3 meV/Å
point 10
DAV:   8    -0.634586968822E+03   -0.11535E-05   -0.59381E-06 25352   0.108E-02
   1 F= -.63458697E+03 E0= -.63458697E+03  d E =0.000000E+00
  in kB      -2.04493    -2.82100    -1.97907     0.26808    33.58208    -0.08939
  largest force 39.2 meV/Å
point 11
DAV:  14    -0.634576887573E+03   -0.79248E-06   -0.79904E-07 13664   0.589E-03
   1 F= -.63457689E+03 E0= -.63457689E+03  d E =0.000000E+00
  in kB      -2.67683    -0.91987    -1.69136    -0.05249    35.74861    -0.62349
  largest force 103.2 meV/Å
point 12
DAV:  11    -0.634588079205E+03    0.55616E-06   -0.43361E-06 23464   0.834E-03
   1 F= -.63458808E+03 E0= -.63458808E+03  d E =0.000000E+00
  in kB      -2.45799    -2.21398    -2.44882     0.27390    34.30515     0.10431
  largest force 33.9 meV/Å
point 13
DAV:  13    -0.634588521905E+03    0.70264E-06   -0.37507E-07 12384   0.271E-03
   1 F= -.63458852E+03 E0= -.63458852E+03  d E =0.000000E+00
  in kB      -2.42730    -2.16379    -2.10477     0.17466    34.31897    -0.10964
  largest force 8.6 meV/Å
point 14
DAV:  10    -0.634588504024E+03    0.62304E-07   -0.10656E-06 13600   0.568E-03
   1 F= -.63458850E+03 E0= -.63458850E+03  d E =0.000000E+00
  in kB      -2.08225    -2.25954    -1.89752     0.23329    34.06014     0.06110
  largest force 17.7 meV/Å
point 15
DAV:  10    -0.634588680843E+03   -0.82497E-06   -0.76700E-07 13600   0.524E-03
   1 F= -.63458868E+03 E0= -.63458868E+03  d E =0.000000E+00
  in kB      -2.10428    -2.04318    -1.87697     0.22568    34.32071    -0.00983
  largest force 4.9 meV/Å
point 16
DAV:  28    -0.634588625972E+03   -0.11458E-05   -0.19855E-06 19485   0.458E-03
   1 F= -.63458863E+03 E0= -.63458863E+03  d E =0.000000E+00
  in kB      -1.93318    -1.88306    -1.75364     0.22245    34.32395    -0.01101
  largest force 6.6 meV/Å
```

The last point's cell, positions and forces are:

```
  volume of cell :      611.68
      direct lattice vectors                 reciprocal lattice vectors
     0.001683800 -4.862445600 -0.000021700    -0.000095099 -0.205657788 -0.016278965
    -9.272330400  0.003050000  0.015635900    -0.107856446 -0.000037326 -0.005147758
     0.647198300  1.073680900-13.567962800    -0.000124295  0.000000286 -0.073708939

 POSITION                                       TOTAL-FORCE (eV/Angst)
 -----------------------------------------------------------------------------------
     -0.30170     -2.77786    -11.78280         0.004969     -0.002511      0.003443
     -3.35522     -2.97509     -8.51678         0.000118      0.000622      0.001533
     -8.32175     -1.00785     -1.76955        -0.004969      0.002511     -0.003443
     -5.26823     -0.81062     -5.03557        -0.000118     -0.000622     -0.001533
     -5.44282     -0.41407    -11.53404        -0.003971     -0.000577      0.001428
     -7.98353     -0.63094     -7.99875        -0.002784     -0.000291     -0.000082
     -3.18063     -3.37165     -2.01830         0.003971      0.000577     -0.001428
     -0.63992     -3.15477     -5.55360         0.002784      0.000291      0.000082
     -6.20665     -3.32247     -3.16563         0.000370      0.001194     -0.000156
     -5.21714     -1.09303     -1.03872         0.002264     -0.000496     -0.002781
     -3.40631     -2.69268    -12.51363        -0.002264      0.000496      0.002781
     -2.41680     -0.46325    -10.38672        -0.000370     -0.001194      0.000156
     -8.30033     -0.76698     -4.87457        -0.000368      0.000077     -0.002806
     -6.93829     -3.10413     -6.58543         0.001001      0.000430     -0.000497
     -7.06213     -2.56835    -13.30373        -0.001702     -0.001030      0.001525
     -0.32312     -3.01873     -8.67778         0.000368     -0.000077      0.002806
     -3.58817     -3.22596     -5.50645         0.001485     -0.000763      0.002181
     -1.68516     -0.68159     -6.96692        -0.001001     -0.000430      0.000497
     -2.53719     -0.90532     -3.55066         0.000136      0.000348      0.001851
     -0.38715     -3.41973     -2.65197         0.000138      0.000836     -0.002055
     -8.23630     -0.36598    -10.90038        -0.000138     -0.000836      0.002055
     -6.08626     -2.88039    -10.00169        -0.000136     -0.000348     -0.001851
     -1.56132     -1.21736     -0.24862         0.001702      0.001030     -0.001525
     -5.03528     -0.55975     -8.04590        -0.001485      0.000763     -0.002181
 -----------------------------------------------------------------------------------
    total drift:                               -0.000000      0.000000      0.000000
```

Step 3:

```
point 1
DAV:  43    -0.633593423791E+03    0.47967E-06   -0.64408E-07 11956   0.545E-03
   1 F= -.63359342E+03 E0= -.63359342E+03  d E =0.000000E+00
  in kB      -1.80339    -0.97884    -4.37444     1.98538    33.39278     4.40550
  largest force 1782.2 meV/Å
point 2
DAV:  11    -0.633900021029E+03   -0.56740E-06   -0.49200E-06 25912   0.745E-03
   1 F= -.63390002E+03 E0= -.63390002E+03  d E =0.000000E+00
  in kB      -1.15373    -5.09249    -6.04993    -2.16380    31.66572     2.35839
  largest force 439.9 meV/Å
point 3
DAV:  14    -0.634010010100E+03   -0.13573E-06   -0.18212E-06 16112   0.597E-03
   1 F= -.63401001E+03 E0= -.63401001E+03  d E =0.000000E+00
  in kB       0.80903    -0.78193     0.79705    -0.13764    32.98229     1.61061
  largest force 201.3 meV/Å
point 4
DAV:  15    -0.634034852378E+03   -0.10149E-05   -0.12939E-06 14232   0.666E-03
   1 F= -.63403485E+03 E0= -.63403485E+03  d E =0.000000E+00
  in kB      -4.73498    -0.38956    -1.23138     2.46626    33.95706    -0.11225
  largest force 142.9 meV/Å
point 5
DAV:  32    -0.634058185958E+03    0.21611E-06   -0.16185E-07 11944   0.194E-03
   1 F= -.63405819E+03 E0= -.63405819E+03  d E =0.000000E+00
  in kB      -1.96114    -2.36797    -1.83120     0.44235    34.07336    -0.15718
  largest force 68.2 meV/Å
point 6
DAV:  30    -0.634058173078E+03   -0.99382E-06   -0.29104E-07 14280   0.286E-03
   1 F= -.63405817E+03 E0= -.63405817E+03  d E =0.000000E+00
  in kB      -2.12622    -2.51612    -1.99644     0.44742    34.07319    -0.15823
  largest force 68.2 meV/Å
point 7
DAV:  13    -0.633944920339E+03   -0.81495E-06   -0.49653E-06 23010   0.111E-02
   1 F= -.63394492E+03 E0= -.63394492E+03  d E =0.000000E+00
  in kB      -2.05855    -1.16307     0.79865     0.01561    36.84420     0.36965
  largest force 800.6 meV/Å
point 8
DAV:  13    -0.634061348475E+03   -0.24825E-06   -0.43568E-06 25170   0.494E-03
   1 F= -.63406135E+03 E0= -.63406135E+03  d E =0.000000E+00
  in kB      -1.69477    -1.56735    -1.30007     0.40038    35.62484     0.05734
  largest force 56.4 meV/Å
point 9
DAV:   7    -0.634062905648E+03    0.94024E-06   -0.97174E-06 27915   0.919E-03
   1 F= -.63406291E+03 E0= -.63406291E+03  d E =0.000000E+00
  in kB      -0.06029    -0.26654    -0.21618     0.18445    35.83858     0.11948
  largest force 25.5 meV/Å
point 10
DAV:  22    -0.634062643060E+03    0.10788E-05   -0.32587E-07 14235   0.267E-03
   1 F= -.63406264E+03 E0= -.63406264E+03  d E =0.000000E+00
  in kB      -2.09049    -2.47187    -2.20189     0.13363    35.46388     0.13307
  largest force 23.5 meV/Å
point 11
DAV:  10    -0.634063233158E+03    0.65251E-06   -0.53163E-06 20415   0.130E-02
   1 F= -.63406323E+03 E0= -.63406323E+03  d E =0.000000E+00
  in kB      -2.02336    -1.94614    -1.78106     0.28792    35.87099    -0.04878
  largest force 13.6 meV/Å
```

The last point's cell, positions and forces are:

```
  volume of cell :      616.90
      direct lattice vectors                 reciprocal lattice vectors
     0.025765642 -4.914477220 -0.000536916    -0.000943734 -0.203482786 -0.023836569
    -9.009836254  0.045078525 -0.028100211    -0.110978930 -0.000581358 -0.004420610
     0.546362247  1.629342087-13.930640862     0.000223898  0.000009015 -0.071774371

 POSITION                                       TOTAL-FORCE (eV/Angst)
 -----------------------------------------------------------------------------------
     -0.31719     -2.54059    -11.86679        -0.008251      0.001203      0.006181
     -3.42300     -2.68346     -8.62654         0.001786      0.006056      0.012008
     -8.12052     -0.69947     -2.09248         0.008251     -0.001203     -0.006181
     -5.01471     -0.55660     -5.33274        -0.001786     -0.006056     -0.012008
     -5.32562     -0.08619    -11.89225        -0.004441     -0.002932      0.002961
     -7.89550     -0.30662     -8.19496        -0.001474     -0.001201     -0.000505
     -3.11208     -3.15387     -2.06703         0.004441      0.002932     -0.002961
     -0.54221     -2.93344     -5.76432         0.001474      0.001201      0.000505
     -5.97865     -3.12688     -3.33346        -0.005224     -0.001359     -0.005461
     -5.27178     -1.03444     -0.92413         0.001303     -0.004562     -0.005124
     -3.16593     -2.20562    -13.03515        -0.001303      0.004562      0.005124
     -2.45906     -0.11318    -10.62581         0.005224      0.001359      0.005461
     -8.02558     -0.46901     -5.13804        -0.001095      0.000149      0.001021
     -6.63991     -2.80539     -6.91565        -0.000838      0.001213      0.000486
     -7.06964     -2.02095    -13.70406        -0.003243     -0.000921      0.001728
     -0.41213     -2.77104     -8.82124         0.001095     -0.000149     -0.001021
     -3.43485     -3.01118     -5.55124         0.000749      0.000982      0.002862
     -1.79780     -0.43466     -7.04363         0.000838     -0.001213     -0.000486
     -2.51317     -0.67919     -3.50713        -0.001581      0.001714      0.001367
     -0.34534     -3.19701     -2.85946        -0.001165      0.000854     -0.000512
     -8.09236     -0.04305    -11.09982         0.001165     -0.000854      0.000512
     -5.92453     -2.56087    -10.45214         0.001581     -0.001714     -0.001367
     -1.36807     -1.21911     -0.25522         0.003243      0.000921     -0.001728
     -5.00285     -0.22888     -8.40804        -0.000749     -0.000982     -0.002862
 -----------------------------------------------------------------------------------
    total drift:                               -0.000000     -0.000000      0.000000
```

Step 4:

```
point 1
DAV:  30    -0.633380941792E+03   -0.11668E-05   -0.38763E-07 13160   0.297E-03
   1 F= -.63338094E+03 E0= -.63338094E+03  d E =0.000000E+00
  in kB      -2.13369     0.94340     2.35703     0.90792    52.58651     0.59832
  largest force 206.8 meV/Å
point 2
DAV:  20    -0.633440117792E+03    0.10592E-05   -0.16394E-07 13552   0.213E-03
   1 F= -.63344012E+03 E0= -.63344012E+03  d E =0.000000E+00
  in kB      -2.99740    -1.00131    -3.62676     0.86554    41.30162    -1.06980
  largest force 534.4 meV/Å
point 3
DAV:  12    -0.633463070920E+03   -0.29359E-06   -0.47697E-06 23624   0.726E-03
   1 F= -.63346307E+03 E0= -.63346307E+03  d E =0.000000E+00
  in kB      -4.11857    -1.82681    -5.80668    -1.74806    36.01652    -1.56123
  largest force 441.8 meV/Å
point 4
DAV:  16    -0.633530496059E+03   -0.77978E-06   -0.78908E-07 13600   0.486E-03
   1 F= -.63353050E+03 E0= -.63353050E+03  d E =0.000000E+00
  in kB      -1.42099    -0.66582    -2.73999     0.16484    30.64188    -1.54377
  largest force 141.7 meV/Å
point 5
DAV:  13    -0.633468478654E+03    0.37215E-06   -0.54989E-06 22424   0.131E-02
   1 F= -.63346848E+03 E0= -.63346848E+03  d E =0.000000E+00
  in kB       0.09811    -0.73771     5.37247     2.48862    37.43412     2.05914
  largest force 261.9 meV/Å
point 6
DAV:  15    -0.633555108321E+03    0.38264E-06   -0.71857E-07 13600   0.524E-03
   1 F= -.63355511E+03 E0= -.63355511E+03  d E =0.000000E+00
  in kB      -1.96278    -1.63719    -1.96728     1.17102    30.88792    -0.37497
  largest force 80.2 meV/Å
point 7
DAV:  14    -0.633567479339E+03    0.22198E-06   -0.11655E-06 14240   0.570E-03
   1 F= -.63356748E+03 E0= -.63356748E+03  d E =0.000000E+00
  in kB      -1.49583    -1.23178    -0.34345     1.49858    28.86016     0.02787
  largest force 57.4 meV/Å
point 8
DAV:  17    -0.633584214202E+03   -0.21050E-06   -0.51438E-07 13600   0.394E-03
   1 F= -.63358421E+03 E0= -.63358421E+03  d E =0.000000E+00
  in kB      -1.70449    -0.96085     0.17955     1.73778    25.31951     0.31498
  largest force 54.9 meV/Å
point 9
DAV:  17    -0.633580377138E+03   -0.45511E-06   -0.30579E-07 13600   0.273E-03
   1 F= -.63358038E+03 E0= -.63358038E+03  d E =0.000000E+00
  in kB      -0.54796    -0.08594     0.02836    -0.52350    21.33021     1.77325
  largest force 143.7 meV/Å
point 10
DAV:  21    -0.633584163621E+03    0.14542E-06   -0.94741E-06 27855   0.155E-02
   1 F= -.63358416E+03 E0= -.63358416E+03  d E =0.000000E+00
  in kB      -2.10725    -1.35401    -0.20198     1.74322    25.32274     0.31081
  largest force 53.6 meV/Å
point 11
DAV:  16    -0.633592633601E+03    0.38654E-07   -0.73315E-07 14325   0.424E-03
   1 F= -.63359263E+03 E0= -.63359263E+03  d E =0.000000E+00
  in kB      -1.20291    -1.67363    -2.51934    -0.17031    23.73209    -0.08344
  largest force 127.7 meV/Å
point 12
DAV:  11    -0.633563192191E+03    0.20352E-06   -0.23065E-06 21015   0.679E-03
   1 F= -.63356319E+03 E0= -.63356319E+03  d E =0.000000E+00
  in kB      -0.69280    -2.10197    -3.42028     0.10968    22.34084    -0.72989
  largest force 399.2 meV/Å
point 13
DAV:  16    -0.633598255795E+03    0.73546E-06   -0.38687E-07 14280   0.388E-03
   1 F= -.63359826E+03 E0= -.63359826E+03  d E =0.000000E+00
  in kB      -1.47725    -1.44279    -1.76388    -0.11245    23.46921     0.15046
  largest force 37.0 meV/Å
point 14
DAV:  10    -0.633599220770E+03    0.66526E-06   -0.32437E-06 20010   0.869E-03
   1 F= -.63359922E+03 E0= -.63359922E+03  d E =0.000000E+00
  in kB      -1.29721    -1.60884    -1.24562     0.20466    23.24830     0.20136
  largest force 14.1 meV/Å
```

The last point's cell, positions and forces are:

```
  volume of cell :      624.58
      direct lattice vectors                 reciprocal lattice vectors
    -0.044004884 -5.053220040 -0.000326266     0.001286972 -0.197902786 -0.031600167
    -8.765074332 -0.073804004  0.105240453    -0.114170422  0.000994621 -0.006070150
     0.769939348  2.258244568-14.111381088    -0.000851495  0.000011993 -0.070909326

 POSITION                                       TOTAL-FORCE (eV/Angst)
 -----------------------------------------------------------------------------------
     -0.16502     -2.42160    -11.85344        -0.009663      0.003855     -0.001118
     -3.34365     -2.66485     -8.52237         0.001399     -0.000403      0.008575
     -7.87412     -0.44718     -2.15302         0.009663     -0.003855      0.001118
     -4.69549     -0.20393     -5.48409        -0.001399      0.000403     -0.008575
     -5.05641     -0.15036    -11.86163        -0.013765      0.002884     -0.000088
     -7.67519     -0.13363     -8.11588         0.002274     -0.001080     -0.002221
     -2.98273     -2.71842     -2.14483         0.013765     -0.002884      0.000088
     -0.36395     -2.73515     -5.89059        -0.002274      0.001080      0.002221
     -5.75367     -3.20153     -3.21141         0.001087     -0.003414     -0.001008
     -5.31742     -1.21332     -0.56310        -0.006050      0.006145     -0.008858
     -2.72172     -1.65546    -13.44337         0.006050     -0.006145      0.008858
     -2.28547      0.33275    -10.79506        -0.001087      0.003414      0.001008
     -7.68681     -0.32545     -5.10900        -0.001633      0.001965     -0.000985
     -6.27035     -2.71486     -6.95268        -0.002073     -0.001494     -0.002457
     -6.80648     -1.61856    -13.77500        -0.001926     -0.004209      0.001369
     -0.35233     -2.54333     -8.89746         0.001633     -0.001965      0.000985
     -3.24441     -2.72328     -5.45555        -0.000100      0.000752      0.002884
     -1.76879     -0.15392     -7.05379         0.002073      0.001494      0.002457
     -2.34098     -0.23634     -3.40795        -0.000692     -0.001726     -0.000366
     -0.25419     -2.85757     -2.99037        -0.003464      0.001396     -0.001602
     -7.78495     -0.01121    -11.01610         0.003464     -0.001396      0.001602
     -5.69816     -2.63244    -10.59852         0.000692      0.001726      0.000366
     -1.23266     -1.25022     -0.23147         0.001926      0.004209     -0.001369
     -4.79473     -0.14550     -8.55091         0.000100     -0.000752     -0.002884
 -----------------------------------------------------------------------------------
    total drift:                               -0.000000     -0.000000      0.000000
```

The table follows the longest of each kind of bond that the unstrained crystal has, which are the contacts within 1.2 times an atom's nearest distance and under 1 Å longer than the sum of the covalent radii. Together, the steps are:

| strain (%) | stress (GPa) | energy (meV/atom) | volume (Å³/atom) | space group | longest Ce–Ce (Å) | longest Ce–Ga (Å) | longest Ce–Tm (Å) | longest Ga–Tm (Å) | longest Tm–Tm (Å) |
| --- | --- | --- | --- | --- | --- | --- | --- | --- | --- |
| 0.00 | 0.000 | 0.00 | 25.289 | P21/m | 3.444 | 3.750 | 3.814 | 3.339 | 3.556 |
| 4.01 | 2.001 | 6.37 | 25.314 | P-1 | 3.526 | 3.781 | 3.842 | 3.433 | 3.642 |
| 8.05 | 3.432 | 23.99 | 25.487 | P-1 | 3.589 | 4.007 | 3.796 | 3.618 | 3.772 |
| 12.24 | 3.587 | 45.89 | 25.704 | P-1 | 3.782 | 4.442 | 3.965 | 3.910 | 4.049 |
| 16.88 | 2.325 | 65.22 | 26.024 | P-1 | 4.069 | 5.062 | 4.232 | 4.407 | 4.531 |

In the relaxed steps the other five stresses stay within 0.046 GPa of the unstrained cell's. The first step's rise in stress over its strain is 50.0 GPa, where the elastic tensor, calculated separately, gives 50.4 for a very small one. The work of a step is the mean of stress times volume at its two ends, times its logarithmic strain, summed over the components. Up to step 3 that comes to 45.5 meV per atom, against a rise in energy of 45.9.

The highest stress is 3.59 GPa, at step 3, so the peak lies at a strain between 8.0 and 16.9%. If the curve bends downwards, no step rises by more than the one before it, so the peak is at most 2 × 3.432 − 2.001 = 4.86 GPa. The strength is then 3.59 to 4.86 GPa. At step 4 the bond that has stretched most in proportion, which need not be the longest, is Ce–Ga, from 3.24 Å at rest to 4.56. By the last relaxed step a new bond has formed, Tm–Ga, from 4.31 Å at rest to 3.32, so the structure is rearranging and not only stretching. A contact that was no bond at rest counts as a new one once it comes from beyond 1.25 to within 1.15 times its atom's nearest distance at rest, or from beyond 1.5 to within 1.2, if it is then under 1 Å longer than the sum of the covalent radii.

### All the loads

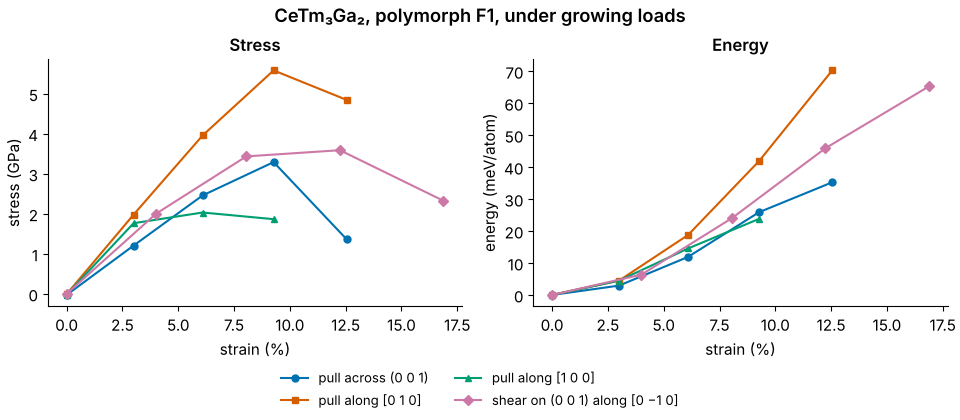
The stress (left) and the energy (right) of polymorph F1 along each load, with the other strains and the atoms relaxed at every step. A curve's peak, which lies near its highest point, is its ideal strength.

The 4f shell of Ce is in the core here, and was in the valence in the polymorph's first relaxation, and this cell is 3.5% larger in volume than that one. No error bar covers that change, and any gap of these cells has no 4f levels, so it isn't comparable with that relaxation's. These strengths are for a perfect crystal at 0 K, with its symmetry kept, and along these loads alone. The weakest direction may be another, and vibrations and flaws would lower them all. Their ranges come from the steps' size alone, and leave out the k-mesh and the functional's error.

## Vibrations at the zone centre, in DFT: polymorph F1 of CeTm3Ga2

Polymorph F1 of CeTm3Ga2 has several orderings, and each that is calculated stands for those nearest to it. At 300 K, ordering F1-1 (P2_1/m) stands for 64% of the polymorph. Orderings that stand for the other 36% weren't taken further.

### The relaxed cell

A calculation with spin can converge on a state that isn't the lowest. With a U, here 3.6 eV on Ce, several fillings of a partly filled shell can each be self-consistent too. So a single point in r²SCAN+rVV10+U came before the relaxation, on a coarse k-mesh and with scf.lower_state_search set to standard. At that setting our DFT code can try other magnetic orders of the same cell and keep a lower one. It doesn't always try any, and no setting proves that a state is the lowest.

That run ended at an energy of -160378.9422 eV, with a net moment of 6.29 μB in its cell. The magnetic atoms kept the relative signs that they started with. The relaxed cell has a net moment of 5.37 μB, with parallel moments on 4 Ce. The table has each atom that was given a starting moment or ended either run with at least 0.3 μB. These moments needn't add up to the cell's.

| Atom | Start (μB) | After the single point (μB) | Relaxed (μB) |
|---|---:|---:|---:|
| Ce1 | 0.82 | 1.07 | 1.12 |
| Ce2 | 0.82 | 1.07 | 1.16 |
| Ce3 | 0.82 | 1.09 | 1.16 |
| Ce4 | 0.82 | 1.10 | 1.12 |

Frequencies are curvatures of the energy at its minimum, and a low one moves a lot with a small error in the structure. So the cell and the atoms were relaxed again with the settings that give the forces: r²SCAN+rVV10 with a Hubbard U of 3.6 eV on Ce in our DFT code, with projector-augmented waves up to 500 eV and a mesh of 8×4×3 k-points through Γ. All the runs here are without spin–orbit coupling. Our DFT code's steps follow, between which the energy can also shift slightly as the basis follows the cell. The aim was forces under 0.004 eV/Å and stresses under 0.01 GPa. It started with every atom moved by 0.04 Å in a random direction. A first try had kept the symmetry and was set aside, since moving one atom then took the electrons to a lower state.

| Step | Energy above the lowest (meV/atom) | Largest force component (eV/Å) | Pressure (GPa) |
| --- | --- | --- | --- |
| 1 | 14.895 | 0.5156 | 1.165 |
| 2 | 9.420 | 0.3849 | -0.543 |
| 3 | 3.615 | 0.2134 | 0.270 |
| 4 | 2.207 | 0.0397 | 0.098 |
| 5 | 2.266 | 0.0200 | -0.026 |
| 6 | 2.235 | 0.0148 | -0.004 |
| 7 | 2.223 | 0.0026 | 0.000 |
| 8 | 0.027 | 0.0028 | 0.080 |
| 9 | 0.135 | 0.0065 | -0.006 |
| 10 | 0.139 | 0.0022 | -0.003 |
| 11 | 0.000 | 0.0022 | 0.000 |

The volume went from 24.437 to 24.998 Å³ per atom. The total energy at rest is -6682.4729 eV per atom, which compares only with runs of the same build and settings and the same U. The space group is P2_1/m and the point group 2/m. The primitive cell that it returned, averaged over that symmetry, has these vectors, as rows in Å. They fix the Cartesian axes x, y and z of every tensor below:

```
 4.8166   0.0000   0.0000
 0.0000   9.3872  -0.0656
 0.0000  -0.7319  13.2740
```

The conventional cell, to whose axes a, b and c the modes' labels refer, is:

```
 0.0000   9.3872  -0.0656
-4.8166   0.0000   0.0000
 0.0000  -0.7319  13.2740
```

| Atom | Fractional coordinates in the primitive cell | Moment (μB) |
| --- | --- | --- |
| Ga1 | 0.75006 0.09754 0.87970 | -0.01 |
| Ga2 | 0.75006 0.39761 0.63436 | -0.03 |
| Ga3 | 0.25006 0.90292 0.11922 | -0.01 |
| Ga4 | 0.25006 0.60284 0.36456 | -0.03 |
| Ga5 | 0.25006 0.64646 0.84985 | -0.02 |
| Ga6 | 0.25006 0.89773 0.59331 | 0.00 |
| Ga7 | 0.75006 0.35400 0.14907 | -0.02 |
| Ga8 | 0.75006 0.10273 0.40561 | 0.00 |
| Ce1 | 0.75006 0.68617 0.22756 | 1.12 |
| Ce2 | 0.25006 0.56118 0.08411 | 1.16 |
| Ce3 | 0.75006 0.43928 0.91481 | 1.16 |
| Ce4 | 0.25006 0.31429 0.77136 | 1.12 |
| Tm1 | 0.25006 0.92394 0.35194 | 0.04 |
| Tm2 | 0.75006 0.78858 0.48028 | 0.04 |
| Tm3 | 0.75006 0.82203 0.97954 | -0.01 |
| Tm4 | 0.75006 0.07652 0.64698 | 0.04 |
| Tm5 | 0.75006 0.42245 0.41197 | 0.00 |
| Tm6 | 0.25006 0.21188 0.51864 | 0.04 |
| Tm7 | 0.25006 0.28887 0.26958 | -0.01 |
| Tm8 | 0.75006 0.05784 0.18613 | -0.01 |
| Tm9 | 0.25006 0.94262 0.81278 | -0.01 |
| Tm10 | 0.75006 0.71159 0.72934 | -0.01 |
| Tm11 | 0.25006 0.17843 0.01937 | -0.01 |
| Tm12 | 0.25006 0.57801 0.58695 | 0.00 |

The PAW data set of Tm is a trivalent one, with the 4f shell in the core. That fixes the shell's number of electrons, and leaves it with no bands and no magnetic moment in this calculation. So transitions from or to 4f levels are in none of the results, and nor is any coupling of those transitions to the vibrations.

The spins are collinear and parallel, with 5.4 μB in the cell: parallel moments on 4 Ce; the magnetic calculations found this polymorph's lowest order in another arrangement of its atoms, so it isn't used here.

The U is the same as in the magnetic calculations, where it is calculated by linear response but marked as unsettled. A U belongs to its program's projectors, so this one is our DFT code's alone.

On the 8×4×3 k-mesh, r²SCAN+rVV10+U gives this structure no gap. The levels are filled as a metal's, with a Gaussian smearing of 0.05 eV, and the frequencies can depend on both that width and the mesh. The response to an electric field wasn't calculated, as that is done here only for gaps above 0.3 eV.

### Displaced cells and force constants

Each atom that symmetry doesn't relate to an earlier one was moved by 0.015 Å, in as many directions as its site's symmetry needs, and in both senses unless symmetry turns one into the other. That takes 48 cells, where there would be 144 without symmetry. Our DFT code returned these energies in eV (at zero smearing) and forces along x, y and z in eV/Å, with the shifts in Å:

```
at rest; energy -160379.348997
Ga1 0.00000 -0.00135 -0.00191
Ga2 0.00000 -0.00127 0.00214
Ga3 0.00001 0.00135 0.00191
Ga4 -0.00005 0.00127 -0.00214
Ga5 0.00000 -0.00002 -0.00006
Ga6 0.00001 -0.00039 -0.00146
Ga7 0.00002 0.00002 0.00006
Ga8 -0.00002 0.00039 0.00146
Ce1 0.00015 -0.00048 0.00028
Ce2 -0.00012 -0.00034 0.00033
Ce3 -0.00001 0.00033 -0.00032
Ce4 0.00000 0.00048 -0.00027
Tm1 0.00000 -0.00011 -0.00017
Tm2 -0.00001 -0.00020 0.00020
Tm3 0.00003 0.00036 -0.00038
Tm4 0.00000 0.00011 0.00017
Tm5 -0.00002 0.00041 0.00018
Tm6 0.00002 0.00020 -0.00020
Tm7 -0.00002 0.00028 -0.00076
Tm8 0.00004 -0.00198 -0.00051
Tm9 0.00000 0.00198 0.00051
Tm10 0.00001 -0.00027 0.00076
Tm11 -0.00001 -0.00036 0.00038
Tm12 0.00000 -0.00042 -0.00018

Ga1 moved by 0.00685 0.01335 -0.00009; energy -160379.348410
Ga1 -0.03789 -0.06814 -0.00479
Ga2 0.00007 -0.00009 0.00053
Ga3 0.00126 0.00176 -0.00035
Ga4 0.00011 0.00133 -0.00251
Ga5 -0.00040 0.00390 0.00015
Ga6 0.00033 0.00004 -0.00021
Ga7 0.00028 0.00082 0.00065
Ga8 -0.00009 0.00048 0.00103
Ce1 0.00036 -0.00052 -0.00004
Ce2 -0.00059 0.00030 0.00158
Ce3 -0.00086 0.01881 0.00582
Ce4 0.00248 0.00429 0.00219
Tm1 0.00003 -0.00020 -0.00049
Tm2 0.00022 -0.00042 0.00028
Tm3 0.00179 0.01909 -0.00948
Tm4 0.00052 -0.00027 -0.00027
Tm5 -0.00009 0.00011 0.00043
Tm6 0.00070 -0.00034 -0.00153
Tm7 0.00011 0.00037 -0.00107
Tm8 -0.00018 -0.00044 -0.00125
Tm9 0.02184 0.01410 0.00733
Tm10 0.00112 -0.00167 -0.00318
Tm11 0.00880 0.00713 0.00504
Tm12 0.00010 -0.00044 0.00015

Ga1 moved by -0.00685 -0.01335 0.00009; energy -160379.348429
Ga1 0.03852 0.06585 0.00065
Ga2 -0.00008 -0.00241 0.00374
Ga3 -0.00125 0.00094 0.00420
Ga4 -0.00021 0.00117 -0.00177
Ga5 0.00035 -0.00393 -0.00025
Ga6 -0.00031 -0.00081 -0.00270
Ga7 -0.00023 -0.00079 -0.00055
Ga8 0.00006 0.00031 0.00188
Ce1 -0.00008 -0.00033 0.00069
Ce2 0.00035 -0.00089 -0.00101
Ce3 0.00077 -0.01741 -0.00626
Ce4 -0.00224 -0.00324 -0.00301
Tm1 -0.00003 -0.00001 0.00014
Tm2 -0.00024 0.00000 0.00011
Tm3 -0.00165 -0.01929 0.00914
Tm4 -0.00053 0.00045 0.00064
Tm5 0.00004 0.00070 -0.00004
Tm6 -0.00068 0.00076 0.00114
Tm7 -0.00015 0.00020 -0.00048
Tm8 0.00027 -0.00354 0.00028
Tm9 -0.02302 -0.01061 -0.00677
Tm10 -0.00112 0.00107 0.00477
Tm11 -0.00845 -0.00780 -0.00402
Tm12 -0.00010 -0.00039 -0.00053

Ga1 moved by 0.00000 -0.00083 0.01498; energy -160379.348589
Ga1 0.00000 -0.00048 -0.05334
Ga2 0.00000 -0.00385 0.00445
Ga3 0.00001 -0.00122 0.00581
Ga4 -0.00005 0.00076 -0.00241
Ga5 0.00000 0.00053 -0.00064
Ga6 0.00001 0.00093 0.00021
Ga7 0.00002 0.00120 0.00082
Ga8 -0.00001 0.00084 0.00268
Ce1 0.00013 0.00036 0.00015
Ce2 -0.00011 0.00041 0.00073
Ce3 -0.00001 0.00362 -0.00335
Ce4 0.00000 0.00133 0.00418
Tm1 0.00000 -0.00060 -0.00088
Tm2 -0.00001 0.00098 0.00146
Tm3 0.00002 -0.00987 0.00656
Tm4 0.00000 -0.00139 0.01504
Tm5 -0.00002 0.00121 0.00169
Tm6 0.00001 0.00001 0.00084
Tm7 -0.00002 0.00071 -0.00015
Tm8 0.00003 -0.00289 -0.00572
Tm9 0.00000 0.00640 0.00748
Tm10 0.00001 -0.00089 0.00040
Tm11 -0.00001 0.00249 0.01332
Tm12 0.00000 -0.00059 0.00065

Ga1 moved by 0.00000 0.00083 -0.01498; energy -160379.348630
Ga1 0.00000 -0.00193 0.05022
Ga2 0.00000 0.00134 -0.00017
Ga3 0.00001 0.00387 -0.00198
Ga4 -0.00005 0.00178 -0.00188
Ga5 0.00000 -0.00059 0.00055
Ga6 0.00001 -0.00176 -0.00312
Ga7 0.00002 -0.00118 -0.00074
Ga8 -0.00002 -0.00008 0.00021
Ce1 0.00015 -0.00129 0.00045
Ce2 -0.00012 -0.00101 -0.00008
Ce3 -0.00001 -0.00304 0.00261
Ce4 0.00000 -0.00035 -0.00480
Tm1 0.00000 0.00037 0.00053
Tm2 -0.00001 -0.00139 -0.00110
Tm3 0.00003 0.01028 -0.00727
Tm4 0.00000 0.00156 -0.01582
Tm5 -0.00002 -0.00039 -0.00132
Tm6 0.00002 0.00040 -0.00122
Tm7 -0.00002 -0.00012 -0.00135
Tm8 0.00004 -0.00107 0.00466
Tm9 0.00000 -0.00248 -0.00634
Tm10 0.00001 0.00032 0.00112
Tm11 -0.00001 -0.00302 -0.01211
Tm12 0.00000 -0.00022 -0.00104

Ga2 moved by 0.00685 0.01335 -0.00009; energy -160379.348500
Ga1 0.00007 -0.00018 -0.00414
Ga2 -0.03505 -0.05661 0.00809
Ga3 0.00016 0.00141 0.00146
Ga4 -0.00013 0.00220 -0.00365
Ga5 0.00104 0.00268 0.00215
Ga6 -0.00043 -0.00033 -0.00215
Ga7 -0.00024 -0.00003 0.00046
Ga8 0.00026 0.00204 0.00326
Ce1 0.00048 -0.00134 0.00201
Ce2 0.00000 -0.00005 -0.00021
Ce3 -0.00028 0.00256 -0.00064
Ce4 0.01382 0.00400 -0.00451
Tm1 -0.00012 -0.00058 -0.00010
Tm2 0.00053 -0.00158 0.00031
Tm3 0.00046 0.00046 -0.00036
Tm4 -0.00039 0.02037 -0.00260
Tm5 0.00068 -0.00330 -0.00514
Tm6 0.00221 0.00703 0.00132
Tm7 0.00022 0.00013 0.00035
Tm8 -0.00007 -0.00181 -0.00092
Tm9 -0.00003 0.00271 0.00032
Tm10 0.00197 0.01005 0.00742
Tm11 -0.00003 -0.00046 0.00062
Tm12 0.01491 0.01063 -0.00332

Ga2 moved by -0.00685 -0.01335 0.00009; energy -160379.348516
Ga1 -0.00008 -0.00249 0.00036
Ga2 0.03471 0.05442 -0.00415
Ga3 -0.00014 0.00125 0.00235
Ga4 0.00006 0.00031 -0.00065
Ga5 -0.00100 -0.00274 -0.00220
Ga6 0.00048 -0.00044 -0.00075
Ga7 0.00028 0.00007 -0.00037
Ga8 -0.00031 -0.00130 -0.00034
Ce1 -0.00024 0.00057 -0.00137
Ce2 -0.00021 -0.00056 0.00084
Ce3 0.00030 -0.00191 0.00007
Ce4 -0.01424 -0.00329 0.00392
Tm1 0.00012 0.00036 -0.00023
Tm2 -0.00055 0.00113 0.00015
Tm3 -0.00043 0.00026 -0.00046
Tm4 0.00044 -0.02133 0.00301
Tm5 -0.00074 0.00413 0.00561
Tm6 -0.00241 -0.00684 -0.00184
Tm7 -0.00024 0.00046 -0.00189
Tm8 0.00013 -0.00217 -0.00010
Tm9 0.00003 0.00126 0.00073
Tm10 -0.00201 -0.01003 -0.00561
Tm11 0.00001 -0.00026 0.00022
Tm12 -0.01397 -0.01083 0.00271

Ga2 moved by 0.00000 -0.00083 0.01498; energy -160379.348548
Ga1 0.00000 -0.00322 0.00046
Ga2 0.00000 0.00860 -0.06255
Ga3 0.00001 0.00091 0.00166
Ga4 -0.00005 -0.00044 -0.00061
Ga5 0.00000 0.00126 0.00234
Ga6 0.00001 0.00069 -0.00159
Ga7 0.00002 -0.00013 0.00097
Ga8 -0.00002 0.00434 0.00446
Ce1 0.00015 -0.00139 -0.00006
Ce2 -0.00012 0.00040 0.00137
Ce3 -0.00001 -0.00061 -0.00254
Ce4 0.00000 -0.00444 0.01691
Tm1 0.00000 0.00039 -0.00073
Tm2 -0.00001 -0.00053 0.00030
Tm3 0.00003 0.00022 0.00005
Tm4 0.00000 0.00127 -0.00135
Tm5 -0.00002 -0.00100 0.02866
Tm6 0.00002 -0.00321 0.00333
Tm7 -0.00002 0.00001 0.00061
Tm8 0.00004 -0.00218 0.00038
Tm9 0.00000 0.00017 0.00237
Tm10 0.00001 0.00057 0.00321
Tm11 -0.00001 -0.00117 -0.00030
Tm12 0.00000 -0.00052 0.00267

Ga2 moved by 0.00000 0.00083 -0.01498; energy -160379.348460
Ga1 0.00000 0.00051 -0.00422
Ga2 0.00000 -0.01110 0.06777
Ga3 0.00001 0.00175 0.00217
Ga4 -0.00004 0.00301 -0.00371
Ga5 0.00000 -0.00130 -0.00245
Ga6 0.00001 -0.00145 -0.00132
Ga7 0.00002 0.00015 -0.00087
Ga8 -0.00001 -0.00358 -0.00151
Ce1 0.00011 0.00053 0.00067
Ce2 -0.00009 -0.00096 -0.00074
Ce3 -0.00001 0.00125 0.00214
Ce4 0.00000 0.00491 -0.01723
Tm1 0.00000 -0.00062 0.00041
Tm2 -0.00001 0.00012 0.00010
Tm3 0.00002 0.00049 -0.00085
Tm4 0.00000 -0.00098 0.00168
Tm5 -0.00002 0.00205 -0.02985
Tm6 0.00001 0.00354 -0.00374
Tm7 -0.00002 0.00060 -0.00217
Tm8 0.00003 -0.00182 -0.00141
Tm9 0.00000 0.00383 -0.00133
Tm10 0.00001 -0.00103 -0.00164
Tm11 0.00000 0.00044 0.00109
Tm12 0.00000 -0.00031 -0.00299

Ga5 moved by 0.00685 0.01335 -0.00009; energy -160379.348330
Ga1 -0.00037 0.00261 -0.00118
Ga2 0.00101 0.00144 0.00341
Ga3 0.00027 0.00216 0.00300
Ga4 -0.00030 0.00119 -0.00226
Ga5 -0.02988 -0.08764 0.01710
Ga6 -0.00018 -0.00029 -0.00350
Ga7 0.00032 0.00074 -0.00074
Ga8 0.00010 0.00078 0.00143
Ce1 0.00010 -0.00053 0.00067
Ce2 -0.00012 0.00077 -0.00297
Ce3 0.00907 0.00869 -0.00489
Ce4 0.00178 0.01496 0.00412
Tm1 0.00001 0.00013 -0.00017
Tm2 -0.00017 -0.00053 -0.00037
Tm3 0.00040 0.00462 -0.00121
Tm4 0.00002 -0.00025 -0.00121
Tm5 -0.00014 0.00043 -0.00007
Tm6 0.00056 0.00035 0.00067
Tm7 0.00012 0.00006 -0.00033
Tm8 0.00025 -0.00181 -0.00033
Tm9 0.00089 0.04398 -0.00931
Tm10 0.01602 0.00558 -0.00151
Tm11 -0.00011 0.00201 0.00045
Tm12 0.00034 0.00055 -0.00079

Ga5 moved by -0.00685 -0.01335 0.00009; energy -160379.348295
Ga1 0.00038 -0.00523 -0.00262
Ga2 -0.00103 -0.00398 0.00086
Ga3 -0.00024 0.00054 0.00081
Ga4 0.00021 0.00131 -0.00200
Ga5 0.02993 0.08657 -0.01671
Ga6 0.00019 -0.00053 0.00059
Ga7 -0.00026 -0.00068 0.00086
Ga8 -0.00013 -0.00001 0.00149
Ce1 0.00014 -0.00031 -0.00002
Ce2 -0.00005 -0.00135 0.00361
Ce3 -0.00969 -0.00859 0.00451
Ce4 -0.00172 -0.01473 -0.00500
Tm1 -0.00001 -0.00034 -0.00016
Tm2 0.00015 0.00010 0.00073
Tm3 -0.00018 -0.00374 0.00059
Tm4 -0.00004 0.00046 0.00158
Tm5 0.00011 0.00038 0.00046
Tm6 -0.00053 0.00006 -0.00106
Tm7 -0.00015 0.00049 -0.00122
Tm8 -0.00020 -0.00218 -0.00071
Tm9 -0.00106 -0.03812 0.00995
Tm10 -0.01561 -0.00606 0.00276
Tm11 0.00012 -0.00274 0.00035
Tm12 -0.00032 -0.00134 0.00036

Ga5 moved by 0.00000 -0.00083 0.01498; energy -160379.348546
Ga1 0.00000 -0.00135 -0.00254
Ga2 0.00000 0.00102 0.00458
Ga3 0.00001 0.00196 0.00265
Ga4 -0.00005 0.00175 -0.00120
Ga5 0.00000 0.02400 -0.05418
Ga6 0.00001 -0.00279 0.00025
Ga7 0.00002 -0.00094 -0.00087
Ga8 -0.00002 0.00053 0.00156
Ce1 0.00015 -0.00179 0.00118
Ce2 -0.00012 -0.00752 0.02051
Ce3 -0.00001 0.00029 0.00201
Ce4 0.00000 0.00208 0.00139
Tm1 0.00000 -0.00018 0.00043
Tm2 -0.00001 -0.00166 0.00006
Tm3 0.00003 0.00073 0.00390
Tm4 0.00000 -0.00017 0.00147
Tm5 -0.00002 0.00113 -0.00089
Tm6 0.00002 0.00023 0.00027
Tm7 -0.00002 0.00033 -0.00034
Tm8 0.00004 -0.00205 -0.00096
Tm9 0.00000 -0.00460 0.00242
Tm10 0.00001 -0.00728 0.01968
Tm11 -0.00001 -0.00138 0.00118
Tm12 0.00000 -0.00233 -0.00256

Ga5 moved by 0.00000 0.00083 -0.01498; energy -160379.348620
Ga1 0.00000 -0.00131 -0.00129
Ga2 0.00000 -0.00356 -0.00032
Ga3 0.00001 0.00070 0.00115
Ga4 -0.00005 0.00080 -0.00310
Ga5 0.00000 -0.02397 0.05376
Ga6 0.00001 0.00202 -0.00318
Ga7 0.00002 0.00095 0.00096
Ga8 -0.00002 0.00025 0.00134
Ce1 0.00015 0.00082 -0.00063
Ce2 -0.00012 0.00653 -0.01888
Ce3 -0.00001 0.00041 -0.00282
Ce4 0.00000 -0.00117 -0.00198
Tm1 0.00000 -0.00004 -0.00076
Tm2 -0.00001 0.00127 0.00034
Tm3 0.00003 0.00015 -0.00454
Tm4 0.00000 0.00038 -0.00111
Tm5 -0.00002 -0.00031 0.00129
Tm6 0.00002 0.00018 -0.00066
Tm7 -0.00002 0.00025 -0.00118
Tm8 0.00004 -0.00190 -0.00006
Tm9 0.00000 0.00848 -0.00127
Tm10 0.00001 0.00693 -0.01860
Tm11 -0.00001 0.00067 -0.00042
Tm12 0.00000 0.00145 0.00198

Ga6 moved by 0.00685 0.01335 -0.00009; energy -160379.348446
Ga1 0.00032 -0.00094 -0.00070
Ga2 -0.00045 -0.00122 0.00311
Ga3 -0.00007 0.00143 0.00233
Ga4 0.00022 0.00297 0.00146
Ga5 -0.00019 0.00009 -0.00219
Ga6 -0.03907 -0.06050 -0.00957
Ga7 0.00014 0.00041 0.00020
Ga8 0.00262 0.00478 -0.00065
Ce1 -0.00011 -0.00086 -0.00117
Ce2 0.00002 0.00031 -0.00041
Ce3 -0.00007 -0.00043 0.00095
Ce4 0.00089 -0.00109 -0.00308
Tm1 0.00004 0.00215 -0.00173
Tm2 0.01676 0.00543 0.00526
Tm3 0.00040 0.00065 -0.00046
Tm4 0.01806 0.01154 0.00501
Tm5 0.00006 0.00068 0.00226
Tm6 0.00050 0.01170 -0.00847
Tm7 0.00033 0.00027 -0.00093
Tm8 -0.00003 -0.00165 0.00019
Tm9 -0.00041 -0.00107 0.00311
Tm10 -0.00005 0.00259 0.00419
Tm11 0.00018 -0.00002 -0.00043
Tm12 -0.00009 0.02278 0.00174

Ga6 moved by -0.00685 -0.01335 0.00009; energy -160379.348480
Ga1 -0.00032 -0.00179 -0.00313
Ga2 0.00047 -0.00135 0.00119
Ga3 0.00008 0.00125 0.00152
Ga4 -0.00034 -0.00041 -0.00575
Ga5 0.00018 -0.00015 0.00211
Ga6 0.03873 0.06011 0.00700
Ga7 -0.00009 -0.00037 -0.00009
Ga8 -0.00260 -0.00397 0.00351
Ce1 0.00041 -0.00007 0.00172
Ce2 -0.00025 -0.00098 0.00108
Ce3 0.00005 0.00111 -0.00161
Ce4 -0.00090 0.00205 0.00251
Tm1 -0.00007 -0.00233 0.00132
Tm2 -0.01730 -0.00595 -0.00502
Tm3 -0.00035 0.00009 -0.00032
Tm4 -0.01702 -0.01080 -0.00440
Tm5 -0.00010 0.00013 -0.00189
Tm6 -0.00058 -0.01075 0.00780
Tm7 -0.00036 0.00028 -0.00060
Tm8 0.00010 -0.00231 -0.00119
Tm9 0.00038 0.00503 -0.00223
Tm10 -0.00004 -0.00326 -0.00259
Tm11 -0.00019 -0.00069 0.00121
Tm12 0.00013 -0.02486 -0.00213

Ga6 moved by 0.00000 -0.00083 0.01498; energy -160379.348367
Ga1 0.00000 0.00005 -0.00023
Ga2 0.00000 -0.00208 0.00190
Ga3 0.00001 0.00088 0.00309
Ga4 -0.00005 0.00319 0.00071
Ga5 0.00000 -0.00233 0.00168
Ga6 0.00001 -0.00657 -0.07991
Ga7 0.00002 -0.00004 0.00015
Ga8 -0.00002 -0.00217 0.00429
Ce1 0.00015 0.00046 -0.00096
Ce2 -0.00012 -0.00024 0.00071
Ce3 -0.00001 0.00139 -0.00018
Ce4 0.00000 -0.00058 0.00109
Tm1 0.00000 -0.00061 0.00677
Tm2 -0.00001 0.00578 0.01329
Tm3 0.00003 0.00026 0.00039
Tm4 0.00000 0.00288 0.00154
Tm5 -0.00002 0.00318 0.00279
Tm6 0.00002 -0.00106 0.00140
Tm7 -0.00002 -0.00043 -0.00025
Tm8 0.00004 -0.00215 -0.00232
Tm9 0.00000 0.00319 0.04097
Tm10 0.00001 0.00301 0.00320
Tm11 -0.00001 0.00009 0.00041
Tm12 0.00000 -0.00610 -0.00051

Ga6 moved by 0.00000 0.00083 -0.01498; energy -160379.348468
Ga1 0.00000 -0.00272 -0.00356
Ga2 0.00000 -0.00049 0.00238
Ga3 0.00001 0.00183 0.00072
Ga4 -0.00005 -0.00068 -0.00504
Ga5 0.00000 0.00226 -0.00177
Ga6 0.00001 0.00565 0.07589
Ga7 0.00002 0.00008 -0.00005
Ga8 -0.00002 0.00300 -0.00143
Ce1 0.00015 -0.00143 0.00158
Ce2 -0.00012 -0.00041 0.00000
Ce3 -0.00001 -0.00073 -0.00050
Ce4 0.00000 0.00152 -0.00164
Tm1 0.00000 0.00049 -0.00781
Tm2 -0.00001 -0.00645 -0.01310
Tm3 0.00003 0.00047 -0.00117
Tm4 0.00000 -0.00278 -0.00126
Tm5 -0.00002 -0.00239 -0.00242
Tm6 0.00002 0.00163 -0.00181
Tm7 -0.00002 0.00100 -0.00130
Tm8 0.00004 -0.00180 0.00132
Tm9 0.00000 0.00099 -0.03801
Tm10 0.00001 -0.00363 -0.00151
Tm11 -0.00001 -0.00084 0.00035
Tm12 0.00000 0.00544 0.00015

Ce1 moved by 0.00685 0.01335 -0.00009; energy -160379.348476
Ga1 0.00025 -0.00144 -0.00118
Ga2 0.00037 -0.00222 0.00128
Ga3 0.00248 0.00517 0.00266
Ga4 0.01377 0.00476 -0.00600
Ga5 -0.00002 -0.00017 -0.00119
Ga6 -0.00024 -0.00072 -0.00062
Ga7 0.00180 0.01460 0.00218
Ga8 0.00087 -0.00121 0.00038
Ce1 -0.03413 -0.06015 0.00115
Ce2 0.00944 -0.00685 0.00312
Ce3 0.00047 -0.00001 0.00144
Ce4 -0.00073 0.00187 -0.00069
Tm1 0.00577 0.00870 0.01151
Tm2 -0.00018 0.00308 0.00219
Tm3 0.00042 0.00234 -0.00521
Tm4 0.00049 -0.00090 0.00057
Tm5 -0.00034 0.00878 -0.00831
Tm6 0.00027 0.00025 -0.00015
Tm7 -0.00195 0.00298 -0.00165
Tm8 -0.00004 0.01515 -0.00254
Tm9 0.00011 0.00203 0.00018
Tm10 0.00016 0.00004 0.00125
Tm11 -0.00009 0.00402 -0.00031
Tm12 0.00105 -0.00011 -0.00007

Ce1 moved by -0.00685 -0.01335 0.00009; energy -160379.348484
Ga1 -0.00025 -0.00121 -0.00262
Ga2 -0.00034 -0.00023 0.00296
Ga3 -0.00228 -0.00232 0.00103
Ga4 -0.01415 -0.00233 0.00198
Ga5 0.00002 0.00012 0.00114
Ga6 0.00024 -0.00003 -0.00223
Ga7 -0.00175 -0.01513 -0.00234
Ga8 -0.00085 0.00191 0.00247
Ce1 0.03451 0.05943 -0.00058
Ce2 -0.00977 0.00659 -0.00258
Ce3 -0.00044 0.00051 -0.00210
Ce4 0.00063 -0.00128 -0.00015
Tm1 -0.00557 -0.00874 -0.01166
Tm2 0.00014 -0.00340 -0.00169
Tm3 -0.00045 -0.00165 0.00442
Tm4 -0.00046 0.00110 -0.00024
Tm5 0.00033 -0.00792 0.00881
Tm6 -0.00030 0.00020 -0.00016
Tm7 0.00192 -0.00256 0.00007
Tm8 0.00002 -0.01890 0.00145
Tm9 -0.00010 0.00198 0.00086
Tm10 -0.00014 -0.00063 0.00032
Tm11 0.00009 -0.00483 0.00115
Tm12 -0.00104 -0.00067 -0.00030

Ce1 moved by 0.00000 -0.00083 0.01498; energy -160379.348382
Ga1 0.00000 -0.00175 -0.00211
Ga2 0.00000 0.00071 0.00197
Ga3 0.00001 0.00402 0.00638
Ga4 -0.00003 -0.00385 0.01520
Ga5 0.00000 0.00035 0.00098
Ga6 0.00001 -0.00193 -0.00284
Ga7 0.00002 0.00430 0.00186
Ga8 -0.00001 -0.00269 0.00269
Ce1 0.00010 0.00381 -0.08362
Ce2 -0.00008 0.00740 0.01247
Ce3 -0.00001 -0.00013 -0.00053
Ce4 0.00000 -0.00004 0.00202
Tm1 0.00000 0.00592 0.00527
Tm2 -0.00001 0.00295 0.01863
Tm3 0.00002 -0.00364 0.01602
Tm4 0.00000 0.00032 0.00016
Tm5 -0.00001 -0.01265 0.00631
Tm6 0.00001 -0.00105 0.00118
Tm7 -0.00001 0.00357 -0.00366
Tm8 0.00002 -0.00549 -0.00273
Tm9 0.00000 0.00232 -0.00054
Tm10 0.00001 -0.00084 0.00167
Tm11 0.00000 -0.00006 0.00387
Tm12 0.00000 -0.00154 -0.00065

Ce1 moved by 0.00000 0.00083 -0.01498; energy -160379.348358
Ga1 0.00000 -0.00090 -0.00168
Ga2 0.00000 -0.00319 0.00231
Ga3 0.00001 -0.00142 -0.00270
Ga4 -0.00004 0.00588 -0.01896
Ga5 0.00000 -0.00041 -0.00103
Ga6 0.00001 0.00125 0.00001
Ga7 0.00002 -0.00417 -0.00179
Ga8 -0.00001 0.00337 0.00019
Ce1 0.00010 -0.00411 0.08405
Ce2 -0.00009 -0.00806 -0.01171
Ce3 -0.00001 0.00064 -0.00018
Ce4 0.00000 0.00069 -0.00282
Tm1 0.00000 -0.00604 -0.00570
Tm2 -0.00001 -0.00330 -0.01781
Tm3 0.00002 0.00455 -0.01737
Tm4 0.00000 -0.00012 0.00015
Tm5 -0.00002 0.01321 -0.00580
Tm6 0.00001 0.00153 -0.00155
Tm7 -0.00002 -0.00298 0.00217
Tm8 0.00003 0.00151 0.00160
Tm9 0.00000 0.00167 0.00161
Tm10 0.00001 0.00026 -0.00012
Tm11 0.00000 -0.00062 -0.00299
Tm12 0.00000 0.00075 0.00013

Ce2 moved by 0.00685 0.01335 -0.00009; energy -160379.348585
Ga1 -0.00050 -0.00075 -0.00119
Ga2 0.00011 -0.00098 0.00273
Ga3 -0.00086 0.01978 0.00603
Ga4 -0.00024 0.00351 -0.00286
Ga5 -0.00006 0.00096 -0.00629
Ga6 0.00013 0.00023 -0.00134
Ga7 0.00900 0.00854 0.00047
Ga8 -0.00004 -0.00039 0.00235
Ce1 0.00986 -0.00720 0.00670
Ce2 -0.02899 -0.04869 -0.00199
Ce3 0.00619 0.00024 0.00725
Ce4 0.00043 0.00002 -0.00083
Tm1 -0.00061 -0.00059 0.00047
Tm2 0.00036 0.00009 0.00126
Tm3 0.00467 0.00499 -0.00713
Tm4 -0.00045 -0.00003 -0.00131
Tm5 -0.00034 -0.00081 0.00140
Tm6 0.00003 -0.00046 0.00003
Tm7 -0.00085 0.00777 -0.01080
Tm8 0.00129 0.00116 -0.00092
Tm9 0.00019 -0.00037 0.00145
Tm10 0.00050 -0.00133 -0.00023
Tm11 -0.00008 0.01267 0.00417
Tm12 0.00024 0.00162 0.00061

Ce2 moved by -0.00685 -0.01335 0.00009; energy -160379.348560
Ga1 0.00051 -0.00196 -0.00254
Ga2 -0.00010 -0.00152 0.00151
Ga3 0.00076 -0.01641 -0.00202
Ga4 0.00024 -0.00103 -0.00138
Ga5 0.00004 -0.00110 0.00637
Ga6 -0.00012 -0.00105 -0.00159
Ga7 -0.00960 -0.00882 -0.00035
Ga8 0.00005 0.00116 0.00055
Ce1 -0.00944 0.00611 -0.00616
Ce2 0.02892 0.04795 0.00228
Ce3 -0.00614 0.00076 -0.00781
Ce4 -0.00050 0.00054 -0.00011
Tm1 0.00061 0.00043 -0.00078
Tm2 -0.00037 -0.00052 -0.00084
Tm3 -0.00442 -0.00404 0.00605
Tm4 0.00046 0.00027 0.00166
Tm5 0.00035 0.00166 -0.00099
Tm6 -0.00001 0.00090 -0.00025
Tm7 0.00093 -0.00722 0.00938
Tm8 -0.00130 -0.00511 -0.00014
Tm9 -0.00018 0.00435 -0.00035
Tm10 -0.00052 0.00073 0.00179
Tm11 0.00008 -0.01371 -0.00330
Tm12 -0.00024 -0.00237 -0.00099

Ce2 moved by 0.00000 -0.00083 0.01498; energy -160379.348623
Ga1 0.00000 0.00014 -0.00144
Ga2 0.00000 -0.00184 0.00313
Ga3 0.00001 0.00685 -0.00101
Ga4 -0.00005 0.00067 -0.00435
Ga5 0.00000 -0.00354 0.01942
Ga6 0.00001 -0.00126 -0.00113
Ga7 0.00002 -0.00584 0.00206
Ga8 -0.00002 0.00189 0.00165
Ce1 0.00014 0.00331 0.01220
Ce2 -0.00012 0.00004 -0.04445
Ce3 -0.00001 0.00875 0.00854
Ce4 0.00000 0.00233 -0.00057
Tm1 0.00000 0.00089 -0.00086
Tm2 -0.00001 0.00033 0.00000
Tm3 0.00002 -0.00514 0.00172
Tm4 0.00000 0.00079 -0.00021
Tm5 -0.00002 0.00076 -0.00255
Tm6 0.00002 -0.00006 0.00019
Tm7 -0.00002 -0.00933 0.00840
Tm8 0.00004 0.00007 -0.00101
Tm9 0.00000 0.00283 -0.00026
Tm10 0.00001 -0.00084 0.00135
Tm11 -0.00001 -0.00109 0.00113
Tm12 0.00000 -0.00070 -0.00193

Ce2 moved by 0.00000 0.00083 -0.01498; energy -160379.348695
Ga1 0.00000 -0.00272 -0.00235
Ga2 0.00000 -0.00066 0.00120
Ga3 0.00001 -0.00439 0.00470
Ga4 -0.00004 0.00180 0.00026
Ga5 0.00000 0.00368 -0.02036
Ga6 0.00001 0.00050 -0.00173
Ga7 0.00002 0.00578 -0.00214
Ga8 -0.00001 -0.00108 0.00128
Ce1 0.00011 -0.00409 -0.01155
Ce2 -0.00009 -0.00065 0.04535
Ce3 -0.00001 -0.00821 -0.00880
Ce4 0.00000 -0.00159 -0.00043
Tm1 0.00000 -0.00102 0.00054
Tm2 -0.00001 -0.00074 0.00047
Tm3 0.00002 0.00597 -0.00233
Tm4 0.00000 -0.00058 0.00052
Tm5 -0.00002 0.00012 0.00293
Tm6 0.00001 0.00047 -0.00050
Tm7 -0.00002 0.00985 -0.00991
Tm8 0.00003 -0.00405 -0.00003
Tm9 0.00000 0.00116 0.00137
Tm10 0.00001 0.00024 0.00021
Tm11 0.00000 0.00030 -0.00018
Tm12 0.00000 -0.00008 0.00149

Tm1 moved by 0.00685 0.01335 -0.00009; energy -160379.348343
Ga1 0.00003 -0.00146 -0.00236
Ga2 -0.00012 -0.00173 0.00258
Ga3 0.00054 0.00095 0.00054
Ga4 -0.00041 0.02154 0.00007
Ga5 0.00001 0.00021 -0.00011
Ga6 0.00004 0.00187 -0.00187
Ga7 0.00006 -0.00031 -0.00022
Ga8 0.01805 0.01180 0.00472
Ce1 0.00568 0.00814 0.00593
Ce2 -0.00075 -0.00086 0.00112
Ce3 -0.00046 0.00022 0.00028
Ce4 0.00048 -0.00052 -0.00013
Tm1 -0.04603 -0.07477 0.00276
Tm2 0.01394 0.00250 -0.01466
Tm3 0.00089 -0.00023 0.00068
Tm4 -0.00007 -0.00014 -0.00216
Tm5 0.00190 0.00618 0.00025
Tm6 -0.00100 0.01287 0.01327
Tm7 0.00061 0.01090 -0.00524
Tm8 0.00649 0.00221 -0.00872
Tm9 0.00031 0.00307 0.00238
Tm10 0.00017 -0.00050 0.00063
Tm11 -0.00005 -0.00055 0.00113
Tm12 -0.00030 -0.00139 -0.00087

Tm1 moved by -0.00685 -0.01335 0.00009; energy -160379.348338
Ga1 -0.00003 -0.00126 -0.00148
Ga2 0.00011 -0.00080 0.00171
Ga3 -0.00051 0.00167 0.00340
Ga4 0.00042 -0.02023 -0.00425
Ga5 -0.00001 -0.00026 0.00000
Ga6 -0.00007 -0.00263 -0.00105
Ga7 0.00000 0.00037 0.00032
Ga8 -0.01703 -0.01052 -0.00155
Ce1 -0.00564 -0.00921 -0.00560
Ce2 0.00049 0.00018 -0.00054
Ce3 0.00043 0.00044 -0.00091
Ce4 -0.00048 0.00149 -0.00041
Tm1 0.04536 0.07488 -0.00347
Tm2 -0.01439 -0.00273 0.01519
Tm3 -0.00082 0.00098 -0.00146
Tm4 0.00005 0.00037 0.00250
Tm5 -0.00192 -0.00544 0.00012
Tm6 0.00102 -0.01224 -0.01337
Tm7 -0.00065 -0.01002 0.00355
Tm8 -0.00623 -0.00623 0.00762
Tm9 -0.00031 0.00088 -0.00137
Tm10 -0.00016 -0.00006 0.00087
Tm11 0.00004 -0.00019 -0.00030
Tm12 0.00032 0.00057 0.00049

Tm1 moved by 0.00000 -0.00083 0.01498; energy -160379.348549
Ga1 0.00000 -0.00170 -0.00260
Ga2 0.00000 -0.00118 0.00155
Ga3 0.00001 0.00095 0.01680
Ga4 -0.00005 -0.00315 -0.00400
Ga5 0.00000 -0.00004 0.00055
Ga6 0.00001 -0.00225 0.00608
Ga7 0.00002 -0.00149 0.00127
Ga8 -0.00002 0.00495 0.00291
Ce1 0.00015 0.01202 0.00627
Ce2 -0.00012 0.00032 -0.00037
Ce3 -0.00001 -0.00132 -0.00085
Ce4 0.00000 0.00104 -0.00022
Tm1 0.00000 0.00753 -0.05824
Tm2 -0.00001 -0.01179 0.01780
Tm3 0.00003 0.00043 0.00179
Tm4 0.00000 -0.00251 -0.00027
Tm5 -0.00002 -0.00026 -0.00258
Tm6 0.00002 0.01140 0.00798
Tm7 -0.00002 -0.00425 0.00045
Tm8 0.00004 -0.01309 0.00656
Tm9 0.00000 0.00281 -0.00235
Tm10 0.00001 0.00046 0.00144
Tm11 -0.00001 -0.00063 0.00089
Tm12 0.00000 0.00176 -0.00086

Tm1 moved by 0.00000 0.00083 -0.01498; energy -160379.348570
Ga1 0.00000 -0.00099 -0.00121
Ga2 0.00000 -0.00135 0.00273
Ga3 0.00001 0.00170 -0.01419
Ga4 -0.00005 0.00576 -0.00036
Ga5 0.00000 0.00000 -0.00064
Ga6 0.00001 0.00135 -0.00837
Ga7 0.00002 0.00157 -0.00118
Ga8 -0.00002 -0.00424 -0.00010
Ce1 0.00015 -0.01306 -0.00544
Ce2 -0.00012 -0.00106 0.00105
Ce3 -0.00001 0.00199 0.00017
Ce4 0.00000 -0.00007 -0.00031
Tm1 0.00000 -0.00792 0.05806
Tm2 -0.00001 0.01133 -0.01743
Tm3 0.00003 0.00030 -0.00269
Tm4 0.00000 0.00271 0.00059
Tm5 -0.00002 0.00114 0.00293
Tm6 0.00002 -0.01084 -0.00824
Tm7 -0.00002 0.00486 -0.00196
Tm8 0.00004 0.00945 -0.00752
Tm9 0.00000 0.00113 0.00353
Tm10 0.00001 -0.00102 0.00016
Tm11 -0.00001 -0.00015 -0.00011
Tm12 0.00000 -0.00260 0.00051

Tm2 moved by 0.00685 0.01335 -0.00009; energy -160379.348394
Ga1 0.00023 -0.00155 -0.00088
Ga2 0.00053 -0.00258 0.00175
Ga3 0.00070 0.00080 0.00171
Ga4 0.00215 0.00807 -0.00480
Ga5 -0.00016 -0.00033 -0.00135
Ga6 0.01736 0.00536 0.00434
Ga7 0.00057 0.00016 0.00006
Ga8 0.00052 0.01193 0.00075
Ce1 0.00002 0.00292 0.00324
Ce2 0.00024 -0.00007 0.00082
Ce3 0.00003 -0.00036 -0.00061
Ce4 0.00025 0.00050 -0.00142
Tm1 0.01438 0.00250 -0.01047
Tm2 -0.04274 -0.06817 0.00664
Tm3 -0.00015 0.00116 -0.00089
Tm4 -0.00102 0.01274 0.01082
Tm5 0.00050 0.01422 0.00324
Tm6 -0.00080 -0.00187 0.00018
Tm7 -0.00017 0.00328 0.00061
Tm8 0.00007 -0.00363 -0.00007
Tm9 0.00099 0.00299 -0.00006
Tm10 0.00013 0.00192 -0.00377
Tm11 -0.00035 -0.00016 0.00037
Tm12 0.00671 0.01018 -0.01020

Tm2 moved by -0.00685 -0.01335 0.00009; energy -160379.348402
Ga1 -0.00023 -0.00113 -0.00295
Ga2 -0.00054 0.00014 0.00247
Ga3 -0.00068 0.00188 0.00212
Ga4 -0.00246 -0.00575 0.00049
Ga5 0.00016 0.00031 0.00129
Ga6 -0.01670 -0.00603 -0.00702
Ga7 -0.00054 -0.00011 0.00001
Ga8 -0.00057 -0.01062 0.00193
Ce1 0.00026 -0.00372 -0.00251
Ce2 -0.00047 -0.00059 -0.00019
Ce3 -0.00003 0.00101 -0.00003
Ce4 -0.00028 0.00037 0.00084
Tm1 -0.01395 -0.00279 0.01007
Tm2 0.04214 0.06761 -0.00645
Tm3 0.00020 -0.00046 0.00006
Tm4 0.00100 -0.01233 -0.01028
Tm5 -0.00054 -0.01384 -0.00302
Tm6 0.00084 0.00241 -0.00062
Tm7 0.00013 -0.00271 -0.00218
Tm8 -0.00002 -0.00031 -0.00096
Tm9 -0.00100 0.00094 0.00110
Tm10 -0.00007 -0.00245 0.00536
Tm11 0.00034 -0.00056 0.00043
Tm12 -0.00702 -0.01126 0.01004

Tm2 moved by 0.00000 -0.00083 0.01498; energy -160379.348327
Ga1 0.00000 -0.00121 -0.00067
Ga2 0.00000 -0.00103 0.00226
Ga3 0.00001 -0.00013 0.00288
Ga4 -0.00004 0.00253 0.00167
Ga5 0.00000 -0.00062 -0.00012
Ga6 0.00001 0.00527 0.01183
Ga7 0.00002 0.00097 0.00058
Ga8 -0.00001 -0.00937 0.00260
Ce1 0.00011 0.00187 0.01846
Ce2 -0.00010 0.00080 0.00010
Ce3 -0.00001 0.00051 0.00008
Ce4 0.00000 0.00037 0.00107
Tm1 0.00000 -0.01684 0.01725
Tm2 -0.00001 0.01061 -0.08723
Tm3 0.00002 0.00057 -0.00189
Tm4 0.00000 0.01447 0.00850
Tm5 -0.00002 0.00514 0.00036
Tm6 0.00001 0.00082 0.00221
Tm7 -0.00002 -0.00160 -0.00014
Tm8 0.00003 0.00069 -0.00380
Tm9 0.00000 0.00212 -0.00013
Tm10 0.00001 -0.00566 0.02053
Tm11 0.00000 0.00028 -0.00023
Tm12 0.00000 -0.01055 0.00383

Tm2 moved by 0.00000 0.00083 -0.01498; energy -160379.348359
Ga1 0.00000 -0.00145 -0.00312
Ga2 0.00000 -0.00138 0.00203
Ga3 0.00001 0.00278 0.00089
Ga4 -0.00003 -0.00027 -0.00587
Ga5 0.00000 0.00056 0.00007
Ga6 0.00001 -0.00571 -0.01452
Ga7 0.00002 -0.00094 -0.00046
Ga8 -0.00001 0.01025 0.00032
Ce1 0.00009 -0.00248 -0.01785
Ce2 -0.00008 -0.00147 0.00050
Ce3 -0.00001 0.00011 -0.00065
Ce4 0.00000 0.00029 -0.00185
Tm1 0.00000 0.01674 -0.01744
Tm2 -0.00001 -0.01132 0.08657
Tm3 0.00002 0.00008 0.00103
Tm4 0.00000 -0.01399 -0.00808
Tm5 -0.00001 -0.00432 0.00005
Tm6 0.00001 -0.00039 -0.00264
Tm7 -0.00001 0.00223 -0.00144
Tm8 0.00002 -0.00473 0.00278
Tm9 0.00000 0.00181 0.00100
Tm10 0.00001 0.00489 -0.01806
Tm11 0.00000 -0.00095 0.00110
Tm12 0.00000 0.00964 -0.00434

Tm3 moved by 0.00685 0.01335 -0.00009; energy -160379.348472
Ga1 0.00170 0.01836 -0.01017
Ga2 0.00044 -0.00115 0.00200
Ga3 0.00876 0.00884 0.00481
Ga4 -0.00005 0.00116 -0.00286
Ga5 0.00022 0.00410 0.00038
Ga6 0.00038 -0.00013 -0.00154
Ga7 -0.00009 0.00240 -0.00073
Ga8 0.00017 0.00073 0.00188
Ce1 0.00053 0.00149 -0.00328
Ce2 0.00443 0.00417 -0.00430
Ce3 -0.00013 0.01331 -0.00022
Ce4 -0.00008 0.00487 0.00012
Tm1 0.00085 -0.00074 -0.00017
Tm2 -0.00018 0.00060 0.00048
Tm3 -0.02401 -0.06460 0.00284
Tm4 -0.00005 -0.00007 -0.00005
Tm5 -0.00004 0.00061 0.00036
Tm6 -0.00033 0.00042 0.00039
Tm7 0.00002 -0.00014 -0.00010
Tm8 -0.00002 0.00573 0.01000
Tm9 0.00657 -0.00131 -0.00680
Tm10 0.00021 0.00123 0.00523
Tm11 0.00022 0.00026 0.00227
Tm12 0.00046 -0.00016 -0.00053

Tm3 moved by -0.00685 -0.01335 0.00009; energy -160379.348492
Ga1 -0.00173 -0.02004 0.00577
Ga2 -0.00045 -0.00134 0.00225
Ga3 -0.00849 -0.00607 -0.00078
Ga4 -0.00001 0.00137 -0.00143
Ga5 -0.00036 -0.00428 -0.00055
Ga6 -0.00037 -0.00068 -0.00137
Ga7 0.00014 -0.00233 0.00084
Ga8 -0.00020 0.00005 0.00102
Ce1 -0.00029 -0.00244 0.00405
Ce2 -0.00474 -0.00493 0.00511
Ce3 0.00009 -0.01302 -0.00042
Ce4 0.00009 -0.00399 -0.00083
Tm1 -0.00086 0.00050 -0.00018
Tm2 0.00017 -0.00102 -0.00009
Tm3 0.02376 0.06477 -0.00359
Tm4 0.00004 0.00029 0.00040
Tm5 -0.00002 0.00022 0.00003
Tm6 0.00036 0.00001 -0.00074
Tm7 -0.00003 0.00071 -0.00147
Tm8 0.00008 -0.00970 -0.01086
Tm9 -0.00635 0.00526 0.00774
Tm10 -0.00022 -0.00176 -0.00359
Tm11 -0.00016 -0.00089 -0.00141
Tm12 -0.00046 -0.00069 0.00010

Tm3 moved by 0.00000 -0.00083 0.01498; energy -160379.348277
Ga1 0.00000 -0.01269 0.00488
Ga2 0.00000 -0.00119 0.00258
Ga3 0.00001 0.00614 0.01493
Ga4 -0.00004 0.00146 -0.00277
Ga5 0.00000 -0.00130 0.00400
Ga6 0.00001 -0.00047 -0.00068
Ga7 0.00002 -0.00007 0.00089
Ga8 -0.00001 -0.00054 0.00140
Ce1 0.00012 -0.00575 0.01728
Ce2 -0.00010 -0.00802 0.00214
Ce3 -0.00001 0.00367 0.00056
Ce4 0.00000 -0.00066 0.00303
Tm1 0.00000 0.00115 0.00210
Tm2 -0.00001 -0.00081 -0.00137
Tm3 0.00002 0.00699 -0.10013
Tm4 0.00000 0.00088 0.00075
Tm5 -0.00002 0.00093 0.00060
Tm6 0.00001 0.00017 -0.00088
Tm7 -0.00002 -0.00028 0.00011
Tm8 0.00003 0.01184 0.01148
Tm9 0.00000 -0.00706 0.01517
Tm10 0.00001 0.00428 0.02426
Tm11 0.00000 0.00166 0.00043
Tm12 0.00000 -0.00033 -0.00078

Tm3 moved by 0.00000 0.00083 -0.01498; energy -160379.348215
Ga1 0.00000 0.01045 -0.00878
Ga2 0.00000 -0.00130 0.00168
Ga3 0.00001 -0.00329 -0.01074
Ga4 -0.00004 0.00100 -0.00150
Ga5 0.00000 0.00115 -0.00426
Ga6 0.00001 -0.00029 -0.00225
Ga7 0.00002 0.00012 -0.00080
Ga8 -0.00001 0.00133 0.00150
Ce1 0.00011 0.00488 -0.01603
Ce2 -0.00009 0.00733 -0.00166
Ce3 -0.00001 -0.00306 -0.00116
Ce4 0.00000 0.00148 -0.00367
Tm1 0.00000 -0.00134 -0.00249
Tm2 -0.00001 0.00037 0.00167
Tm3 0.00002 -0.00681 0.09961
Tm4 0.00000 -0.00076 -0.00035
Tm5 -0.00002 -0.00017 -0.00024
Tm6 0.00001 0.00026 0.00051
Tm7 -0.00002 0.00085 -0.00164
Tm8 0.00003 -0.01547 -0.01229
Tm9 0.00000 0.01124 -0.01441
Tm10 0.00001 -0.00508 -0.02347
Tm11 0.00000 -0.00241 0.00036
Tm12 0.00000 -0.00048 0.00041

Tm5 moved by 0.00685 0.01335 -0.00009; energy -160379.348341
Ga1 -0.00006 -0.00165 -0.00122
Ga2 0.00070 -0.00496 0.00033
Ga3 0.00011 0.00131 0.00175
Ga4 0.01486 0.01229 -0.00174
Ga5 -0.00014 0.00002 0.00061
Ga6 0.00009 -0.00010 0.00102
Ga7 0.00034 0.00098 -0.00159
Ga8 -0.00010 0.02352 -0.00237
Ce1 -0.00015 0.00801 -0.01088
Ce2 -0.00048 -0.00161 0.00059
Ce3 0.00020 0.00231 -0.00051
Ce4 0.00107 0.00072 -0.00133
Tm1 0.00193 0.00569 -0.00046
Tm2 0.00050 0.01402 0.00523
Tm3 0.00002 0.00057 0.00009
Tm4 -0.00031 -0.00086 0.00207
Tm5 -0.04402 -0.07213 0.00062
Tm6 0.00666 0.01081 -0.00849
Tm7 0.01431 -0.00100 0.00955
Tm8 -0.00089 -0.00258 0.00208
Tm9 -0.00023 0.00051 -0.00007
Tm10 -0.00004 -0.00066 -0.00315
Tm11 0.00045 -0.00010 0.00050
Tm12 0.00519 0.00491 0.00740

Tm5 moved by -0.00685 -0.01335 0.00009; energy -160379.348379
Ga1 0.00007 -0.00106 -0.00258
Ga2 -0.00071 0.00243 0.00381
Ga3 -0.00010 0.00137 0.00209
Ga4 -0.01400 -0.00922 -0.00271
Ga5 0.00012 -0.00004 -0.00068
Ga6 -0.00007 -0.00066 -0.00394
Ga7 -0.00032 -0.00089 0.00164
Ga8 0.00011 -0.02405 0.00528
Ce1 0.00039 -0.00872 0.01131
Ce2 0.00026 0.00093 0.00010
Ce3 -0.00024 -0.00169 -0.00017
Ce4 -0.00103 0.00014 0.00064
Tm1 -0.00190 -0.00593 0.00011
Tm2 -0.00053 -0.01407 -0.00473
Tm3 0.00003 0.00018 -0.00092
Tm4 0.00031 0.00106 -0.00173
Tm5 0.04369 0.07353 -0.00007
Tm6 -0.00706 -0.01065 0.00837
Tm7 -0.01475 0.00165 -0.01105
Tm8 0.00098 -0.00141 -0.00316
Tm9 0.00021 0.00346 0.00109
Tm10 0.00006 0.00008 0.00466
Tm11 -0.00046 -0.00063 0.00033
Tm12 -0.00505 -0.00578 -0.00770

Tm5 moved by 0.00000 -0.00083 0.01498; energy -160379.348589
Ga1 0.00000 -0.00106 -0.00042
Ga2 0.00000 -0.00699 0.03202
Ga3 0.00001 0.00171 0.00279
Ga4 -0.00004 -0.00277 0.00056
Ga5 0.00000 -0.00032 -0.00121
Ga6 0.00001 0.00195 0.00112
Ga7 0.00002 -0.00069 -0.00226
Ga8 -0.00001 0.00122 0.00152
Ce1 0.00012 -0.01043 0.00649
Ce2 -0.00010 0.00103 -0.00233
Ce3 -0.00001 0.00105 -0.00195
Ce4 0.00000 0.00051 -0.00068
Tm1 0.00000 -0.00040 -0.00291
Tm2 -0.00001 0.00237 0.00022
Tm3 0.00002 0.00053 -0.00001
Tm4 0.00000 -0.00063 -0.00067
Tm5 -0.00002 0.00497 -0.05549
Tm6 0.00001 -0.01183 0.00369
Tm7 -0.00002 0.01148 0.01786
Tm8 0.00003 -0.00151 -0.00089
Tm9 0.00000 0.00152 -0.00024
Tm10 0.00001 0.00114 -0.00202
Tm11 0.00000 -0.00075 -0.00025
Tm12 0.00000 0.00790 0.00508

Tm5 moved by 0.00000 0.00083 -0.01498; energy -160379.348579
Ga1 0.00000 -0.00164 -0.00338
Ga2 0.00000 0.00420 -0.02604
Ga3 0.00001 0.00093 0.00104
Ga4 -0.00005 0.00528 -0.00466
Ga5 0.00000 0.00029 0.00108
Ga6 0.00001 -0.00272 -0.00404
Ga7 0.00002 0.00074 0.00215
Ga8 -0.00002 -0.00018 0.00147
Ce1 0.00015 0.00976 -0.00594
Ce2 -0.00012 -0.00176 0.00305
Ce3 -0.00001 -0.00052 0.00133
Ce4 0.00000 0.00042 0.00002
Tm1 0.00000 0.00020 0.00256
Tm2 -0.00001 -0.00293 0.00014
Tm3 0.00003 0.00018 -0.00081
Tm4 0.00000 0.00080 0.00103
Tm5 -0.00002 -0.00405 0.05463
Tm6 0.00002 0.01216 -0.00431
Tm7 -0.00002 -0.01101 -0.01932
Tm8 0.00004 -0.00248 -0.00019
Tm9 0.00000 0.00249 0.00127
Tm10 0.00001 -0.00169 0.00356
Tm11 -0.00001 0.00001 0.00099
Tm12 0.00000 -0.00846 -0.00562

Tm7 moved by 0.00685 0.01335 -0.00009; energy -160379.348497
Ga1 0.00013 -0.00126 -0.00154
Ga2 0.00022 -0.00143 0.00183
Ga3 0.00113 -0.00002 0.00132
Ga4 0.00195 0.01158 -0.00072
Ga5 0.00013 -0.00024 -0.00002
Ga6 0.00034 -0.00040 -0.00208
Ga7 0.01611 0.00585 -0.00621
Ga8 -0.00002 0.00325 0.00455
Ce1 -0.00177 0.00247 0.00341
Ce2 -0.00104 0.00721 -0.00794
Ce3 0.00050 -0.00071 -0.00085
Ce4 0.00014 0.00071 -0.00080
Tm1 0.00061 0.01023 -0.00359
Tm2 -0.00015 0.00274 -0.00134
Tm3 0.00005 -0.00007 -0.00093
Tm4 0.00016 -0.00012 0.00081
Tm5 0.01470 -0.00094 0.01010
Tm6 0.00013 0.00241 -0.00489
Tm7 -0.04307 -0.05565 -0.00766
Tm8 0.00969 0.01240 0.00975
Tm9 0.00003 0.00236 0.00051
Tm10 -0.00014 -0.00079 0.00073
Tm11 0.00022 0.00116 0.00452
Tm12 -0.00005 -0.00073 0.00105

Tm7 moved by -0.00685 -0.01335 0.00009; energy -160379.348461
Ga1 -0.00012 -0.00144 -0.00228
Ga2 -0.00023 -0.00110 0.00240
Ga3 -0.00112 0.00267 0.00255
Ga4 -0.00204 -0.00842 -0.00322
Ga5 -0.00013 0.00020 -0.00006
Ga6 -0.00034 -0.00038 -0.00080
Ga7 -0.01552 -0.00574 0.00605
Ga8 -0.00002 -0.00261 -0.00166
Ce1 0.00204 -0.00317 -0.00280
Ce2 0.00074 -0.00779 0.00845
Ce3 -0.00052 0.00132 0.00022
Ce4 -0.00016 0.00012 0.00020
Tm1 -0.00065 -0.01072 0.00337
Tm2 0.00014 -0.00320 0.00177
Tm3 0.00000 0.00080 0.00012
Tm4 -0.00017 0.00031 -0.00047
Tm5 -0.01436 0.00172 -0.00956
Tm6 -0.00007 -0.00196 0.00450
Tm7 0.04260 0.05599 0.00606
Tm8 -0.01003 -0.01659 -0.01100
Tm9 -0.00004 0.00161 0.00054
Tm10 0.00016 0.00027 0.00083
Tm11 -0.00021 -0.00182 -0.00372
Tm12 0.00005 -0.00007 -0.00147

Tm7 moved by 0.00000 -0.00083 0.01498; energy -160379.348293
Ga1 0.00000 -0.00169 -0.00136
Ga2 0.00000 0.00003 0.00362
Ga3 0.00001 -0.00303 0.00133
Ga4 -0.00005 0.00801 0.00063
Ga5 0.00000 0.00049 0.00040
Ga6 0.00001 -0.00057 -0.00091
Ga7 0.00002 -0.00246 0.01925
Ga8 -0.00002 0.00400 0.00388
Ce1 0.00015 -0.00157 -0.00283
Ce2 -0.00012 -0.01191 0.00936
Ce3 -0.00001 -0.00080 0.00025
Ce4 0.00000 0.00093 0.00065
Tm1 0.00000 -0.00570 0.00100
Tm2 -0.00001 0.00118 0.00103
Tm3 0.00003 0.00113 0.00051
Tm4 0.00000 -0.00001 0.00076
Tm5 -0.00002 0.01227 0.01874
Tm6 0.00002 -0.00504 0.01943
Tm7 -0.00002 -0.00459 -0.09663
Tm8 0.00004 0.00819 -0.00165
Tm9 0.00000 0.00173 0.00133
Tm10 0.00001 -0.00030 0.00070
Tm11 -0.00001 0.00455 0.02385
Tm12 0.00000 -0.00482 -0.00334

Tm7 moved by 0.00000 0.00083 -0.01498; energy -160379.348265
Ga1 0.00000 -0.00102 -0.00248
Ga2 0.00000 -0.00253 0.00069
Ga3 0.00001 0.00575 0.00248
Ga4 -0.00005 -0.00540 -0.00488
Ga5 0.00000 -0.00054 -0.00049
Ga6 0.00001 -0.00021 -0.00202
Ga7 0.00002 0.00279 -0.01952
Ga8 -0.00002 -0.00328 -0.00086
Ce1 0.00013 0.00061 0.00341
Ce2 -0.00011 0.01154 -0.00872
Ce3 -0.00001 0.00137 -0.00086
Ce4 0.00000 -0.00005 -0.00123
Tm1 0.00000 0.00545 -0.00130
Tm2 -0.00001 -0.00158 -0.00061
Tm3 0.00002 -0.00047 -0.00133
Tm4 0.00000 0.00022 -0.00041
Tm5 -0.00002 -0.01127 -0.01850
Tm6 0.00001 0.00521 -0.01920
Tm7 -0.00002 0.00521 0.09560
Tm8 0.00003 -0.01221 0.00066
Tm9 0.00000 0.00225 -0.00028
Tm10 0.00001 -0.00025 0.00087
Tm11 -0.00001 -0.00552 -0.02388
Tm12 0.00000 0.00392 0.00288

Tm8 moved by 0.00685 0.01335 -0.00009; energy -160379.348197
Ga1 -0.00022 0.00021 -0.00261
Ga2 -0.00009 -0.00108 0.00201
Ga3 0.02183 0.01343 0.00626
Ga4 -0.00007 0.00197 -0.00372
Ga5 0.00023 0.00016 -0.00010
Ga6 -0.00005 -0.00007 -0.00157
Ga7 0.00091 0.04211 -0.00373
Ga8 -0.00041 -0.00265 0.00195
Ce1 0.00005 0.01649 -0.00185
Ce2 0.00123 0.00289 0.00238
Ce3 0.00020 -0.00208 0.00029
Ce4 0.00009 0.00051 0.00000
Tm1 0.00628 0.00413 -0.01000
Tm2 0.00002 -0.00185 0.00249
Tm3 -0.00002 0.00808 0.01203
Tm4 0.00031 0.00120 0.00100
Tm5 -0.00097 -0.00017 0.00059
Tm6 0.00100 0.00123 -0.00004
Tm7 0.01015 0.01493 0.00927
Tm8 -0.04740 -0.09620 -0.00827
Tm9 0.00053 0.00224 0.00178
Tm10 0.00004 0.00009 0.00056
Tm11 0.00660 -0.00369 -0.00802
Tm12 -0.00021 -0.00187 -0.00070

Tm8 moved by -0.00685 -0.01335 0.00009; energy -160379.348227
Ga1 0.00022 -0.00290 -0.00122
Ga2 0.00010 -0.00143 0.00232
Ga3 -0.02303 -0.01125 -0.00294
Ga4 0.00001 0.00053 -0.00052
Ga5 -0.00023 -0.00021 0.00001
Ga6 0.00007 -0.00072 -0.00132
Ga7 -0.00105 -0.04008 0.00343
Ga8 0.00038 0.00348 0.00082
Ce1 0.00019 -0.01757 0.00250
Ce2 -0.00146 -0.00340 -0.00167
Ce3 -0.00021 0.00267 -0.00093
Ce4 -0.00011 0.00036 -0.00065
Tm1 -0.00644 -0.00429 0.00972
Tm2 -0.00005 0.00145 -0.00220
Tm3 0.00008 -0.00740 -0.01300
Tm4 -0.00032 -0.00098 -0.00065
Tm5 0.00091 0.00104 -0.00021
Tm6 -0.00100 -0.00082 -0.00042
Tm7 -0.00958 -0.01405 -0.01053
Tm8 0.04816 0.09047 0.00810
Tm9 -0.00052 0.00179 -0.00077
Tm10 -0.00003 -0.00066 0.00099
Tm11 -0.00632 0.00290 0.00886
Tm12 0.00022 0.00107 0.00032

Tm8 moved by 0.00000 -0.00083 0.01498; energy -160379.348501
Ga1 0.00000 -0.00233 -0.00708
Ga2 0.00000 -0.00173 0.00302
Ga3 0.00001 0.00849 0.00910
Ga4 -0.00005 0.00099 -0.00020
Ga5 0.00000 0.00017 -0.00049
Ga6 0.00001 0.00037 -0.00322
Ga7 0.00002 -0.01336 0.00162
Ga8 -0.00002 0.00398 0.04215
Ce1 0.00015 -0.00363 -0.00181
Ce2 -0.00012 -0.00101 -0.00026
Ce3 -0.00001 0.00146 -0.00114
Ce4 0.00000 0.00004 -0.00142
Tm1 0.00000 -0.00959 0.00696
Tm2 -0.00001 0.00038 -0.00328
Tm3 0.00003 0.01153 0.01128
Tm4 0.00000 0.00214 -0.00262
Tm5 -0.00002 0.00340 0.00001
Tm6 0.00002 -0.00052 -0.00083
Tm7 -0.00002 0.01099 -0.00193
Tm8 0.00004 -0.00579 -0.07003
Tm9 0.00000 0.00343 0.00441
Tm10 0.00001 -0.00031 0.00159
Tm11 -0.00001 -0.00811 0.01514
Tm12 0.00000 -0.00098 -0.00095

Tm8 moved by 0.00000 0.00083 -0.01498; energy -160379.348475
Ga1 0.00000 -0.00036 0.00331
Ga2 0.00000 -0.00082 0.00128
Ga3 0.00001 -0.00589 -0.00502
Ga4 -0.00005 0.00154 -0.00408
Ga5 0.00000 -0.00023 0.00037
Ga6 0.00001 -0.00112 0.00032
Ga7 0.00002 0.01330 -0.00132
Ga8 -0.00002 -0.00295 -0.03709
Ce1 0.00015 0.00284 0.00242
Ce2 -0.00012 0.00033 0.00102
Ce3 -0.00001 -0.00090 0.00047
Ce4 0.00000 0.00093 0.00087
Tm1 0.00000 0.00917 -0.00733
Tm2 -0.00001 -0.00078 0.00359
Tm3 0.00003 -0.01110 -0.01223
Tm4 0.00000 -0.00190 0.00313
Tm5 -0.00002 -0.00254 0.00044
Tm6 0.00002 0.00092 0.00035
Tm7 -0.00002 -0.01049 0.00031
Tm8 0.00004 0.00199 0.06662
Tm9 0.00000 0.00054 -0.00335
Tm10 0.00001 -0.00024 -0.00004
Tm11 -0.00001 0.00760 -0.01461
Tm12 0.00000 0.00014 0.00056
```

The force constants are Φ(iα, jβ) = −ΔF(jβ)/Δu(iα), with the forces at rest taken off. In the first cell the force on Ga1 changes by -0.07670 eV/Å along its shift, so its spring that way is 0.07670/0.015 = 5.113 eV/Å² from this one sense. The two senses are averaged, and symmetry supplies the other atoms.

An exact Φ is symmetric, and each row sums to zero over the atoms, since moving the whole crystal costs nothing. The raw one is asymmetric by 0.0011 eV/Å² in root mean square and 0.012 at most, and its sums miss zero by up to 0.00019. Both faults were taken out. That repair, weighted by the masses and applied to a mode's eigenvector, measures the mode's noise, which is taken as no less than the root-mean-square asymmetry divided by the mode's mean mass, weighted by the squared displacements. For the lowest mode its size is 2.54e-05 eV/Å²/amu, which is worth 521.47 × √2.54e-05 = 2.6 cm⁻¹. A mode whose frequency is under its own noise can't be told from zero.

Each site's own block of Φ gives the springs that hold it when all other atoms stand still, and the frequencies at which it would rattle alone:

| Site | Atoms | Principal springs (eV/Å²) | Lone frequencies (cm⁻¹) |
| --- | --- | --- | --- |
| Ga1 | 2 | 3.44 5.05 5.58 | 116 140 148 |
| Ga2 | 2 | 3.81 4.68 5.09 | 122 135 141 |
| Ga5 | 2 | 3.09 4.37 6.97 | 110 130 165 |
| Ga6 | 2 | 4.13 5.63 5.68 | 127 148 149 |
| Ce1 | 2 | 4.48 5.01 5.60 | 93 99 104 |
| Ce2 | 2 | 2.96 3.67 4.23 | 76 84 91 |
| Tm1 | 2 | 3.85 5.63 6.67 | 79 95 104 |
| Tm2 | 2 | 4.86 6.00 6.20 | 88 98 100 |
| Tm3 | 2 | 3.49 4.83 6.68 | 75 88 104 |
| Tm5 | 2 | 3.68 5.46 6.40 | 77 94 102 |
| Tm7 | 2 | 4.06 6.25 6.58 | 81 100 103 |
| Tm8 | 2 | 4.43 6.98 7.16 | 84 106 107 |

### The modes

Dividing Φ by the square roots of the two masses gives the dynamical matrix, whose eigenvalues are the squared frequencies. Three are the crystal's rigid translations, which leaves 69 optical modes. The matrix was first split by the point group's representations, so that each mode has a label however close two frequencies lie. By symmetry the optical modes are 24Ag + 12Bg, allowed in Raman spectra alone; 11Au + 22Bu, allowed in infrared spectra alone.

For the highest mode the eigenvalue is 0.1138 eV/Å²/amu, and 521.47 × √0.1138 = 176.0 cm⁻¹. The number of atoms that take part is the inverse of the sum of the squares of their shares of the kinetic energy.

| Mode | cm⁻¹ | THz | Symmetry | Allowed in | Atoms taking part | Kinetic energy and motion |
| --- | --- | --- | --- | --- | --- | --- |
| 1 | 30.9 | 0.93 | Bu | infrared | 10.7 | Tm 47%, Ce 36%, Ga 17% |
| 2 | 32.5 | 0.98 | Ag | Raman | 13.2 | Tm 64%, Ga 19%, Ce 16% |
| 3 | 38.4 | 1.15 | Bu | infrared | 14.6 | Tm 63%, Ce 23% |
| 4 | 41.7 | 1.25 | Ag | Raman | 16.5 | Tm 70%, Ce 19% |
| 5 | 49.9 | 1.50 | Bu | infrared | 11.5 | Tm 74% |
| 6 | 50.5 | 1.51 | Ag | Raman | 11.7 | Tm 83% |
| 7 | 53.4 | 1.60 | Ag | Raman | 11.7 | Tm 60%, Ce 30% |
| 8 | 53.7 | 1.61 | Bg | Raman | 12.8 | Tm 59%, Ce 21%, Ga 20% |
| 9 | 53.9 | 1.62 | Au | infrared | 11.5 | Tm 76%, Ga 15% |
| 10 | 60.5 | 1.81 | Bu | infrared | 11.7 | Tm 62%, Ce 30% |
| 11 | 60.9 | 1.83 | Au | infrared | 17.0 | Tm 53%, Ce 29%, Ga 19% |
| 12 | 66.1 | 1.98 | Ag | Raman | 10.3 | Tm 47%, Ce 41% |
| 13 | 67.8 | 2.03 | Bg | Raman | 4.5 | Tm 82%, Ce 18% |
| 14 | 68.5 | 2.05 | Bu | infrared | 15.5 | Tm 72%, Ce 20% |
| 15 | 68.5 | 2.05 | Ag | Raman | 10.7 | Tm 75%, Ce 19% |
| 16 | 71.3 | 2.14 | Ag | Raman | 13.7 | Tm 76% |
| 17 | 71.5 | 2.14 | Au | infrared | 9.3 | Tm 56%, Ce 40% |
| 18 | 75.8 | 2.27 | Bu | infrared | 13.1 | Tm 65%, Ce 31% |
| 19 | 76.4 | 2.29 | Ag | Raman | 13.7 | Tm 81% |
| 20 | 77.3 | 2.32 | Bg | Raman | 9.6 | Tm 91% |
| 21 | 79.7 | 2.39 | Bg | Raman | 11.6 | Tm 51%, Ce 35% |
| 22 | 81.9 | 2.45 | Ag | Raman | 13.4 | Tm 61%, Ce 23%, Ga 15% |
| 23 | 87.0 | 2.61 | Au | infrared | 15.7 | Tm 58%, Ce 21%, Ga 21% |
| 24 | 87.5 | 2.62 | Bu | infrared | 14.9 | Tm 66%, Ce 31% |
| 25 | 87.7 | 2.63 | Bg | Raman | 8.2 | Tm 72%, Ga 22% |
| 26 | 90.3 | 2.71 | Ag | Raman | 13.9 | Tm 68%, Ce 21% |
| 27 | 90.5 | 2.71 | Bu | infrared | 12.1 | Tm 57%, Ga 34% |
| 28 | 92.3 | 2.77 | Bg | Raman | 10.2 | Tm 61%, Ce 27% |
| 29 | 94.0 | 2.82 | Ag | Raman | 12.0 | Tm 50%, Ce 35%, Ga 15% |
| 30 | 94.9 | 2.84 | Au | infrared | 10.4 | Tm 55%, Ce 34% |
| 31 | 96.0 | 2.88 | Ag | Raman | 7.3 | Tm 63%, Ce 31% |
| 32 | 97.3 | 2.92 | Bu | infrared | 7.9 | Tm 92% |
| 33 | 98.8 | 2.96 | Ag | Raman | 11.6 | Tm 50%, Ce 39% |
| 34 | 99.9 | 2.99 | Bu | infrared | 7.2 | Tm 65%, Ce 28% |
| 35 | 100.6 | 3.01 | Bg | Raman | 15.9 | Tm 42%, Ga 31%, Ce 28% |
| 36 | 103.2 | 3.09 | Bu | infrared | 14.3 | Tm 65%, Ce 27% |
| 37 | 106.5 | 3.19 | Ag | Raman | 12.0 | Tm 82% |
| 38 | 110.0 | 3.30 | Bu | infrared | 10.9 | Tm 67%, Ce 27% |
| 39 | 110.5 | 3.31 | Au | infrared | 17.0 | Tm 68%, Ce 22% |
| 40 | 115.2 | 3.45 | Bu | infrared | 14.7 | Tm 57%, Ce 31% |
| 41 | 115.8 | 3.47 | Bu | infrared | 12.9 | Ga 43%, Tm 33%, Ce 24% |
| 42 | 116.1 | 3.48 | Bg | Raman | 8.4 | Tm 57%, Ce 39% |
| 43 | 117.5 | 3.52 | Ag | Raman | 11.1 | Ce 37%, Tm 37%, Ga 26% |
| 44 | 119.2 | 3.57 | Au | infrared | 6.7 | Tm 88% |
| 45 | 123.1 | 3.69 | Ag | Raman | 11.3 | Ga 47%, Tm 47% |
| 46 | 123.3 | 3.70 | Bu | infrared | 10.1 | Ga 60%, Tm 35% |
| 47 | 127.5 | 3.82 | Ag | Raman | 17.9 | Ga 46%, Tm 40% |
| 48 | 129.1 | 3.87 | Bu | infrared | 14.5 | Tm 48%, Ga 48% |
| 49 | 130.0 | 3.90 | Ag | Raman | 7.1 | Ga 74%, Tm 18% |
| 50 | 132.3 | 3.97 | Bu | infrared | 7.4 | Ga 76%, Tm 20% |
| 51 | 134.1 | 4.02 | Bu | infrared | 6.0 | Ga 64%, Tm 30% |
| 52 | 134.2 | 4.02 | Ag | Raman | 8.4 | Tm 52%, Ga 46% |
| 53 | 143.7 | 4.31 | Bu | infrared | 4.7 | Ga 80% |
| 54 | 145.2 | 4.35 | Ag | Raman | 5.8 | Ga 76%, Tm 21% |
| 55 | 145.4 | 4.36 | Au | infrared | 3.8 | Ga 71%, Tm 25% |
| 56 | 146.5 | 4.39 | Bg | Raman | 4.2 | Ga 71%, Tm 21% |
| 57 | 148.5 | 4.45 | Ag | Raman | 6.4 | Ga 77% |
| 58 | 150.1 | 4.50 | Ag | Raman | 6.7 | Ga 82% |
| 59 | 151.9 | 4.55 | Bu | infrared | 3.4 | Ga 84% |
| 60 | 156.0 | 4.68 | Au | infrared | 3.7 | Ga 77% |
| 61 | 156.0 | 4.68 | Bg | Raman | 4.1 | Ga 74%, Tm 15% |
| 62 | 157.8 | 4.73 | Bu | infrared | 2.9 | Ga 85% |
| 63 | 158.9 | 4.76 | Au | infrared | 3.9 | Ga 80%, Tm 20% |
| 64 | 160.5 | 4.81 | Ag | Raman | 3.1 | Ga 83%, Tm 16% |
| 65 | 162.1 | 4.86 | Au | infrared | 4.5 | Ga 73%, Tm 25% |
| 66 | 165.1 | 4.95 | Bg | Raman | 4.0 | Ga 77%, Tm 23% |
| 67 | 170.4 | 5.11 | Bg | Raman | 4.3 | Ga 72%, Tm 28% |
| 68 | 175.7 | 5.27 | Bu | infrared | 2.8 | Ga 84% |
| 69 | 176.0 | 5.27 | Ag | Raman | 2.7 | Ga 85% |

The eigenvectors of the lowest and highest modes follow, weighted by mass and of unit length, with one partner of any degenerate set:

| Atom | 31 cm⁻¹ (Bu) | 33 cm⁻¹ (Ag) | 38 cm⁻¹ (Bu) | 176 cm⁻¹ (Bu) | 176 cm⁻¹ (Ag) |
| --- | --- | --- | --- | --- | --- |
| Ga1 | 0.000 0.108 -0.033 | 0.000 -0.073 0.084 | 0.000 0.153 -0.018 | 0.000 -0.014 0.003 | 0.000 0.002 0.010 |
| Ga2 | 0.000 -0.015 -0.130 | 0.000 -0.159 -0.003 | 0.000 -0.077 0.067 | 0.000 0.023 0.001 | 0.000 -0.030 -0.015 |
| Ga3 | 0.000 0.108 -0.033 | 0.000 0.073 -0.084 | 0.000 0.153 -0.018 | 0.000 -0.014 0.003 | 0.000 -0.002 -0.010 |
| Ga4 | 0.000 -0.015 -0.130 | 0.000 0.159 0.003 | 0.000 -0.077 0.067 | 0.000 0.023 0.001 | 0.000 0.030 0.015 |
| Ga5 | 0.000 0.088 0.175 | 0.000 -0.194 -0.109 | 0.000 0.067 -0.064 | 0.000 -0.612 0.209 | 0.000 0.619 -0.202 |
| Ga6 | 0.000 -0.119 -0.034 | 0.000 -0.028 0.098 | 0.000 -0.155 0.029 | 0.000 0.030 -0.014 | 0.000 -0.025 0.013 |
| Ga7 | 0.000 0.088 0.175 | 0.000 0.194 0.109 | 0.000 0.067 -0.064 | 0.000 -0.612 0.209 | 0.000 -0.619 0.202 |
| Ga8 | 0.000 -0.119 -0.034 | 0.000 0.028 -0.098 | 0.000 -0.155 0.029 | 0.000 0.030 -0.014 | 0.000 0.025 -0.013 |
| Ce1 | 0.000 0.167 0.056 | 0.000 0.201 0.007 | 0.000 -0.091 0.074 | 0.000 0.061 0.034 | 0.000 0.054 0.029 |
| Ce2 | 0.000 0.078 0.381 | 0.000 0.185 -0.083 | 0.000 0.305 -0.102 | 0.000 0.060 -0.074 | 0.000 0.018 0.018 |
| Ce3 | 0.000 0.078 0.381 | 0.000 -0.185 0.083 | 0.000 0.305 -0.102 | 0.000 0.060 -0.074 | 0.000 -0.018 -0.018 |
| Ce4 | 0.000 0.167 0.056 | 0.000 -0.201 -0.007 | 0.000 -0.091 0.074 | 0.000 0.061 0.034 | 0.000 -0.054 -0.029 |
| Tm1 | 0.000 -0.061 0.038 | 0.000 0.177 -0.172 | 0.000 -0.153 -0.134 | 0.000 -0.020 -0.002 | 0.000 -0.025 0.005 |
| Tm2 | 0.000 -0.092 0.045 | 0.000 0.126 -0.009 | 0.000 -0.255 -0.034 | 0.000 -0.004 -0.001 | 0.000 -0.001 -0.011 |
| Tm3 | 0.000 0.108 -0.025 | 0.000 -0.138 0.018 | 0.000 0.245 0.002 | 0.000 0.023 -0.009 | 0.000 -0.016 -0.027 |
| Tm4 | 0.000 -0.061 0.038 | 0.000 -0.177 0.172 | 0.000 -0.153 -0.134 | 0.000 -0.020 -0.002 | 0.000 0.025 -0.005 |
| Tm5 | 0.000 -0.148 -0.335 | 0.000 0.116 0.077 | 0.000 -0.266 0.192 | 0.000 0.004 0.004 | 0.000 0.005 0.009 |
| Tm6 | 0.000 -0.092 0.045 | 0.000 -0.126 0.009 | 0.000 -0.255 -0.034 | 0.000 -0.004 -0.001 | 0.000 0.001 0.011 |
| Tm7 | 0.000 -0.193 0.033 | 0.000 0.214 0.068 | 0.000 0.130 -0.076 | 0.000 0.009 -0.050 | 0.000 0.016 -0.067 |
| Tm8 | 0.000 0.122 -0.138 | 0.000 0.285 -0.271 | 0.000 0.113 0.066 | 0.000 0.246 -0.033 | 0.000 0.249 -0.035 |
| Tm9 | 0.000 0.122 -0.138 | 0.000 -0.285 0.271 | 0.000 0.113 0.066 | 0.000 0.246 -0.033 | 0.000 -0.249 0.035 |
| Tm10 | 0.000 -0.193 0.033 | 0.000 -0.214 -0.068 | 0.000 0.130 -0.076 | 0.000 0.009 -0.050 | 0.000 -0.016 0.067 |
| Tm11 | 0.000 0.108 -0.025 | 0.000 0.138 -0.018 | 0.000 0.245 0.002 | 0.000 0.023 -0.009 | 0.000 0.016 0.027 |
| Tm12 | 0.000 -0.148 -0.335 | 0.000 -0.116 -0.077 | 0.000 -0.266 0.192 | 0.000 0.004 0.004 | 0.000 -0.005 -0.009 |

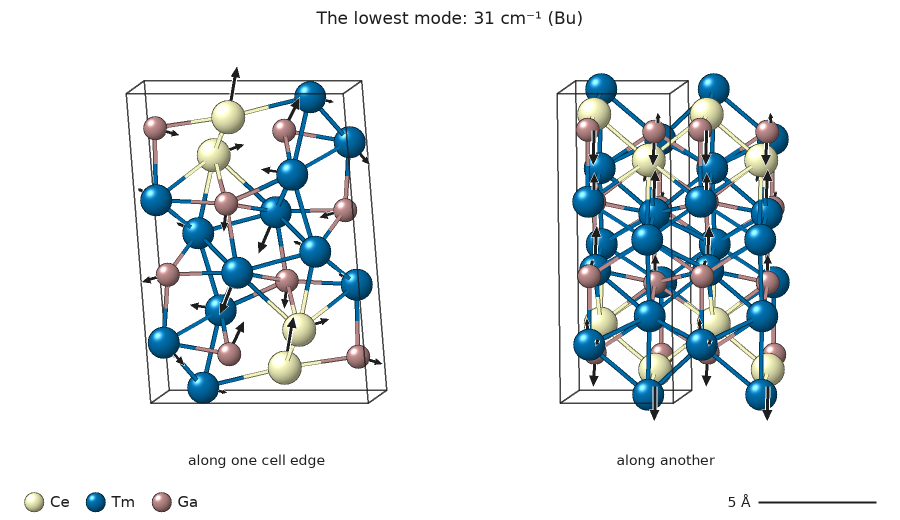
The lowest mode of ordering F1-1 (P2_1/m), at 31 cm⁻¹ (Bu). Its kinetic energy and motion: Tm 47%, Ce 36%, Ga 17%. The arrows give the atoms' displacements, much enlarged and seen along two edges of the cell. Those under 15% of the largest are left out.

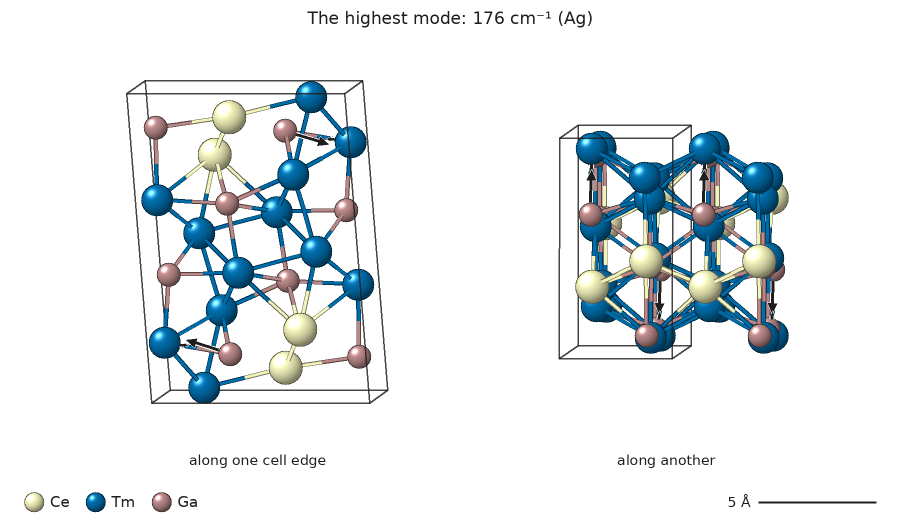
The highest mode of ordering F1-1 (P2_1/m), at 176 cm⁻¹ (Ag). Its kinetic energy and motion: Ga 85%. The arrows give the atoms' displacements, much enlarged and seen along two edges of the cell. Those under 15% of the largest are left out.

### Convergence and error bars

To test the settings, a mode was frozen in, by 0.03 Å for the atom that moves most, in both senses. The table has its normal coordinate Q in Å √amu, and the returned forces projected on it, in eV/(Å √amu). The frequency is 521.47 times the root of (F₋ − F₊)/2Q.

| Mode | k-mesh | Cutoff (eV) | Q | F₊ | F₋ | cm⁻¹ |
| --- | --- | --- | --- | --- | --- | --- |
| 31 cm⁻¹ (Bu) | 8×4×3 | 500 | 0.91362 | -0.003248 | 0.003248 | 31.09 |
| 31 cm⁻¹ (Bu) | 11×6×4 | 500 | 0.91362 | -0.003475 | 0.003475 | 32.16 |
| 31 cm⁻¹ (Bu) | 8×4×3 | 650 | 0.91362 | -0.003268 | 0.003268 | 31.19 |
| 176 cm⁻¹ (Ag) | 8×4×3 | 500 | 0.38486 | -0.042615 | 0.045113 | 176.05 |
| 176 cm⁻¹ (Ag) | 11×6×4 | 500 | 0.38486 | -0.042997 | 0.044671 | 175.99 |
| 176 cm⁻¹ (Ag) | 8×4×3 | 650 | 0.38486 | -0.042319 | 0.045424 | 176.06 |

So the mode at 31 cm⁻¹ (Bu) moves by 1.07 for the finer mesh, 0.09 for the higher cutoff, 0.15 for freezing the mode in place of single atoms and 0.11 for the noise in the force constants, which add in quadrature to ±1.1 cm⁻¹.

So the mode at 176 cm⁻¹ (Ag) moves by 0.06 for the finer mesh, 0.01 for the higher cutoff, 0.10 for freezing the mode in place of single atoms and 0.02 for the noise in the force constants, which add in quadrature to ±0.2 cm⁻¹.

The error bars are numerical, and rounded up. They leave out the functional's own error, which is usually the larger, and all effects of temperature.

### Against the learned potential

The search for structures calculated the same modes in its learned interatomic potential, which is neither PET-MAD nor PET-OMat, and returned the frequencies in the last column.

| Place | DFT (cm⁻¹) | Potential (cm⁻¹) |
| --- | --- | --- |
| 1 | 31 | 26 |
| 2 | 33 | 32 |
| 3 | 38 | 39 |
| 4 | 42 | 39 |
| 5 | 50 | 48 |
| 6 | 50 | 48 |
| 7 | 53 | 53 |
| 8 | 54 | 55 |
| 9 | 54 | 55 |
| 10 | 61 | 57 |
| 11 | 61 | 62 |
| 12 | 66 | 64 |
| 13 | 68 | 68 |
| 14 | 69 | 68 |
| 15 | 69 | 72 |
| 16 | 71 | 72 |
| 17 | 71 | 72 |
| 18 | 76 | 75 |
| 19 | 76 | 75 |
| 20 | 77 | 78 |
| 21 | 80 | 79 |
| 22 | 82 | 80 |
| 23 | 87 | 80 |
| 24 | 88 | 84 |
| 25 | 88 | 86 |
| 26 | 90 | 86 |
| 27 | 91 | 89 |
| 28 | 92 | 90 |
| 29 | 94 | 90 |
| 30 | 95 | 94 |
| 31 | 96 | 95 |
| 32 | 97 | 96 |
| 33 | 99 | 97 |
| 34 | 100 | 97 |
| 35 | 101 | 100 |
| 36 | 103 | 102 |
| 37 | 107 | 105 |
| 38 | 110 | 106 |
| 39 | 110 | 109 |
| 40 | 115 | 113 |
| 41 | 116 | 114 |
| 42 | 116 | 114 |
| 43 | 117 | 115 |
| 44 | 119 | 116 |
| 45 | 123 | 120 |
| 46 | 123 | 122 |
| 47 | 128 | 126 |
| 48 | 129 | 126 |
| 49 | 130 | 127 |
| 50 | 132 | 128 |
| 51 | 134 | 132 |
| 52 | 134 | 134 |
| 53 | 144 | 135 |
| 54 | 145 | 146 |
| 55 | 145 | 146 |
| 56 | 146 | 148 |
| 57 | 148 | 150 |
| 58 | 150 | 150 |
| 59 | 152 | 151 |
| 60 | 156 | 152 |
| 61 | 156 | 153 |
| 62 | 158 | 154 |
| 63 | 159 | 155 |
| 64 | 161 | 155 |
| 65 | 162 | 161 |
| 66 | 165 | 162 |
| 67 | 170 | 166 |
| 68 | 176 | 170 |
| 69 | 176 | 170 |

Paired in order of frequency, the learned potential's 69 optical modes differ from DFT's by 3 cm⁻¹ in root mean square, and by 8 at most. Above 100 cm⁻¹ the potential is 1.8% lower at the median. Its lowest is 26 cm⁻¹ and its highest 170. Each method is on its own relaxed cell.

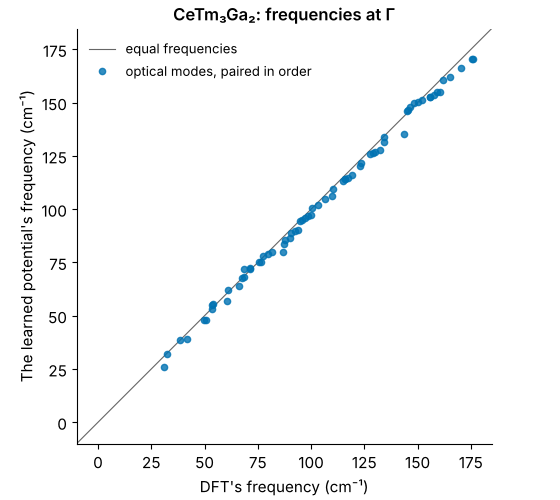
The optical frequencies at Γ of ordering F1-1 (P2_1/m), in the learned potential against DFT, paired in order of frequency and not by symmetry. An imaginary frequency is drawn as negative.

```
Our DFT code, r²SCAN+rVV10+U with spin, the search for a lower electronic state: 24 atoms (P2_1/m at rest), 4×2×2 k-points, 500 eV, 5.4 min on one NVIDIA H100 GPU
Our DFT code, r²SCAN+rVV10+U with spin, a relaxation of the cell and the atoms: 24 atoms (P2_1/m at rest), 8×4×3 k-points, 500 eV, 34.1 min on one NVIDIA H100 GPU
Our DFT code, r²SCAN+rVV10+U with spin, the forces and stress at rest: 24 atoms (P2_1/m at rest), 8×4×3 k-points, 500 eV, 47 s on one NVIDIA H100 GPU
Our DFT code, r²SCAN+rVV10+U with spin, the forces of a displaced cell: 24 atoms (P2_1/m at rest), 8×4×3 k-points, 500 eV, 51 s (median of 48 runs) on one NVIDIA H100 GPU
Our DFT code, r²SCAN+rVV10+U with spin, the forces of a frozen mode: 24 atoms (P2_1/m at rest), 8×4×3 k-points, 500 eV, 59 s (median of 4 runs) on one NVIDIA H100 GPU
Our DFT code, r²SCAN+rVV10+U with spin, the forces of a frozen mode: 24 atoms (P2_1/m at rest), 11×6×4 k-points, 500 eV, 157 s (median of 4 runs) on one NVIDIA H100 GPU
Our DFT code, r²SCAN+rVV10+U with spin, the forces of a frozen mode: 24 atoms (P2_1/m at rest), 8×4×3 k-points, 650 eV, 86 s (median of 4 runs) on one NVIDIA H100 GPU
```

### Limits

Only Γ was calculated, so these modes say nothing of distortions that enlarge the cell. They are harmonic, at 0 K.

## The vibrations under pressure: polymorph F1 of CeTm3Ga2

### Ordering F1-1 (P2_1/m)

It stands for 64% of the polymorph at 300 K. Its modes are its own, so what follows isn't averaged with other orderings.

The modes are from r²SCAN+rVV10 with a Hubbard U of 3.6 eV on Ce, in our DFT code. The log of the vibrations tells of the spins, the U and the 4f electrons.

Pressure shortens bonds and usually raises their frequencies, and a mode that falls instead may point to a coming distortion. The elastic constants and the atoms' shifts under strain, from strained cells, gave the cell and the atoms for a small pressure of each sign. Each of those cells then had its force constants calculated as the relaxed one had, by displacements of 0.015 Å in r²SCAN+rVV10 with a Hubbard U of 3.6 eV on Ce, in our DFT code.

The relaxed cell was strained in each of the six ways, in both senses, with the atoms held at their fractional places. The stress in GPa, positive in tension, and the forces in eV/Å are from r²SCAN+rVV10 with a Hubbard U of 3.6 eV on Ce on a mesh of 8×4×3 k-points. Shears are engineering strains, and tensors are listed as xx, yy, zz, yz, xz and xy. Our DFT code returned:

```
strain xx +1%
stress 1.1261 0.4184 0.3890 0.0062 0.0000 0.0000
Ga1 0.00000 -0.03241 -0.00572
Ga2 0.00000 0.01936 0.02077
Ga3 0.00001 0.03241 0.00572
Ga4 -0.00003 -0.01936 -0.02077
Ga5 0.00000 -0.01670 -0.02654
Ga6 0.00001 0.03618 -0.03752
Ga7 0.00002 0.01670 0.02654
Ga8 -0.00001 -0.03618 0.03752
Ce1 0.00008 0.00288 0.03475
Ce2 -0.00008 -0.01219 -0.00106
Ce3 -0.00001 0.01219 0.00106
Ce4 0.00000 -0.00288 -0.03474
Tm1 0.00000 0.00779 0.00098
Tm2 -0.00001 0.02687 0.01221
Tm3 0.00001 0.01190 0.00402
Tm4 0.00000 -0.00779 -0.00098
Tm5 -0.00001 -0.00191 -0.01727
Tm6 0.00001 -0.02687 -0.01221
Tm7 -0.00001 0.02172 -0.02580
Tm8 0.00002 -0.01312 -0.02454
Tm9 0.00000 0.01312 0.02454
Tm10 0.00000 -0.02172 0.02580
Tm11 0.00000 -0.01190 -0.00402
Tm12 0.00000 0.00191 0.01727

strain xx -1%
stress -1.1967 -0.4250 -0.4247 -0.0072 0.0000 0.0000
Ga1 0.00000 0.03240 0.00229
Ga2 0.00000 -0.02208 -0.01789
Ga3 0.00001 -0.03240 -0.00229
Ga4 -0.00004 0.02208 0.01789
Ga5 0.00000 0.01564 0.02902
Ga6 0.00001 -0.03796 0.03705
Ga7 0.00002 -0.01564 -0.02902
Ga8 -0.00001 0.03796 -0.03705
Ce1 0.00010 -0.00266 -0.03573
Ce2 -0.00008 0.01227 0.00135
Ce3 -0.00001 -0.01227 -0.00135
Ce4 0.00000 0.00266 0.03573
Tm1 0.00000 -0.01017 -0.00211
Tm2 -0.00001 -0.02903 -0.01439
Tm3 0.00002 -0.01123 -0.00641
Tm4 0.00000 0.01017 0.00211
Tm5 -0.00002 0.00140 0.01852
Tm6 0.00001 0.02903 0.01439
Tm7 -0.00002 -0.02228 0.02740
Tm8 0.00003 0.01179 0.02554
Tm9 0.00000 -0.01179 -0.02554
Tm10 0.00001 0.02228 -0.02740
Tm11 0.00000 0.01123 0.00641
Tm12 0.00000 -0.00140 -0.01852

strain yy +1%
stress 0.4091 1.1412 0.3292 -0.0108 0.0000 0.0000
Ga1 0.00000 0.00611 0.02310
Ga2 0.00000 -0.02684 0.01893
Ga3 0.00001 -0.00611 -0.02310
Ga4 -0.00004 0.02684 -0.01893
Ga5 0.00000 0.04469 -0.01607
Ga6 0.00001 -0.02941 -0.01473
Ga7 0.00002 -0.04469 0.01607
Ga8 -0.00001 0.02941 0.01473
Ce1 0.00011 -0.00095 0.01575
Ce2 -0.00009 -0.01202 0.00332
Ce3 -0.00001 0.01202 -0.00332
Ce4 0.00000 0.00095 -0.01574
Tm1 0.00000 0.00507 -0.01026
Tm2 -0.00001 -0.02190 0.00468
Tm3 0.00002 -0.00119 0.00306
Tm4 0.00000 -0.00507 0.01026
Tm5 -0.00002 0.01516 0.02355
Tm6 0.00001 0.02190 -0.00468
Tm7 -0.00002 -0.01297 -0.00058
Tm8 0.00003 0.04681 -0.01624
Tm9 0.00000 -0.04681 0.01624
Tm10 0.00001 0.01297 0.00058
Tm11 0.00000 0.00119 -0.00306
Tm12 0.00000 -0.01516 -0.02355

strain yy -1%
stress -0.4334 -1.2014 -0.3546 0.0139 0.0000 0.0000
Ga1 0.00000 -0.00955 -0.03036
Ga2 0.00000 0.02701 -0.01794
Ga3 0.00001 0.00955 0.03036
Ga4 -0.00003 -0.02701 0.01794
Ga5 0.00000 -0.04990 0.01968
Ga6 0.00001 0.03349 0.01476
Ga7 0.00002 0.04990 -0.01968
Ga8 -0.00001 -0.03349 -0.01476
Ce1 0.00010 0.00455 -0.01354
Ce2 -0.00008 0.00811 -0.00322
Ce3 -0.00001 -0.00811 0.00322
Ce4 0.00000 -0.00455 0.01354
Tm1 0.00000 -0.00150 0.00989
Tm2 -0.00001 0.01953 0.00031
Tm3 0.00002 -0.00050 -0.00340
Tm4 0.00000 0.00150 -0.00989
Tm5 -0.00001 -0.00954 -0.02443
Tm6 0.00001 -0.01953 -0.00031
Tm7 -0.00001 0.01263 -0.00313
Tm8 0.00002 -0.05826 0.01548
Tm9 0.00000 0.05826 -0.01548
Tm10 0.00000 -0.01263 0.00313
Tm11 0.00000 0.00050 0.00340
Tm12 0.00000 0.00954 0.02443

strain zz +1%
stress 0.3975 0.3458 0.9557 -0.0188 0.0000 0.0000
Ga1 0.00000 -0.00817 -0.04238
Ga2 0.00000 -0.00050 -0.04246
Ga3 0.00001 0.00817 0.04238
Ga4 -0.00003 0.00050 0.04246
Ga5 0.00000 0.00265 0.02340
Ga6 0.00001 -0.00457 0.04216
Ga7 0.00002 -0.00265 -0.02340
Ga8 -0.00001 0.00457 -0.04216
Ce1 0.00009 0.00129 0.01711
Ce2 -0.00008 -0.00764 -0.04401
Ce3 -0.00001 0.00764 0.04401
Ce4 0.00000 -0.00129 -0.01711
Tm1 0.00000 0.00593 -0.00551
Tm2 -0.00001 0.00042 0.01769
Tm3 0.00002 0.01933 -0.01859
Tm4 0.00000 -0.00593 0.00551
Tm5 -0.00002 0.00237 0.03819
Tm6 0.00001 -0.00042 -0.01769
Tm7 -0.00001 0.00577 -0.02022
Tm8 0.00002 -0.02646 0.04544
Tm9 0.00000 0.02646 -0.04544
Tm10 0.00001 -0.00577 0.02022
Tm11 0.00000 -0.01933 0.01859
Tm12 0.00000 -0.00237 -0.03819

strain zz -1%
stress -0.4157 -0.3383 -1.0397 0.0225 0.0000 0.0000
Ga1 0.00000 0.00525 0.04431
Ga2 0.00000 -0.00262 0.05167
Ga3 0.00001 -0.00525 -0.04431
Ga4 -0.00004 0.00262 -0.05167
Ga5 0.00000 -0.00208 -0.02609
Ga6 0.00001 0.00346 -0.04953
Ga7 0.00002 0.00208 0.02609
Ga8 -0.00001 -0.00346 0.04953
Ce1 0.00011 -0.00343 -0.01568
Ce2 -0.00009 0.00644 0.04697
Ce3 -0.00001 -0.00644 -0.04697
Ce4 0.00000 0.00343 0.01568
Tm1 0.00000 -0.00543 0.00501
Tm2 -0.00001 0.00080 -0.01813
Tm3 0.00002 -0.01752 0.01896
Tm4 0.00000 0.00543 -0.00501
Tm5 -0.00002 -0.00038 -0.04220
Tm6 0.00001 -0.00080 0.01813
Tm7 -0.00002 -0.00344 0.01987
Tm8 0.00003 0.02389 -0.05529
Tm9 0.00000 -0.02389 0.05530
Tm10 0.00001 0.00344 -0.01987
Tm11 0.00000 0.01752 -0.01896
Tm12 0.00000 0.00038 0.04220

strain yz +2%
stress 0.0035 -0.0285 -0.0547 0.6525 0.0000 0.0000
Ga1 0.00000 0.06813 -0.01058
Ga2 0.00000 0.06406 -0.00563
Ga3 0.00001 -0.06813 0.01058
Ga4 -0.00003 -0.06406 0.00563
Ga5 0.00000 -0.03416 0.00970
Ga6 0.00001 -0.06820 -0.01272
Ga7 0.00002 0.03416 -0.00970
Ga8 -0.00001 0.06820 0.01272
Ce1 0.00010 0.00183 -0.02840
Ce2 -0.00008 0.00848 -0.00092
Ce3 -0.00001 -0.00848 0.00092
Ce4 0.00000 -0.00183 0.02840
Tm1 0.00000 0.02177 0.01883
Tm2 -0.00001 0.00070 0.03545
Tm3 0.00002 -0.01086 0.02919
Tm4 0.00000 -0.02177 -0.01883
Tm5 -0.00002 -0.01718 -0.02715
Tm6 0.00001 -0.00070 -0.03545
Tm7 -0.00001 -0.00204 0.02134
Tm8 0.00002 -0.04198 0.00328
Tm9 0.00000 0.04198 -0.00328
Tm10 0.00001 0.00204 -0.02134
Tm11 -0.00001 0.01086 -0.02919
Tm12 0.00000 0.01718 0.02715

strain yz -2%
stress -0.0241 0.0218 0.0257 -0.6690 0.0000 0.0000
Ga1 0.00000 -0.06507 0.00600
Ga2 0.00000 -0.06607 0.00890
Ga3 0.00001 0.06507 -0.00600
Ga4 -0.00004 0.06607 -0.00890
Ga5 0.00000 0.03631 -0.00906
Ga6 0.00001 0.06618 0.00960
Ga7 0.00002 -0.03631 0.00906
Ga8 -0.00001 -0.06618 -0.00960
Ce1 0.00010 0.00264 0.02139
Ce2 -0.00009 -0.00318 0.00488
Ce3 -0.00001 0.00318 -0.00488
Ce4 0.00000 -0.00264 -0.02139
Tm1 0.00000 -0.02353 -0.02207
Tm2 -0.00001 -0.00131 -0.03209
Tm3 0.00002 0.00854 -0.03341
Tm4 0.00000 0.02353 0.02207
Tm5 -0.00001 0.01749 0.03376
Tm6 0.00001 0.00131 0.03209
Tm7 -0.00001 0.00253 -0.02044
Tm8 0.00002 0.03806 0.00000
Tm9 0.00000 -0.03806 0.00000
Tm10 0.00000 -0.00253 0.02044
Tm11 0.00000 -0.00854 0.03341
Tm12 0.00000 -0.01749 -0.03376

strain xz +2%
stress -0.0424 0.0015 -0.0164 0.0000 1.1055 0.0282
Ga1 -0.02281 -0.00218 -0.00419
Ga2 0.03392 0.00010 0.00031
Ga3 0.02282 0.00218 0.00419
Ga4 -0.03394 -0.00010 -0.00031
Ga5 -0.06468 -0.00222 0.00205
Ga6 -0.05317 0.00108 -0.00033
Ga7 0.06469 0.00222 -0.00205
Ga8 0.05317 -0.00108 0.00033
Ce1 0.04936 0.00100 -0.00015
Ce2 0.01022 -0.00140 -0.00131
Ce3 -0.01028 0.00140 0.00131
Ce4 -0.04930 -0.00099 0.00016
Tm1 0.02247 0.00093 0.00056
Tm2 0.02011 0.00025 0.00015
Tm3 0.00777 0.00019 0.00017
Tm4 -0.02247 -0.00094 -0.00056
Tm5 -0.02907 0.00020 0.00145
Tm6 -0.02011 -0.00025 -0.00015
Tm7 -0.01169 -0.00099 -0.00051
Tm8 -0.04312 -0.00151 0.00130
Tm9 0.04313 0.00151 -0.00130
Tm10 0.01168 0.00099 0.00051
Tm11 -0.00776 -0.00019 -0.00017
Tm12 0.02907 -0.00020 -0.00145

strain xz -2%
stress -0.0424 0.0015 -0.0164 0.0000 -1.1055 -0.0282
Ga1 0.02282 -0.00219 -0.00419
Ga2 -0.03393 0.00010 0.00031
Ga3 -0.02282 0.00219 0.00419
Ga4 0.03390 -0.00009 -0.00032
Ga5 0.06467 -0.00222 0.00204
Ga6 0.05317 0.00108 -0.00033
Ga7 -0.06466 0.00222 -0.00205
Ga8 -0.05317 -0.00108 0.00033
Ce1 -0.04927 0.00097 -0.00017
Ce2 -0.01032 -0.00140 -0.00130
Ce3 0.01026 0.00141 0.00131
Ce4 0.04934 -0.00099 0.00017
Tm1 -0.02248 0.00094 0.00056
Tm2 -0.02011 0.00026 0.00016
Tm3 -0.00774 0.00019 0.00017
Tm4 0.02248 -0.00094 -0.00055
Tm5 0.02907 0.00020 0.00145
Tm6 0.02012 -0.00026 -0.00015
Tm7 0.01168 -0.00099 -0.00050
Tm8 0.04314 -0.00151 0.00130
Tm9 -0.04312 0.00151 -0.00130
Tm10 -0.01169 0.00099 0.00051
Tm11 0.00775 -0.00019 -0.00017
Tm12 -0.02908 -0.00020 -0.00145

strain xy +2%
stress -0.0427 0.0031 -0.0131 -0.0005 0.0280 0.9508
Ga1 -0.09739 -0.00057 0.00031
Ga2 0.04339 -0.00285 0.00236
Ga3 0.09738 0.00057 -0.00031
Ga4 -0.04339 0.00285 -0.00236
Ga5 -0.01558 0.00145 -0.00089
Ga6 0.05016 -0.00195 -0.00089
Ga7 0.01558 -0.00145 0.00089
Ga8 -0.05016 0.00195 0.00089
Ce1 -0.01330 -0.00134 0.00164
Ce2 0.00116 0.00158 0.00042
Ce3 -0.00116 -0.00158 -0.00042
Ce4 0.01330 0.00134 -0.00164
Tm1 0.02163 -0.00299 -0.00017
Tm2 0.02362 0.00115 -0.00129
Tm3 0.02492 0.00162 -0.00148
Tm4 -0.02164 0.00299 0.00018
Tm5 -0.00148 -0.00133 -0.00062
Tm6 -0.02362 -0.00115 0.00130
Tm7 -0.00131 0.00224 -0.00019
Tm8 -0.02718 -0.00093 -0.00081
Tm9 0.02718 0.00093 0.00081
Tm10 0.00131 -0.00224 0.00019
Tm11 -0.02492 -0.00162 0.00148
Tm12 0.00148 0.00133 0.00062

strain xy -2%
stress -0.0427 0.0031 -0.0131 -0.0005 -0.0281 -0.9508
Ga1 0.09739 -0.00058 0.00031
Ga2 -0.04341 -0.00285 0.00236
Ga3 -0.09739 0.00057 -0.00031
Ga4 0.04341 0.00285 -0.00236
Ga5 0.01560 0.00145 -0.00089
Ga6 -0.05017 -0.00195 -0.00089
Ga7 -0.01559 -0.00145 0.00089
Ga8 0.05017 0.00195 0.00089
Ce1 0.01326 -0.00134 0.00164
Ce2 -0.00112 0.00159 0.00042
Ce3 0.00112 -0.00159 -0.00042
Ce4 -0.01326 0.00134 -0.00164
Tm1 -0.02163 -0.00299 -0.00018
Tm2 -0.02361 0.00114 -0.00130
Tm3 -0.02494 0.00162 -0.00147
Tm4 0.02163 0.00299 0.00018
Tm5 0.00148 -0.00132 -0.00062
Tm6 0.02361 -0.00114 0.00130
Tm7 0.00132 0.00224 -0.00019
Tm8 0.02717 -0.00094 -0.00081
Tm9 -0.02716 0.00094 0.00081
Tm10 -0.00132 -0.00224 0.00019
Tm11 0.02494 -0.00162 0.00147
Tm12 -0.00148 0.00132 0.00062
```

### The squeezed cell

Its vectors, as rows in Å, are:

```
 4.8016   0.0000   0.0000
 0.0000   9.3624  -0.0678
 0.0000  -0.7336  13.1912
```

It returned this stress in GPa, positive in tension:

```
-0.7212   0.0000   0.0000
 0.0000  -0.7050   0.0016
 0.0000   0.0016  -0.7203
```

So its pressure is +0.7158 GPa from the relaxed cell's -0.0004, at a volume -1.20% from it. The largest force left on an atom is 2.7 meV/Å. Its displaced cells returned these forces in eV/Å, with the shifts in Å:

```
at rest
Ga1 0.00000 -0.00167 -0.00218
Ga2 0.00000 -0.00082 0.00146
Ga3 0.00001 0.00167 0.00218
Ga4 -0.00004 0.00082 -0.00146
Ga5 0.00000 0.00017 0.00010
Ga6 0.00001 -0.00015 -0.00167
Ga7 0.00002 -0.00017 -0.00010
Ga8 -0.00001 0.00015 0.00167
Ce1 0.00011 0.00000 0.00019
Ce2 -0.00009 -0.00024 0.00014
Ce3 -0.00001 0.00024 -0.00014
Ce4 0.00000 0.00000 -0.00019
Tm1 0.00000 0.00008 -0.00026
Tm2 -0.00001 0.00005 0.00035
Tm3 0.00002 0.00046 -0.00113
Tm4 0.00000 -0.00008 0.00026
Tm5 -0.00002 0.00081 0.00041
Tm6 0.00001 -0.00005 -0.00035
Tm7 -0.00002 0.00080 -0.00076
Tm8 0.00003 -0.00153 -0.00126
Tm9 0.00000 0.00153 0.00126
Tm10 0.00001 -0.00080 0.00076
Tm11 0.00000 -0.00046 0.00113
Tm12 0.00000 -0.00081 -0.00041

Ga1 moved by 0.00685 0.01335 -0.00010
Ga1 -0.03947 -0.07086 -0.00522
Ga2 0.00008 0.00035 -0.00022
Ga3 0.00134 0.00220 -0.00010
Ga4 0.00011 0.00089 -0.00186
Ga5 -0.00042 0.00405 0.00028
Ga6 0.00031 0.00032 -0.00041
Ga7 0.00029 0.00065 0.00046
Ga8 -0.00008 0.00020 0.00121
Ce1 0.00035 -0.00010 -0.00023
Ce2 -0.00060 0.00042 0.00146
Ce3 -0.00094 0.01974 0.00590
Ce4 0.00263 0.00420 0.00225
Tm1 0.00002 -0.00001 -0.00057
Tm2 0.00023 -0.00013 0.00045
Tm3 0.00175 0.01992 -0.01059
Tm4 0.00043 -0.00056 -0.00023
Tm5 -0.00008 0.00046 0.00073
Tm6 0.00069 -0.00058 -0.00174
Tm7 0.00010 0.00090 -0.00106
Tm8 -0.00018 0.00008 -0.00203
Tm9 0.02252 0.01398 0.00850
Tm10 0.00110 -0.00221 -0.00328
Tm11 0.00972 0.00696 0.00628
Tm12 0.00010 -0.00088 0.00000

Ga1 moved by -0.00685 -0.01335 0.00010
Ga1 0.04009 0.06790 0.00054
Ga2 -0.00007 -0.00199 0.00313
Ga3 -0.00134 0.00116 0.00449
Ga4 -0.00019 0.00074 -0.00106
Ga5 0.00038 -0.00370 -0.00007
Ga6 -0.00029 -0.00062 -0.00293
Ga7 -0.00025 -0.00100 -0.00067
Ga8 0.00005 0.00012 0.00212
Ce1 -0.00011 0.00009 0.00061
Ce2 0.00040 -0.00086 -0.00119
Ce3 0.00084 -0.01847 -0.00602
Ce4 -0.00239 -0.00396 -0.00279
Tm1 -0.00002 0.00018 0.00004
Tm2 -0.00025 0.00023 0.00026
Tm3 -0.00161 -0.01993 0.00876
Tm4 -0.00045 0.00036 0.00080
Tm5 0.00005 0.00116 0.00011
Tm6 -0.00067 0.00048 0.00102
Tm7 -0.00013 0.00071 -0.00049
Tm8 0.00026 -0.00315 -0.00044
Tm9 -0.02374 -0.01142 -0.00645
Tm10 -0.00111 0.00058 0.00484
Tm11 -0.00934 -0.00785 -0.00379
Tm12 -0.00010 -0.00076 -0.00082

Ga1 moved by 0.00000 -0.00083 0.01498
Ga1 0.00000 -0.00082 -0.05534
Ga2 0.00000 -0.00342 0.00378
Ga3 0.00001 -0.00093 0.00606
Ga4 -0.00004 0.00034 -0.00172
Ga5 0.00000 0.00074 -0.00045
Ga6 0.00001 0.00118 0.00001
Ga7 0.00002 0.00099 0.00062
Ga8 -0.00001 0.00056 0.00294
Ce1 0.00011 0.00080 -0.00001
Ce2 -0.00009 0.00053 0.00054
Ce3 -0.00001 0.00338 -0.00331
Ce4 0.00000 0.00057 0.00445
Tm1 0.00000 -0.00042 -0.00102
Tm2 -0.00001 0.00121 0.00160
Tm3 0.00002 -0.00993 0.00583
Tm4 0.00000 -0.00156 0.01621
Tm5 -0.00002 0.00165 0.00196
Tm6 0.00001 -0.00022 0.00064
Tm7 -0.00002 0.00128 -0.00007
Tm8 0.00003 -0.00243 -0.00654
Tm9 0.00000 0.00611 0.00790
Tm10 0.00001 -0.00146 0.00050
Tm11 0.00000 0.00281 0.01504
Tm12 0.00000 -0.00095 0.00037

Ga1 moved by 0.00000 0.00083 -0.01498
Ga1 0.00000 -0.00225 0.05171
Ga2 0.00000 0.00179 -0.00086
Ga3 0.00001 0.00423 -0.00170
Ga4 -0.00004 0.00131 -0.00120
Ga5 0.00000 -0.00041 0.00067
Ga6 0.00001 -0.00153 -0.00336
Ga7 0.00002 -0.00135 -0.00086
Ga8 -0.00001 -0.00026 0.00038
Ce1 0.00011 -0.00082 0.00040
Ce2 -0.00009 -0.00094 -0.00026
Ce3 -0.00001 -0.00302 0.00293
Ce4 0.00000 -0.00048 -0.00484
Tm1 0.00000 0.00057 0.00049
Tm2 -0.00001 -0.00110 -0.00093
Tm3 0.00002 0.01055 -0.00803
Tm4 0.00000 0.00135 -0.01686
Tm5 -0.00002 -0.00002 -0.00113
Tm6 0.00001 0.00011 -0.00135
Tm7 -0.00002 0.00035 -0.00143
Tm8 0.00003 -0.00063 0.00399
Tm9 0.00000 -0.00309 -0.00524
Tm10 0.00001 -0.00017 0.00103
Tm11 0.00000 -0.00352 -0.01233
Tm12 0.00000 -0.00067 -0.00120

Ga2 moved by 0.00685 0.01335 -0.00010
Ga1 0.00007 -0.00050 -0.00445
Ga2 -0.03622 -0.05827 0.00768
Ga3 0.00016 0.00174 0.00175
Ga4 -0.00014 0.00184 -0.00295
Ga5 0.00104 0.00296 0.00231
Ga6 -0.00045 -0.00013 -0.00236
Ga7 -0.00025 -0.00018 0.00035
Ga8 0.00025 0.00185 0.00350
Ce1 0.00048 -0.00105 0.00189
Ce2 -0.00003 0.00005 -0.00036
Ce3 -0.00026 0.00254 -0.00050
Ce4 0.01445 0.00341 -0.00470
Tm1 -0.00012 -0.00037 -0.00021
Tm2 0.00055 -0.00133 0.00039
Tm3 0.00048 0.00052 -0.00104
Tm4 -0.00043 0.02110 -0.00248
Tm5 0.00063 -0.00307 -0.00518
Tm6 0.00240 0.00713 0.00156
Tm7 0.00023 0.00061 0.00034
Tm8 -0.00008 -0.00135 -0.00171
Tm9 -0.00006 0.00227 0.00108
Tm10 0.00194 0.01004 0.00763
Tm11 -0.00005 -0.00056 0.00130
Tm12 0.01540 0.01075 -0.00383

Ga2 moved by -0.00685 -0.01335 0.00010
Ga1 -0.00008 -0.00283 0.00010
Ga2 0.03584 0.05693 -0.00508
Ga3 -0.00015 0.00159 0.00260
Ga4 0.00007 -0.00019 0.00002
Ga5 -0.00099 -0.00263 -0.00205
Ga6 0.00050 -0.00017 -0.00098
Ga7 0.00029 -0.00016 -0.00057
Ga8 -0.00030 -0.00158 -0.00015
Ce1 -0.00024 0.00107 -0.00155
Ce2 -0.00017 -0.00052 0.00067
Ce3 0.00025 -0.00207 0.00023
Ce4 -0.01484 -0.00341 0.00446
Tm1 0.00012 0.00053 -0.00031
Tm2 -0.00057 0.00140 0.00040
Tm3 -0.00045 0.00041 -0.00124
Tm4 0.00048 -0.02247 0.00307
Tm5 -0.00069 0.00471 0.00609
Tm6 -0.00263 -0.00748 -0.00246
Tm7 -0.00025 0.00101 -0.00186
Tm8 0.00014 -0.00170 -0.00081
Tm9 0.00007 0.00077 0.00147
Tm10 -0.00200 -0.01104 -0.00583
Tm11 0.00005 -0.00038 0.00099
Tm12 -0.01444 -0.01178 0.00278

Ga2 moved by 0.00000 -0.00083 0.01498
Ga1 0.00000 -0.00362 0.00019
Ga2 0.00000 0.00943 -0.06576
Ga3 0.00001 0.00121 0.00192
Ga4 -0.00004 -0.00088 0.00003
Ga5 0.00000 0.00146 0.00251
Ga6 0.00001 0.00097 -0.00183
Ga7 0.00002 -0.00036 0.00092
Ga8 -0.00001 0.00402 0.00461
Ce1 0.00011 -0.00082 -0.00012
Ce2 -0.00009 0.00050 0.00119
Ce3 -0.00001 -0.00077 -0.00178
Ce4 0.00000 -0.00506 0.01788
Tm1 0.00000 0.00055 -0.00084
Tm2 -0.00001 -0.00041 0.00049
Tm3 0.00002 0.00036 -0.00071
Tm4 0.00000 0.00099 -0.00129
Tm5 -0.00002 -0.00067 0.03010
Tm6 0.00001 -0.00322 0.00324
Tm7 -0.00002 0.00051 0.00062
Tm8 0.00003 -0.00171 -0.00040
Tm9 0.00000 -0.00028 0.00319
Tm10 0.00001 0.00016 0.00333
Tm11 0.00000 -0.00125 0.00027
Tm12 0.00000 -0.00112 0.00224

Ga2 moved by 0.00000 0.00083 -0.01498
Ga1 0.00000 0.00024 -0.00452
Ga2 0.00000 -0.01110 0.06966
Ga3 0.00001 0.00212 0.00244
Ga4 -0.00004 0.00256 -0.00297
Ga5 0.00000 -0.00112 -0.00230
Ga6 0.00001 -0.00125 -0.00151
Ga7 0.00002 0.00000 -0.00114
Ga8 -0.00001 -0.00373 -0.00124
Ce1 0.00011 0.00081 0.00046
Ce2 -0.00009 -0.00093 -0.00089
Ce3 -0.00001 0.00121 0.00172
Ce4 0.00000 0.00483 -0.01785
Tm1 0.00000 -0.00041 0.00032
Tm2 -0.00001 0.00051 0.00024
Tm3 0.00002 0.00058 -0.00156
Tm4 0.00000 -0.00108 0.00180
Tm5 -0.00002 0.00254 -0.03089
Tm6 0.00001 0.00301 -0.00403
Tm7 -0.00002 0.00113 -0.00214
Tm8 0.00003 -0.00138 -0.00214
Tm9 0.00000 0.00335 -0.00064
Tm10 0.00001 -0.00167 -0.00179
Tm11 0.00000 0.00031 0.00197
Tm12 0.00000 -0.00054 -0.00300

Ga5 moved by 0.00685 0.01335 -0.00010
Ga1 -0.00039 0.00224 -0.00143
Ga2 0.00101 0.00196 0.00275
Ga3 0.00028 0.00251 0.00326
Ga4 -0.00031 0.00080 -0.00162
Ga5 -0.03090 -0.09076 0.01742
Ga6 -0.00017 -0.00007 -0.00377
Ga7 0.00035 0.00055 -0.00093
Ga8 0.00011 0.00053 0.00164
Ce1 0.00009 -0.00020 0.00063
Ce2 -0.00014 0.00085 -0.00324
Ce3 0.00966 0.00911 -0.00508
Ce4 0.00171 0.01553 0.00444
Tm1 0.00001 0.00035 -0.00029
Tm2 -0.00019 -0.00026 -0.00029
Tm3 0.00060 0.00506 -0.00177
Tm4 0.00003 -0.00044 -0.00118
Tm5 -0.00015 0.00086 0.00014
Tm6 0.00059 0.00008 0.00050
Tm7 0.00012 0.00058 -0.00030
Tm8 0.00027 -0.00133 -0.00106
Tm9 0.00074 0.04514 -0.00853
Tm10 0.01647 0.00492 -0.00168
Tm11 -0.00011 0.00188 0.00126
Tm12 0.00033 0.00011 -0.00087

Ga5 moved by -0.00685 -0.01335 0.00010
Ga1 0.00041 -0.00552 -0.00290
Ga2 -0.00102 -0.00362 0.00016
Ga3 -0.00026 0.00084 0.00109
Ga4 0.00023 0.00083 -0.00128
Ga5 0.03091 0.09005 -0.01672
Ga6 0.00018 -0.00028 0.00043
Ga7 -0.00031 -0.00087 0.00073
Ga8 -0.00013 -0.00023 0.00170
Ce1 0.00014 0.00020 -0.00025
Ce2 0.00000 -0.00127 0.00356
Ce3 -0.01023 -0.00918 0.00504
Ce4 -0.00165 -0.01618 -0.00508
Tm1 -0.00002 -0.00019 -0.00022
Tm2 0.00017 0.00035 0.00099
Tm3 -0.00035 -0.00397 -0.00033
Tm4 -0.00003 0.00027 0.00174
Tm5 0.00013 0.00076 0.00069
Tm6 -0.00057 -0.00018 -0.00122
Tm7 -0.00016 0.00102 -0.00123
Tm8 -0.00023 -0.00175 -0.00149
Tm9 -0.00093 -0.04014 0.01068
Tm10 -0.01606 -0.00643 0.00291
Tm11 0.00012 -0.00281 0.00100
Tm12 -0.00032 -0.00172 0.00000

Ga5 moved by 0.00000 -0.00083 0.01498
Ga1 0.00000 -0.00170 -0.00277
Ga2 0.00000 0.00147 0.00390
Ga3 0.00001 0.00224 0.00287
Ga4 -0.00004 0.00135 -0.00040
Ga5 0.00000 0.02461 -0.05551
Ga6 0.00001 -0.00258 0.00009
Ga7 0.00002 -0.00117 -0.00104
Ga8 -0.00001 0.00030 0.00173
Ce1 0.00011 -0.00138 0.00100
Ce2 -0.00009 -0.00782 0.02110
Ce3 -0.00001 0.00006 0.00194
Ce4 0.00000 0.00179 0.00168
Tm1 0.00000 0.00002 0.00032
Tm2 -0.00001 -0.00142 0.00017
Tm3 0.00002 0.00114 0.00336
Tm4 0.00000 -0.00039 0.00162
Tm5 -0.00002 0.00156 -0.00070
Tm6 0.00001 -0.00004 0.00008
Tm7 -0.00002 0.00088 -0.00033
Tm8 0.00003 -0.00156 -0.00174
Tm9 0.00000 -0.00511 0.00293
Tm10 0.00001 -0.00808 0.02000
Tm11 0.00000 -0.00142 0.00199
Tm12 0.00000 -0.00274 -0.00229

Ga5 moved by 0.00000 0.00083 -0.01498
Ga1 0.00000 -0.00160 -0.00159
Ga2 0.00000 -0.00310 -0.00102
Ga3 0.00001 0.00107 0.00145
Ga4 -0.00004 0.00030 -0.00253
Ga5 0.00000 -0.02418 0.05542
Ga6 0.00001 0.00228 -0.00345
Ga7 0.00002 0.00079 0.00082
Ga8 -0.00001 0.00001 0.00161
Ce1 0.00011 0.00136 -0.00063
Ce2 -0.00009 0.00702 -0.01982
Ce3 -0.00001 0.00045 -0.00240
Ce4 0.00000 -0.00185 -0.00210
Tm1 0.00000 0.00015 -0.00083
Tm2 -0.00001 0.00154 0.00054
Tm3 0.00002 -0.00006 -0.00550
Tm4 0.00000 0.00022 -0.00109
Tm5 -0.00002 0.00006 0.00155
Tm6 0.00001 -0.00006 -0.00077
Tm7 -0.00002 0.00076 -0.00120
Tm8 0.00003 -0.00150 -0.00079
Tm9 0.00000 0.00809 -0.00026
Tm10 0.00001 0.00668 -0.01892
Tm11 0.00000 0.00052 0.00028
Tm12 0.00000 0.00107 0.00123

Ga6 moved by 0.00685 0.01335 -0.00010
Ga1 0.00030 -0.00121 -0.00096
Ga2 -0.00047 -0.00081 0.00245
Ga3 -0.00006 0.00171 0.00255
Ga4 0.00023 0.00256 0.00207
Ga5 -0.00019 0.00027 -0.00205
Ga6 -0.04019 -0.06209 -0.00979
Ga7 0.00014 0.00021 0.00004
Ga8 0.00257 0.00449 -0.00042
Ce1 -0.00013 -0.00038 -0.00132
Ce2 0.00004 0.00041 -0.00055
Ce3 -0.00007 -0.00054 0.00121
Ce4 0.00088 -0.00169 -0.00304
Tm1 0.00001 0.00235 -0.00183
Tm2 0.01730 0.00570 0.00560
Tm3 0.00040 0.00078 -0.00123
Tm4 0.01871 0.01179 0.00538
Tm5 0.00005 0.00113 0.00250
Tm6 0.00053 0.01200 -0.00897
Tm7 0.00038 0.00079 -0.00091
Tm8 -0.00005 -0.00120 -0.00062
Tm9 -0.00044 -0.00162 0.00388
Tm10 0.00002 0.00234 0.00409
Tm11 0.00020 -0.00009 0.00032
Tm12 -0.00015 0.02309 0.00158

Ga6 moved by -0.00685 -0.01335 0.00010
Ga1 -0.00030 -0.00215 -0.00340
Ga2 0.00049 -0.00087 0.00047
Ga3 0.00007 0.00162 0.00182
Ga4 -0.00032 -0.00090 -0.00499
Ga5 0.00017 0.00006 0.00228
Ga6 0.03983 0.06218 0.00680
Ga7 -0.00010 -0.00055 -0.00025
Ga8 -0.00254 -0.00416 0.00371
Ce1 0.00036 0.00040 0.00169
Ce2 -0.00021 -0.00088 0.00085
Ce3 0.00005 0.00102 -0.00152
Ce4 -0.00089 0.00169 0.00265
Tm1 -0.00005 -0.00216 0.00124
Tm2 -0.01786 -0.00570 -0.00506
Tm3 -0.00036 0.00015 -0.00106
Tm4 -0.01764 -0.01143 -0.00458
Tm5 -0.00008 0.00049 -0.00170
Tm6 -0.00062 -0.01153 0.00799
Tm7 -0.00040 0.00081 -0.00062
Tm8 0.00011 -0.00186 -0.00190
Tm9 0.00042 0.00468 -0.00150
Tm10 -0.00012 -0.00407 -0.00247
Tm11 -0.00020 -0.00081 0.00196
Tm12 0.00019 -0.02600 -0.00242

Ga6 moved by 0.00000 -0.00083 0.01498
Ga1 0.00000 -0.00026 -0.00047
Ga2 0.00000 -0.00162 0.00119
Ga3 0.00001 0.00117 0.00339
Ga4 -0.00004 0.00277 0.00133
Ga5 0.00000 -0.00219 0.00189
Ga6 0.00001 -0.00624 -0.08248
Ga7 0.00002 -0.00023 -0.00006
Ga8 -0.00001 -0.00239 0.00447
Ce1 0.00011 0.00096 -0.00123
Ce2 -0.00009 -0.00017 0.00062
Ce3 -0.00001 0.00133 -0.00006
Ce4 0.00000 -0.00110 0.00132
Tm1 0.00000 -0.00044 0.00711
Tm2 -0.00001 0.00629 0.01414
Tm3 0.00002 0.00039 -0.00030
Tm4 0.00000 0.00270 0.00149
Tm5 -0.00002 0.00364 0.00308
Tm6 0.00001 -0.00149 0.00130
Tm7 -0.00002 0.00000 -0.00026
Tm8 0.00003 -0.00169 -0.00313
Tm9 0.00000 0.00276 0.04283
Tm10 0.00001 0.00236 0.00348
Tm11 0.00000 0.00001 0.00118
Tm12 0.00000 -0.00656 -0.00085

Ga6 moved by 0.00000 0.00083 -0.01498
Ga1 0.00000 -0.00305 -0.00385
Ga2 0.00000 -0.00005 0.00172
Ga3 0.00001 0.00218 0.00094
Ga4 -0.00004 -0.00115 -0.00430
Ga5 0.00000 0.00252 -0.00166
Ga6 0.00001 0.00578 0.07800
Ga7 0.00002 -0.00011 -0.00015
Ga8 -0.00001 0.00274 -0.00118
Ce1 0.00011 -0.00098 0.00167
Ce2 -0.00009 -0.00029 -0.00029
Ce3 -0.00001 -0.00087 -0.00026
Ce4 0.00000 0.00109 -0.00171
Tm1 0.00000 0.00070 -0.00835
Tm2 -0.00001 -0.00645 -0.01364
Tm3 0.00002 0.00054 -0.00197
Tm4 0.00000 -0.00298 -0.00103
Tm5 -0.00002 -0.00205 -0.00226
Tm6 0.00001 0.00155 -0.00201
Tm7 -0.00002 0.00162 -0.00129
Tm8 0.00003 -0.00135 0.00062
Tm9 0.00000 0.00053 -0.03832
Tm10 0.00001 -0.00405 -0.00178
Tm11 0.00000 -0.00096 0.00108
Tm12 0.00000 0.00510 0.00005

Ce1 moved by 0.00685 0.01335 -0.00010
Ga1 0.00024 -0.00176 -0.00146
Ga2 0.00036 -0.00188 0.00067
Ga3 0.00262 0.00583 0.00277
Ga4 0.01440 0.00418 -0.00564
Ga5 -0.00003 -0.00005 -0.00110
Ga6 -0.00024 -0.00051 -0.00079
Ga7 0.00173 0.01538 0.00225
Ga8 0.00088 -0.00156 0.00056
Ce1 -0.03538 -0.06180 0.00114
Ce2 0.00980 -0.00711 0.00298
Ce3 0.00061 0.00002 0.00160
Ce4 -0.00070 0.00167 -0.00033
Tm1 0.00583 0.00920 0.01180
Tm2 -0.00025 0.00353 0.00265
Tm3 0.00047 0.00257 -0.00631
Tm4 0.00052 -0.00114 0.00063
Tm5 -0.00031 0.00945 -0.00837
Tm6 0.00024 0.00000 -0.00037
Tm7 -0.00201 0.00361 -0.00148
Tm8 -0.00004 0.01577 -0.00355
Tm9 0.00011 0.00154 0.00096
Tm10 0.00013 -0.00038 0.00124
Tm11 -0.00011 0.00393 0.00044
Tm12 0.00111 -0.00049 -0.00027

Ce1 moved by -0.00685 -0.01335 0.00010
Ga1 -0.00025 -0.00159 -0.00290
Ga2 -0.00033 0.00027 0.00223
Ga3 -0.00242 -0.00227 0.00148
Ga4 -0.01477 -0.00258 0.00297
Ga5 0.00003 0.00036 0.00136
Ga6 0.00023 0.00022 -0.00249
Ga7 -0.00168 -0.01629 -0.00273
Ga8 -0.00086 0.00179 0.00272
Ce1 0.03576 0.06180 -0.00099
Ce2 -0.01013 0.00688 -0.00266
Ce3 -0.00057 0.00042 -0.00205
Ce4 0.00058 -0.00173 -0.00010
Tm1 -0.00563 -0.00889 -0.01216
Tm2 0.00021 -0.00331 -0.00178
Tm3 -0.00052 -0.00162 0.00411
Tm4 -0.00050 0.00098 -0.00009
Tm5 0.00031 -0.00775 0.00929
Tm6 -0.00028 -0.00010 -0.00029
Tm7 0.00199 -0.00219 -0.00005
Tm8 0.00001 -0.01857 0.00095
Tm9 -0.00010 0.00152 0.00159
Tm10 -0.00012 -0.00122 0.00028
Tm11 0.00011 -0.00500 0.00182
Tm12 -0.00109 -0.00111 -0.00051

Ce1 moved by 0.00000 -0.00083 0.01498
Ga1 0.00000 -0.00214 -0.00245
Ga2 0.00000 0.00118 0.00133
Ga3 0.00001 0.00426 0.00689
Ga4 -0.00004 -0.00462 0.01664
Ga5 0.00000 0.00066 0.00105
Ga6 0.00001 -0.00178 -0.00322
Ga7 0.00002 0.00426 0.00191
Ga8 -0.00001 -0.00297 0.00306
Ce1 0.00012 0.00447 -0.08592
Ce2 -0.00009 0.00766 0.01202
Ce3 -0.00001 -0.00009 -0.00019
Ce4 0.00000 -0.00020 0.00234
Tm1 0.00000 0.00620 0.00495
Tm2 -0.00001 0.00321 0.01933
Tm3 0.00002 -0.00393 0.01635
Tm4 0.00000 0.00023 0.00022
Tm5 -0.00002 -0.01273 0.00660
Tm6 0.00001 -0.00135 0.00103
Tm7 -0.00002 0.00421 -0.00387
Tm8 0.00003 -0.00510 -0.00344
Tm9 0.00000 0.00183 0.00025
Tm10 0.00001 -0.00132 0.00169
Tm11 0.00000 -0.00004 0.00451
Tm12 0.00000 -0.00189 -0.00108

Ce1 moved by 0.00000 0.00083 -0.01498
Ga1 0.00000 -0.00120 -0.00189
Ga2 0.00000 -0.00282 0.00160
Ga3 0.00001 -0.00097 -0.00263
Ga4 -0.00004 0.00582 -0.01906
Ga5 0.00000 -0.00036 -0.00079
Ga6 0.00001 0.00157 -0.00003
Ga7 0.00002 -0.00449 -0.00214
Ga8 -0.00001 0.00318 0.00025
Ce1 0.00011 -0.00416 0.08591
Ce2 -0.00009 -0.00819 -0.01151
Ce3 -0.00001 0.00052 -0.00026
Ce4 0.00000 0.00018 -0.00276
Tm1 0.00000 -0.00595 -0.00558
Tm2 -0.00001 -0.00301 -0.01811
Tm3 0.00002 0.00506 -0.01911
Tm4 0.00000 -0.00040 0.00028
Tm5 -0.00002 0.01411 -0.00568
Tm6 0.00001 0.00129 -0.00177
Tm7 -0.00002 -0.00261 0.00241
Tm8 0.00003 0.00208 0.00081
Tm9 0.00000 0.00123 0.00231
Tm10 0.00001 -0.00029 -0.00017
Tm11 0.00000 -0.00088 -0.00220
Tm12 0.00000 0.00027 0.00011

Ce2 moved by 0.00685 0.01335 -0.00010
Ga1 -0.00049 -0.00106 -0.00146
Ga2 0.00008 -0.00054 0.00210
Ga3 -0.00094 0.02113 0.00622
Ga4 -0.00024 0.00312 -0.00219
Ga5 -0.00008 0.00115 -0.00648
Ga6 0.00013 0.00047 -0.00159
Ga7 0.00962 0.00885 0.00023
Ga8 -0.00006 -0.00063 0.00260
Ce1 0.01030 -0.00713 0.00671
Ce2 -0.02994 -0.05035 -0.00177
Ce3 0.00603 -0.00033 0.00742
Ce4 0.00058 -0.00024 -0.00060
Tm1 -0.00055 -0.00021 0.00043
Tm2 0.00041 0.00032 0.00160
Tm3 0.00474 0.00524 -0.00804
Tm4 -0.00049 -0.00024 -0.00124
Tm5 -0.00041 -0.00042 0.00165
Tm6 0.00007 -0.00079 -0.00020
Tm7 -0.00089 0.00852 -0.01104
Tm8 0.00132 0.00154 -0.00167
Tm9 0.00019 -0.00101 0.00238
Tm10 0.00052 -0.00185 -0.00029
Tm11 -0.00013 0.01318 0.00481
Tm12 0.00023 0.00130 0.00042

Ce2 moved by -0.00685 -0.01335 0.00010
Ga1 0.00051 -0.00234 -0.00283
Ga2 -0.00007 -0.00112 0.00080
Ga3 0.00084 -0.01703 -0.00166
Ga4 0.00022 -0.00149 -0.00070
Ga5 0.00006 -0.00093 0.00689
Ga6 -0.00011 -0.00082 -0.00177
Ga7 -0.01023 -0.00951 -0.00043
Ga8 0.00006 0.00093 0.00072
Ce1 -0.00978 0.00676 -0.00652
Ce2 0.02978 0.04967 0.00176
Ce3 -0.00599 0.00123 -0.00771
Ce4 -0.00065 0.00013 0.00003
Tm1 0.00054 0.00042 -0.00094
Tm2 -0.00042 -0.00021 -0.00082
Tm3 -0.00446 -0.00403 0.00550
Tm4 0.00050 0.00011 0.00179
Tm5 0.00042 0.00209 -0.00081
Tm6 -0.00005 0.00068 -0.00040
Tm7 0.00096 -0.00693 0.00966
Tm8 -0.00131 -0.00455 -0.00088
Tm9 -0.00017 0.00405 0.00021
Tm10 -0.00053 0.00022 0.00181
Tm11 0.00013 -0.01445 -0.00249
Tm12 -0.00023 -0.00287 -0.00123

Ce2 moved by 0.00000 -0.00083 0.01498
Ga1 0.00000 -0.00019 -0.00172
Ga2 0.00000 -0.00141 0.00244
Ga3 0.00001 0.00703 -0.00088
Ga4 -0.00004 0.00023 -0.00306
Ga5 0.00000 -0.00348 0.02034
Ga6 0.00001 -0.00096 -0.00124
Ga7 0.00002 -0.00644 0.00164
Ga8 -0.00001 0.00174 0.00180
Ce1 0.00011 0.00372 0.01169
Ce2 -0.00010 0.00057 -0.04609
Ce3 -0.00001 0.00881 0.00893
Ce4 0.00000 0.00202 -0.00016
Tm1 0.00000 0.00127 -0.00094
Tm2 -0.00001 0.00056 0.00046
Tm3 0.00002 -0.00534 0.00109
Tm4 0.00000 0.00058 -0.00007
Tm5 -0.00002 0.00131 -0.00244
Tm6 0.00001 -0.00031 -0.00008
Tm7 -0.00002 -0.00899 0.00862
Tm8 0.00003 0.00062 -0.00187
Tm9 0.00000 0.00247 0.00059
Tm10 0.00001 -0.00127 0.00118
Tm11 0.00000 -0.00139 0.00181
Tm12 0.00000 -0.00114 -0.00203

Ce2 moved by 0.00000 0.00083 -0.01498
Ga1 0.00000 -0.00309 -0.00261
Ga2 0.00000 -0.00023 0.00051
Ga3 0.00001 -0.00392 0.00512
Ga4 -0.00004 0.00137 0.00039
Ga5 0.00000 0.00399 -0.02099
Ga6 0.00001 0.00068 -0.00205
Ga7 0.00002 0.00601 -0.00203
Ga8 -0.00001 -0.00142 0.00155
Ce1 0.00011 -0.00368 -0.01134
Ce2 -0.00009 -0.00108 0.04665
Ce3 -0.00001 -0.00837 -0.00885
Ce4 0.00000 -0.00205 -0.00053
Tm1 0.00000 -0.00104 0.00043
Tm2 -0.00001 -0.00045 0.00034
Tm3 0.00002 0.00639 -0.00319
Tm4 0.00000 -0.00072 0.00058
Tm5 -0.00002 0.00038 0.00327
Tm6 0.00001 0.00019 -0.00056
Tm7 -0.00002 0.01055 -0.01011
Tm8 0.00003 -0.00368 -0.00069
Tm9 0.00000 0.00058 0.00205
Tm10 0.00001 -0.00034 0.00034
Tm11 0.00000 0.00037 0.00057
Tm12 0.00000 -0.00045 0.00116

Tm1 moved by 0.00685 0.01335 -0.00010
Ga1 0.00002 -0.00177 -0.00263
Ga2 -0.00012 -0.00127 0.00186
Ga3 0.00045 0.00117 0.00080
Ga4 -0.00043 0.02202 0.00074
Ga5 0.00001 0.00044 0.00006
Ga6 0.00001 0.00212 -0.00210
Ga7 0.00006 -0.00051 -0.00041
Ga8 0.01870 0.01201 0.00497
Ce1 0.00572 0.00893 0.00595
Ce2 -0.00065 -0.00055 0.00113
Ce3 -0.00051 0.00008 0.00044
Ce4 0.00052 -0.00105 0.00004
Tm1 -0.04708 -0.07710 0.00268
Tm2 0.01418 0.00275 -0.01490
Tm3 0.00092 -0.00018 -0.00008
Tm4 -0.00015 -0.00040 -0.00216
Tm5 0.00191 0.00654 0.00050
Tm6 -0.00101 0.01280 0.01344
Tm7 0.00062 0.01213 -0.00542
Tm8 0.00671 0.00274 -0.00966
Tm9 0.00031 0.00262 0.00314
Tm10 0.00017 -0.00099 0.00060
Tm11 -0.00007 -0.00069 0.00205
Tm12 -0.00031 -0.00182 -0.00106

Tm1 moved by -0.00685 -0.01335 0.00010
Ga1 -0.00002 -0.00159 -0.00174
Ga2 0.00011 -0.00037 0.00105
Ga3 -0.00043 0.00211 0.00367
Ga4 0.00048 -0.02163 -0.00355
Ga5 -0.00002 -0.00010 0.00014
Ga6 -0.00004 -0.00241 -0.00124
Ga7 -0.00001 0.00018 0.00019
Ga8 -0.01765 -0.01119 -0.00137
Ce1 -0.00575 -0.00906 -0.00581
Ce2 0.00046 0.00008 -0.00091
Ce3 0.00049 0.00039 -0.00070
Ce4 -0.00051 0.00107 -0.00041
Tm1 0.04638 0.07759 -0.00358
Tm2 -0.01463 -0.00246 0.01572
Tm3 -0.00086 0.00112 -0.00220
Tm4 0.00013 0.00024 0.00267
Tm5 -0.00191 -0.00499 0.00031
Tm6 0.00102 -0.01268 -0.01383
Tm7 -0.00065 -0.01018 0.00372
Tm8 -0.00646 -0.00586 0.00706
Tm9 -0.00032 0.00042 -0.00062
Tm10 -0.00017 -0.00063 0.00089
Tm11 0.00005 -0.00024 0.00029
Tm12 0.00032 0.00020 0.00024

Tm1 moved by 0.00000 -0.00083 0.01498
Ga1 0.00000 -0.00201 -0.00291
Ga2 0.00000 -0.00074 0.00086
Ga3 0.00001 0.00122 0.01814
Ga4 -0.00004 -0.00363 -0.00334
Ga5 0.00000 0.00013 0.00069
Ga6 0.00001 -0.00203 0.00631
Ga7 0.00002 -0.00176 0.00117
Ga8 -0.00001 0.00498 0.00300
Ce1 0.00011 0.01288 0.00599
Ce2 -0.00009 0.00051 -0.00055
Ce3 -0.00001 -0.00146 -0.00062
Ce4 0.00000 0.00048 -0.00021
Tm1 0.00000 0.00790 -0.05972
Tm2 -0.00001 -0.01166 0.01808
Tm3 0.00002 0.00050 0.00099
Tm4 0.00000 -0.00278 -0.00015
Tm5 -0.00002 0.00011 -0.00240
Tm6 0.00001 0.01136 0.00798
Tm7 -0.00002 -0.00406 0.00058
Tm8 0.00003 -0.01304 0.00610
Tm9 0.00000 0.00244 -0.00180
Tm10 0.00001 -0.00011 0.00147
Tm11 0.00000 -0.00061 0.00148
Tm12 0.00000 0.00137 -0.00114

Tm1 moved by 0.00000 0.00083 -0.01498
Ga1 0.00000 -0.00133 -0.00142
Ga2 0.00000 -0.00089 0.00205
Ga3 0.00001 0.00208 -0.01505
Ga4 -0.00004 0.00535 0.00036
Ga5 0.00000 0.00023 -0.00046
Ga6 0.00001 0.00160 -0.00901
Ga7 0.00002 0.00145 -0.00140
Ga8 -0.00001 -0.00475 0.00025
Ce1 0.00011 -0.01297 -0.00532
Ce2 -0.00009 -0.00105 0.00086
Ce3 -0.00001 0.00193 0.00030
Ce4 0.00000 -0.00047 -0.00016
Tm1 0.00000 -0.00792 0.05937
Tm2 -0.00001 0.01172 -0.01742
Tm3 0.00002 0.00043 -0.00338
Tm4 0.00000 0.00260 0.00065
Tm5 -0.00002 0.00157 0.00320
Tm6 0.00001 -0.01132 -0.00854
Tm7 -0.00002 0.00573 -0.00209
Tm8 0.00003 0.01030 -0.00856
Tm9 0.00000 0.00060 0.00449
Tm10 0.00001 -0.00151 0.00014
Tm11 0.00000 -0.00037 0.00079
Tm12 0.00000 -0.00302 0.00035

Tm2 moved by 0.00685 0.01335 -0.00010
Ga1 0.00024 -0.00184 -0.00117
Ga2 0.00055 -0.00215 0.00094
Ga3 0.00069 0.00115 0.00200
Ga4 0.00236 0.00800 -0.00388
Ga5 -0.00017 -0.00014 -0.00121
Ga6 0.01792 0.00560 0.00435
Ga7 0.00059 -0.00005 -0.00010
Ga8 0.00055 0.01225 0.00084
Ce1 -0.00011 0.00345 0.00306
Ce2 0.00032 0.00002 0.00062
Ce3 0.00006 -0.00049 -0.00043
Ce4 0.00024 0.00004 -0.00135
Tm1 0.01462 0.00268 -0.01067
Tm2 -0.04374 -0.06959 0.00686
Tm3 -0.00015 0.00128 -0.00162
Tm4 -0.00103 0.01273 0.01113
Tm5 0.00052 0.01497 0.00352
Tm6 -0.00087 -0.00210 0.00006
Tm7 -0.00015 0.00386 0.00059
Tm8 0.00006 -0.00329 -0.00073
Tm9 0.00102 0.00253 0.00066
Tm10 0.00011 0.00150 -0.00416
Tm11 -0.00036 -0.00025 0.00116
Tm12 0.00674 0.00983 -0.01046

Tm2 moved by -0.00685 -0.01335 0.00010
Ga1 -0.00024 -0.00150 -0.00319
Ga2 -0.00057 0.00059 0.00191
Ga3 -0.00067 0.00219 0.00237
Ga4 -0.00267 -0.00654 0.00091
Ga5 0.00018 0.00049 0.00146
Ga6 -0.01724 -0.00580 -0.00746
Ga7 -0.00056 -0.00029 -0.00013
Ga8 -0.00060 -0.01140 0.00226
Ce1 0.00034 -0.00346 -0.00263
Ce2 -0.00051 -0.00049 -0.00032
Ce3 -0.00007 0.00099 0.00011
Ce4 -0.00026 -0.00005 0.00102
Tm1 -0.01419 -0.00260 0.01010
Tm2 0.04315 0.06955 -0.00632
Tm3 0.00019 -0.00037 -0.00067
Tm4 0.00101 -0.01270 -0.01040
Tm5 -0.00054 -0.01379 -0.00287
Tm6 0.00090 0.00213 -0.00082
Tm7 0.00013 -0.00225 -0.00214
Tm8 -0.00002 0.00027 -0.00180
Tm9 -0.00101 0.00049 0.00189
Tm10 -0.00005 -0.00307 0.00574
Tm11 0.00036 -0.00068 0.00112
Tm12 -0.00706 -0.01172 0.00986

Tm2 moved by 0.00000 -0.00083 0.01498
Ga1 0.00000 -0.00155 -0.00096
Ga2 0.00000 -0.00071 0.00162
Ga3 0.00001 0.00016 0.00310
Ga4 -0.00004 0.00256 0.00246
Ga5 0.00000 -0.00055 -0.00001
Ga6 0.00001 0.00574 0.01230
Ga7 0.00002 0.00079 0.00038
Ga8 -0.00001 -0.01002 0.00286
Ce1 0.00011 0.00244 0.01875
Ce2 -0.00009 0.00109 0.00027
Ce3 -0.00001 0.00041 0.00012
Ce4 0.00000 -0.00006 0.00127
Tm1 0.00000 -0.01708 0.01727
Tm2 -0.00001 0.01102 -0.08982
Tm3 0.00002 0.00070 -0.00272
Tm4 0.00000 0.01463 0.00874
Tm5 -0.00002 0.00568 0.00059
Tm6 0.00001 0.00059 0.00209
Tm7 -0.00002 -0.00113 -0.00012
Tm8 0.00003 0.00120 -0.00456
Tm9 0.00000 0.00165 0.00063
Tm10 0.00001 -0.00644 0.02150
Tm11 0.00000 0.00015 0.00051
Tm12 0.00000 -0.01124 0.00374

Tm2 moved by 0.00000 0.00083 -0.01498
Ga1 0.00000 -0.00180 -0.00338
Ga2 0.00000 -0.00086 0.00131
Ga3 0.00001 0.00318 0.00125
Ga4 -0.00004 -0.00110 -0.00535
Ga5 0.00000 0.00085 0.00028
Ga6 0.00001 -0.00571 -0.01541
Ga7 0.00002 -0.00114 -0.00057
Ga8 -0.00001 0.01044 0.00051
Ce1 0.00012 -0.00250 -0.01861
Ce2 -0.00010 -0.00157 0.00006
Ce3 -0.00001 0.00009 -0.00041
Ce4 0.00000 0.00003 -0.00167
Tm1 0.00000 0.01735 -0.01762
Tm2 -0.00001 -0.01116 0.08951
Tm3 0.00002 0.00018 0.00044
Tm4 0.00000 -0.01451 -0.00813
Tm5 -0.00002 -0.00402 0.00025
Tm6 0.00001 -0.00069 -0.00288
Tm7 -0.00002 0.00279 -0.00142
Tm8 0.00003 -0.00430 0.00205
Tm9 0.00000 0.00136 0.00172
Tm10 0.00001 0.00464 -0.01904
Tm11 0.00000 -0.00105 0.00180
Tm12 0.00000 0.00950 -0.00467

Tm3 moved by 0.00685 0.01335 -0.00010
Ga1 0.00167 0.01878 -0.01054
Ga2 0.00046 -0.00075 0.00135
Ga3 0.00968 0.00911 0.00543
Ga4 -0.00009 0.00073 -0.00215
Ga5 0.00039 0.00463 0.00083
Ga6 0.00039 0.00015 -0.00173
Ga7 -0.00008 0.00219 -0.00084
Ga8 0.00019 0.00052 0.00212
Ce1 0.00058 0.00206 -0.00375
Ce2 0.00446 0.00434 -0.00474
Ce3 -0.00013 0.01386 -0.00019
Ce4 -0.00011 0.00449 0.00039
Tm1 0.00088 -0.00059 -0.00029
Tm2 -0.00018 0.00088 0.00064
Tm3 -0.02540 -0.06675 0.00213
Tm4 -0.00006 -0.00030 0.00015
Tm5 -0.00003 0.00097 0.00058
Tm6 -0.00035 0.00017 0.00022
Tm7 0.00003 0.00031 -0.00009
Tm8 -0.00005 0.00653 0.00961
Tm9 0.00696 -0.00171 -0.00650
Tm10 0.00017 0.00072 0.00532
Tm11 0.00014 0.00021 0.00276
Tm12 0.00047 -0.00051 -0.00070

Tm3 moved by -0.00685 -0.01335 0.00010
Ga1 -0.00169 -0.02110 0.00559
Ga2 -0.00047 -0.00086 0.00154
Ga3 -0.00938 -0.00567 -0.00086
Ga4 0.00001 0.00092 -0.00076
Ga5 -0.00056 -0.00441 -0.00069
Ga6 -0.00038 -0.00048 -0.00162
Ga7 0.00015 -0.00249 0.00064
Ga8 -0.00021 -0.00022 0.00121
Ce1 -0.00035 -0.00214 0.00427
Ce2 -0.00478 -0.00496 0.00522
Ce3 0.00013 -0.01372 -0.00014
Ce4 0.00011 -0.00445 -0.00083
Tm1 -0.00090 0.00072 -0.00025
Tm2 0.00017 -0.00078 0.00006
Tm3 0.02515 0.06708 -0.00436
Tm4 0.00006 0.00016 0.00039
Tm5 -0.00002 0.00066 0.00025
Tm6 0.00037 -0.00026 -0.00089
Tm7 -0.00004 0.00131 -0.00146
Tm8 0.00010 -0.00958 -0.01197
Tm9 -0.00673 0.00473 0.00894
Tm10 -0.00018 -0.00229 -0.00369
Tm11 -0.00009 -0.00103 -0.00043
Tm12 -0.00048 -0.00114 -0.00016

Tm3 moved by 0.00000 -0.00083 0.01498
Ga1 0.00000 -0.01350 0.00461
Ga2 0.00000 -0.00071 0.00189
Ga3 0.00001 0.00705 0.01618
Ga4 -0.00004 0.00098 -0.00226
Ga5 0.00000 -0.00095 0.00437
Ga6 0.00001 -0.00026 -0.00084
Ga7 0.00002 -0.00016 0.00080
Ga8 -0.00001 -0.00078 0.00164
Ce1 0.00011 -0.00586 0.01812
Ce2 -0.00009 -0.00813 0.00209
Ce3 -0.00001 0.00346 0.00071
Ce4 0.00000 -0.00101 0.00311
Tm1 0.00000 0.00134 0.00196
Tm2 -0.00001 -0.00055 -0.00129
Tm3 0.00002 0.00725 -0.10472
Tm4 0.00000 0.00087 0.00070
Tm5 -0.00002 0.00141 0.00084
Tm6 0.00001 -0.00004 -0.00104
Tm7 -0.00002 0.00024 0.00014
Tm8 0.00003 0.01306 0.01083
Tm9 0.00000 -0.00811 0.01648
Tm10 0.00001 0.00391 0.02528
Tm11 0.00000 0.00127 0.00132
Tm12 0.00000 -0.00080 -0.00091

Tm3 moved by 0.00000 0.00083 -0.01498
Ga1 0.00000 0.01060 -0.00905
Ga2 0.00000 -0.00093 0.00102
Ga3 0.00001 -0.00352 -0.01143
Ga4 -0.00004 0.00063 -0.00067
Ga5 0.00000 0.00117 -0.00430
Ga6 0.00001 -0.00004 -0.00251
Ga7 0.00002 -0.00016 -0.00103
Ga8 -0.00001 0.00110 0.00169
Ce1 0.00011 0.00573 -0.01719
Ce2 -0.00009 0.00760 -0.00194
Ce3 -0.00001 -0.00299 -0.00102
Ce4 0.00000 0.00106 -0.00344
Tm1 0.00000 -0.00116 -0.00255
Tm2 -0.00001 0.00064 0.00196
Tm3 0.00002 -0.00686 0.10276
Tm4 0.00000 -0.00114 -0.00011
Tm5 -0.00002 0.00018 -0.00004
Tm6 0.00001 -0.00005 0.00032
Tm7 -0.00002 0.00136 -0.00164
Tm8 0.00003 -0.01575 -0.01315
Tm9 0.00000 0.01137 -0.01420
Tm10 0.00001 -0.00576 -0.02453
Tm11 0.00000 -0.00224 0.00094
Tm12 0.00000 -0.00083 0.00011

Tm5 moved by 0.00685 0.01335 -0.00010
Ga1 -0.00006 -0.00204 -0.00146
Ga2 0.00066 -0.00469 -0.00046
Ga3 0.00010 0.00161 0.00206
Ga4 0.01538 0.01240 -0.00120
Ga5 -0.00015 0.00023 0.00080
Ga6 0.00007 0.00017 0.00086
Ga7 0.00033 0.00076 -0.00177
Ga8 -0.00016 0.02399 -0.00216
Ce1 -0.00020 0.00864 -0.01147
Ce2 -0.00051 -0.00152 0.00054
Ce3 0.00021 0.00231 -0.00036
Ce4 0.00112 0.00031 -0.00116
Tm1 0.00192 0.00583 -0.00058
Tm2 0.00051 0.01464 0.00555
Tm3 0.00001 0.00064 -0.00060
Tm4 -0.00031 -0.00108 0.00217
Tm5 -0.04506 -0.07334 0.00075
Tm6 0.00670 0.01060 -0.00890
Tm7 0.01471 -0.00063 0.01007
Tm8 -0.00094 -0.00212 0.00134
Tm9 -0.00024 0.00004 0.00070
Tm10 -0.00006 -0.00121 -0.00332
Tm11 0.00047 -0.00016 0.00118
Tm12 0.00548 0.00461 0.00739

Tm5 moved by -0.00685 -0.01335 0.00010
Ga1 0.00007 -0.00134 -0.00288
Ga2 -0.00066 0.00303 0.00323
Ga3 -0.00010 0.00173 0.00233
Ga4 -0.01446 -0.01018 -0.00190
Ga5 0.00014 0.00012 -0.00055
Ga6 -0.00006 -0.00047 -0.00420
Ga7 -0.00032 -0.00105 0.00151
Ga8 0.00018 -0.02502 0.00550
Ce1 0.00038 -0.00856 0.01158
Ce2 0.00033 0.00101 -0.00019
Ce3 -0.00024 -0.00185 0.00000
Ce4 -0.00109 -0.00028 0.00073
Tm1 -0.00190 -0.00569 0.00005
Tm2 -0.00054 -0.01415 -0.00469
Tm3 0.00002 0.00032 -0.00170
Tm4 0.00031 0.00090 -0.00164
Tm5 0.04472 0.07556 0.00025
Tm6 -0.00710 -0.01096 0.00845
Tm7 -0.01515 0.00233 -0.01155
Tm8 0.00102 -0.00096 -0.00393
Tm9 0.00021 0.00301 0.00182
Tm10 0.00008 -0.00041 0.00481
Tm11 -0.00048 -0.00079 0.00111
Tm12 -0.00534 -0.00630 -0.00813

Tm5 moved by 0.00000 -0.00083 0.01498
Ga1 0.00000 -0.00130 -0.00065
Ga2 0.00000 -0.00682 0.03259
Ga3 0.00001 0.00212 0.00300
Ga4 -0.00004 -0.00357 0.00102
Ga5 0.00000 -0.00015 -0.00109
Ga6 0.00001 0.00220 0.00097
Ga7 0.00002 -0.00073 -0.00191
Ga8 -0.00001 0.00100 0.00162
Ce1 0.00011 -0.01031 0.00647
Ce2 -0.00009 0.00117 -0.00264
Ce3 -0.00001 0.00096 -0.00166
Ce4 0.00000 0.00012 -0.00076
Tm1 0.00000 -0.00018 -0.00304
Tm2 -0.00001 0.00267 0.00039
Tm3 0.00002 0.00063 -0.00074
Tm4 0.00000 -0.00078 -0.00063
Tm5 -0.00002 0.00537 -0.05707
Tm6 0.00001 -0.01214 0.00365
Tm7 -0.00002 0.01224 0.01791
Tm8 0.00003 -0.00098 -0.00168
Tm9 0.00000 0.00094 0.00053
Tm10 0.00001 0.00059 -0.00228
Tm11 0.00000 -0.00080 0.00058
Tm12 0.00000 0.00773 0.00540

Tm5 moved by 0.00000 0.00083 -0.01498
Ga1 0.00000 -0.00206 -0.00368
Ga2 0.00000 0.00490 -0.02794
Ga3 0.00001 0.00118 0.00136
Ga4 -0.00004 0.00521 -0.00376
Ga5 0.00000 0.00049 0.00128
Ga6 0.00001 -0.00251 -0.00432
Ga7 0.00002 0.00039 0.00145
Ga8 -0.00001 -0.00043 0.00179
Ce1 0.00011 0.01050 -0.00616
Ce2 -0.00009 -0.00171 0.00297
Ce3 -0.00001 -0.00060 0.00139
Ce4 0.00000 -0.00009 0.00030
Tm1 0.00000 0.00035 0.00251
Tm2 -0.00001 -0.00271 0.00029
Tm3 0.00002 0.00027 -0.00156
Tm4 0.00000 0.00057 0.00117
Tm5 -0.00002 -0.00365 0.05664
Tm6 0.00001 0.01196 -0.00457
Tm7 -0.00002 -0.01071 -0.01934
Tm8 0.00003 -0.00210 -0.00092
Tm9 0.00000 0.00216 0.00202
Tm10 0.00001 -0.00218 0.00381
Tm11 0.00000 -0.00015 0.00164
Tm12 0.00000 -0.00908 -0.00639

Tm7 moved by 0.00685 0.01335 -0.00010
Ga1 0.00012 -0.00157 -0.00176
Ga2 0.00024 -0.00104 0.00114
Ga3 0.00111 0.00029 0.00155
Ga4 0.00193 0.01165 0.00010
Ga5 0.00013 -0.00005 0.00015
Ga6 0.00038 -0.00016 -0.00238
Ga7 0.01657 0.00552 -0.00663
Ga8 0.00004 0.00328 0.00468
Ce1 -0.00185 0.00301 0.00340
Ce2 -0.00107 0.00752 -0.00826
Ce3 0.00052 -0.00080 -0.00064
Ce4 0.00011 0.00040 -0.00063
Tm1 0.00062 0.01109 -0.00396
Tm2 -0.00015 0.00306 -0.00121
Tm3 0.00005 -0.00004 -0.00167
Tm4 0.00017 -0.00027 0.00086
Tm5 0.01511 -0.00070 0.01052
Tm6 0.00011 0.00226 -0.00530
Tm7 -0.04399 -0.05681 -0.00747
Tm8 0.00981 0.01291 0.00929
Tm9 0.00005 0.00190 0.00126
Tm10 -0.00013 -0.00134 0.00076
Tm11 0.00018 0.00107 0.00539
Tm12 -0.00007 -0.00117 0.00080

Tm7 moved by -0.00685 -0.01335 0.00010
Ga1 -0.00011 -0.00178 -0.00260
Ga2 -0.00024 -0.00062 0.00173
Ga3 -0.00110 0.00302 0.00285
Ga4 -0.00202 -0.00935 -0.00267
Ga5 -0.00014 0.00039 0.00007
Ga6 -0.00039 -0.00014 -0.00093
Ga7 -0.01597 -0.00578 0.00615
Ga8 -0.00009 -0.00312 -0.00135
Ce1 0.00210 -0.00284 -0.00306
Ce2 0.00079 -0.00794 0.00840
Ce3 -0.00053 0.00124 0.00034
Ce4 -0.00013 -0.00043 0.00027
Tm1 -0.00066 -0.01123 0.00355
Tm2 0.00014 -0.00300 0.00196
Tm3 -0.00001 0.00097 -0.00060
Tm4 -0.00018 0.00008 -0.00035
Tm5 -0.01474 0.00228 -0.00954
Tm6 -0.00005 -0.00232 0.00458
Tm7 0.04349 0.05816 0.00588
Tm8 -0.01015 -0.01617 -0.01205
Tm9 -0.00006 0.00117 0.00130
Tm10 0.00015 -0.00024 0.00080
Tm11 -0.00017 -0.00192 -0.00308
Tm12 0.00006 -0.00044 -0.00167

Tm7 moved by 0.00000 -0.00083 0.01498
Ga1 0.00000 -0.00200 -0.00155
Ga2 0.00000 0.00045 0.00294
Ga3 0.00001 -0.00278 0.00170
Ga4 -0.00004 0.00777 0.00145
Ga5 0.00000 0.00071 0.00057
Ga6 0.00001 -0.00031 -0.00113
Ga7 0.00002 -0.00280 0.01942
Ga8 -0.00001 0.00362 0.00438
Ce1 0.00011 -0.00102 -0.00322
Ce2 -0.00009 -0.01211 0.00938
Ce3 -0.00001 -0.00092 0.00025
Ce4 0.00000 0.00050 0.00080
Tm1 0.00000 -0.00575 0.00103
Tm2 -0.00001 0.00141 0.00121
Tm3 0.00002 0.00124 -0.00018
Tm4 0.00000 -0.00023 0.00088
Tm5 -0.00002 0.01326 0.01900
Tm6 0.00001 -0.00573 0.02024
Tm7 -0.00002 -0.00378 -0.09940
Tm8 0.00003 0.00886 -0.00246
Tm9 0.00000 0.00128 0.00205
Tm10 0.00001 -0.00079 0.00082
Tm11 0.00000 0.00456 0.02565
Tm12 0.00000 -0.00541 -0.00383

Tm7 moved by 0.00000 0.00083 -0.01498
Ga1 0.00000 -0.00136 -0.00283
Ga2 0.00000 -0.00207 0.00000
Ga3 0.00001 0.00616 0.00265
Ga4 -0.00004 -0.00606 -0.00433
Ga5 0.00000 -0.00037 -0.00035
Ga6 0.00001 0.00000 -0.00223
Ga7 0.00002 0.00276 -0.02001
Ga8 -0.00001 -0.00338 -0.00092
Ce1 0.00011 0.00096 0.00356
Ce2 -0.00009 0.01194 -0.00910
Ce3 -0.00001 0.00132 -0.00052
Ce4 0.00000 -0.00053 -0.00118
Tm1 0.00000 0.00588 -0.00153
Tm2 -0.00001 -0.00129 -0.00047
Tm3 0.00002 -0.00037 -0.00211
Tm4 0.00000 0.00005 -0.00036
Tm5 -0.00002 -0.01146 -0.01835
Tm6 0.00001 0.00537 -0.02031
Tm7 -0.00002 0.00546 0.09843
Tm8 0.00003 -0.01198 -0.00004
Tm9 0.00000 0.00180 0.00050
Tm10 0.00001 -0.00082 0.00075
Tm11 0.00000 -0.00573 -0.02419
Tm12 0.00000 0.00371 0.00293

Tm8 moved by 0.00685 0.01335 -0.00010
Ga1 -0.00022 -0.00006 -0.00287
Ga2 -0.00011 -0.00064 0.00134
Ga3 0.02251 0.01410 0.00670
Ga4 -0.00009 0.00156 -0.00303
Ga5 0.00025 0.00038 0.00010
Ga6 -0.00007 0.00016 -0.00178
Ga7 0.00077 0.04354 -0.00383
Ga8 -0.00045 -0.00298 0.00215
Ce1 0.00006 0.01705 -0.00205
Ce2 0.00121 0.00290 0.00227
Ce3 0.00017 -0.00232 0.00055
Ce4 0.00010 0.00001 0.00007
Tm1 0.00650 0.00440 -0.01044
Tm2 0.00003 -0.00171 0.00269
Tm3 -0.00004 0.00851 0.01199
Tm4 0.00031 0.00101 0.00117
Tm5 -0.00101 0.00024 0.00088
Tm6 0.00101 0.00097 -0.00020
Tm7 0.01027 0.01550 0.00948
Tm8 -0.04855 -0.09803 -0.00939
Tm9 0.00053 0.00186 0.00248
Tm10 0.00006 -0.00045 0.00055
Tm11 0.00699 -0.00373 -0.00779
Tm12 -0.00022 -0.00229 -0.00103

Tm8 moved by -0.00685 -0.01335 0.00010
Ga1 0.00022 -0.00329 -0.00151
Ga2 0.00011 -0.00099 0.00163
Ga3 -0.02375 -0.01126 -0.00284
Ga4 0.00003 0.00007 0.00015
Ga5 -0.00025 -0.00004 0.00012
Ga6 0.00009 -0.00049 -0.00154
Ga7 -0.00091 -0.04183 0.00322
Ga8 0.00042 0.00335 0.00104
Ce1 0.00019 -0.01731 0.00242
Ce2 -0.00145 -0.00323 -0.00190
Ce3 -0.00019 0.00276 -0.00087
Ce4 -0.00011 -0.00002 -0.00047
Tm1 -0.00667 -0.00417 0.00997
Tm2 -0.00005 0.00183 -0.00206
Tm3 0.00011 -0.00763 -0.01443
Tm4 -0.00032 -0.00117 -0.00064
Tm5 0.00095 0.00144 -0.00006
Tm6 -0.00102 -0.00108 -0.00057
Tm7 -0.00970 -0.01357 -0.01073
Tm8 0.04934 0.09315 0.00774
Tm9 -0.00052 0.00126 0.00002
Tm10 -0.00005 -0.00117 0.00099
Tm11 -0.00670 0.00272 0.01012
Tm12 0.00023 0.00068 0.00021

Tm8 moved by 0.00000 -0.00083 0.01498
Ga1 0.00000 -0.00270 -0.00743
Ga2 0.00000 -0.00134 0.00232
Ga3 0.00001 0.00926 0.00905
Ga4 -0.00004 0.00057 0.00054
Ga5 0.00000 0.00039 -0.00037
Ga6 0.00001 0.00054 -0.00349
Ga7 0.00002 -0.01366 0.00121
Ga8 -0.00001 0.00379 0.04348
Ce1 0.00011 -0.00352 -0.00190
Ce2 -0.00009 -0.00088 -0.00055
Ce3 -0.00001 0.00155 -0.00086
Ce4 0.00000 -0.00036 -0.00127
Tm1 0.00000 -0.00962 0.00717
Tm2 -0.00001 0.00074 -0.00312
Tm3 0.00002 0.01201 0.01061
Tm4 0.00000 0.00194 -0.00274
Tm5 -0.00002 0.00382 0.00021
Tm6 0.00001 -0.00081 -0.00099
Tm7 -0.00002 0.01184 -0.00199
Tm8 0.00003 -0.00560 -0.07190
Tm9 0.00000 0.00293 0.00515
Tm10 0.00001 -0.00084 0.00157
Tm11 0.00000 -0.00870 0.01645
Tm12 0.00000 -0.00136 -0.00116

Tm8 moved by 0.00000 0.00083 -0.01498
Ga1 0.00000 -0.00063 0.00312
Ga2 0.00000 -0.00031 0.00061
Ga3 0.00001 -0.00601 -0.00443
Ga4 -0.00004 0.00107 -0.00346
Ga5 0.00000 -0.00006 0.00056
Ga6 0.00001 -0.00082 0.00016
Ga7 0.00002 0.01319 -0.00122
Ga8 -0.00001 -0.00323 -0.03794
Ce1 0.00011 0.00368 0.00234
Ce2 -0.00009 0.00040 0.00094
Ce3 -0.00001 -0.00119 0.00055
Ce4 0.00000 0.00038 0.00088
Tm1 0.00000 0.00957 -0.00772
Tm2 -0.00001 -0.00064 0.00373
Tm3 0.00002 -0.01138 -0.01306
Tm4 0.00000 -0.00209 0.00343
Tm5 -0.00002 -0.00216 0.00069
Tm6 0.00001 0.00070 0.00020
Tm7 -0.00002 -0.01028 0.00036
Tm8 0.00003 0.00272 0.06690
Tm9 0.00000 0.00015 -0.00257
Tm10 0.00001 -0.00076 -0.00001
Tm11 0.00000 0.00800 -0.01440
Tm12 0.00000 -0.00028 0.00033
```

### The stretched cell

Its vectors, as rows in Å, are:

```
 4.8315   0.0000   0.0000
 0.0000   9.4120  -0.0634
 0.0000  -0.7302  13.3568
```

It returned this stress in GPa, positive in tension:

```
0.6787  0.0000  0.0000
0.0000  0.6925  0.0003
0.0000  0.0003  0.6787
```

So its pressure is -0.6829 GPa from the relaxed cell's -0.0004, at a volume +1.20% from it. The largest force left on an atom is 2.7 meV/Å. Its displaced cells returned these forces in eV/Å, with the shifts in Å:

```
at rest
Ga1 0.00000 -0.00168 -0.00208
Ga2 0.00000 -0.00088 0.00158
Ga3 0.00001 0.00168 0.00208
Ga4 -0.00003 0.00088 -0.00158
Ga5 0.00000 0.00026 0.00012
Ga6 0.00001 -0.00033 -0.00155
Ga7 0.00002 -0.00026 -0.00012
Ga8 -0.00001 0.00033 0.00155
Ce1 0.00009 -0.00032 0.00024
Ce2 -0.00008 -0.00033 0.00009
Ce3 -0.00001 0.00033 -0.00009
Ce4 0.00000 0.00032 -0.00023
Tm1 0.00000 0.00012 -0.00027
Tm2 -0.00001 -0.00007 0.00038
Tm3 0.00002 0.00045 -0.00105
Tm4 0.00000 -0.00012 0.00027
Tm5 -0.00002 0.00094 0.00049
Tm6 0.00001 0.00007 -0.00038
Tm7 -0.00001 0.00068 -0.00074
Tm8 0.00002 -0.00143 -0.00116
Tm9 0.00000 0.00143 0.00116
Tm10 0.00001 -0.00069 0.00074
Tm11 0.00000 -0.00045 0.00105
Tm12 0.00000 -0.00094 -0.00049

Ga1 moved by 0.00685 0.01334 -0.00009
Ga1 -0.03637 -0.06613 -0.00481
Ga2 0.00006 0.00027 0.00004
Ga3 0.00119 0.00202 -0.00014
Ga4 0.00011 0.00098 -0.00194
Ga5 -0.00039 0.00420 0.00034
Ga6 0.00034 0.00006 -0.00032
Ga7 0.00027 0.00054 0.00050
Ga8 -0.00009 0.00045 0.00116
Ce1 0.00034 -0.00047 -0.00011
Ce2 -0.00058 0.00027 0.00134
Ce3 -0.00078 0.01782 0.00605
Ce4 0.00235 0.00393 0.00237
Tm1 0.00004 0.00001 -0.00061
Tm2 0.00020 -0.00030 0.00048
Tm3 0.00182 0.01848 -0.00976
Tm4 0.00062 -0.00039 -0.00012
Tm5 -0.00009 0.00070 0.00066
Tm6 0.00070 -0.00050 -0.00169
Tm7 0.00012 0.00075 -0.00105
Tm8 -0.00019 0.00005 -0.00188
Tm9 0.02117 0.01322 0.00758
Tm10 0.00113 -0.00207 -0.00311
Tm11 0.00793 0.00707 0.00523
Tm12 0.00009 -0.00096 -0.00021

Ga1 moved by -0.00685 -0.01334 0.00009
Ga1 0.03698 0.06313 0.00032
Ga2 -0.00005 -0.00203 0.00312
Ga3 -0.00118 0.00137 0.00433
Ga4 -0.00018 0.00078 -0.00123
Ga5 0.00036 -0.00367 -0.00009
Ga6 -0.00033 -0.00071 -0.00278
Ga7 -0.00023 -0.00106 -0.00075
Ga8 0.00007 0.00021 0.00193
Ce1 -0.00015 -0.00018 0.00060
Ce2 0.00041 -0.00089 -0.00116
Ce3 0.00068 -0.01643 -0.00607
Ce4 -0.00212 -0.00307 -0.00301
Tm1 -0.00003 0.00022 0.00005
Tm2 -0.00022 0.00016 0.00029
Tm3 -0.00171 -0.01843 0.00809
Tm4 -0.00063 0.00012 0.00071
Tm5 0.00005 0.00119 0.00034
Tm6 -0.00068 0.00063 0.00092
Tm7 -0.00015 0.00062 -0.00045
Tm8 0.00026 -0.00291 -0.00041
Tm9 -0.02232 -0.01084 -0.00570
Tm10 -0.00113 0.00068 0.00463
Tm11 -0.00761 -0.00795 -0.00292
Tm12 -0.00009 -0.00094 -0.00077

Ga1 moved by 0.00000 -0.00082 0.01498
Ga1 0.00000 -0.00079 -0.05182
Ga2 0.00000 -0.00342 0.00384
Ga3 0.00001 -0.00084 0.00601
Ga4 -0.00003 0.00037 -0.00186
Ga5 0.00000 0.00079 -0.00049
Ga6 0.00001 0.00099 0.00009
Ga7 0.00002 0.00094 0.00067
Ga8 -0.00001 0.00081 0.00275
Ce1 0.00009 0.00049 0.00014
Ce2 -0.00008 0.00041 0.00052
Ce3 -0.00001 0.00377 -0.00295
Ce4 0.00000 0.00133 0.00397
Tm1 0.00000 -0.00037 -0.00094
Tm2 -0.00001 0.00115 0.00166
Tm3 0.00002 -0.00962 0.00586
Tm4 0.00000 -0.00161 0.01410
Tm5 -0.00002 0.00172 0.00194
Tm6 0.00001 -0.00012 0.00076
Tm7 -0.00001 0.00108 -0.00020
Tm8 0.00002 -0.00236 -0.00627
Tm9 0.00000 0.00570 0.00845
Tm10 0.00001 -0.00127 0.00029
Tm11 0.00000 0.00201 0.01307
Tm12 0.00000 -0.00115 0.00040

Ga1 moved by 0.00000 0.00082 -0.01498
Ga1 0.00000 -0.00229 0.04834
Ga2 0.00000 0.00167 -0.00067
Ga3 0.00001 0.00417 -0.00183
Ga4 -0.00003 0.00141 -0.00132
Ga5 0.00000 -0.00028 0.00076
Ga6 0.00001 -0.00168 -0.00319
Ga7 0.00002 -0.00148 -0.00095
Ga8 -0.00001 -0.00017 0.00033
Ce1 0.00009 -0.00114 0.00035
Ce2 -0.00008 -0.00101 -0.00033
Ce3 -0.00001 -0.00319 0.00266
Ce4 0.00000 -0.00061 -0.00447
Tm1 0.00000 0.00060 0.00038
Tm2 -0.00001 -0.00127 -0.00092
Tm3 0.00002 0.01021 -0.00789
Tm4 0.00000 0.00133 -0.01465
Tm5 -0.00001 0.00017 -0.00095
Tm6 0.00001 0.00024 -0.00153
Tm7 -0.00001 0.00032 -0.00125
Tm8 0.00002 -0.00050 0.00389
Tm9 0.00000 -0.00290 -0.00601
Tm10 0.00001 -0.00012 0.00117
Tm11 0.00000 -0.00274 -0.01054
Tm12 0.00000 -0.00073 -0.00139

Ga2 moved by 0.00685 0.01334 -0.00009
Ga1 0.00005 -0.00053 -0.00429
Ga2 -0.03390 -0.05422 0.00727
Ga3 0.00015 0.00178 0.00162
Ga4 -0.00011 0.00179 -0.00312
Ga5 0.00103 0.00286 0.00231
Ga6 -0.00041 -0.00023 -0.00225
Ga7 -0.00024 -0.00034 0.00024
Ga8 0.00026 0.00193 0.00334
Ce1 0.00046 -0.00119 0.00185
Ce2 0.00003 -0.00008 -0.00041
Ce3 -0.00029 0.00252 -0.00044
Ce4 0.01319 0.00409 -0.00407
Tm1 -0.00012 -0.00038 -0.00020
Tm2 0.00050 -0.00142 0.00060
Tm3 0.00044 0.00061 -0.00105
Tm4 -0.00034 0.01925 -0.00251
Tm5 0.00073 -0.00259 -0.00459
Tm6 0.00202 0.00656 0.00074
Tm7 0.00021 0.00057 0.00040
Tm8 -0.00006 -0.00125 -0.00154
Tm9 -0.00002 0.00214 0.00096
Tm10 0.00199 0.00915 0.00715
Tm11 -0.00001 -0.00058 0.00133
Tm12 0.01444 0.00958 -0.00334

Ga2 moved by -0.00685 -0.01334 0.00009
Ga1 -0.00006 -0.00283 0.00014
Ga2 0.03352 0.05272 -0.00442
Ga3 -0.00014 0.00158 0.00254
Ga4 0.00006 -0.00002 -0.00006
Ga5 -0.00098 -0.00236 -0.00201
Ga6 0.00045 -0.00041 -0.00085
Ga7 0.00027 -0.00018 -0.00051
Ga8 -0.00030 -0.00131 -0.00022
Ce1 -0.00027 0.00059 -0.00141
Ce2 -0.00021 -0.00055 0.00062
Ce3 0.00028 -0.00190 0.00029
Ce4 -0.01356 -0.00346 0.00372
Tm1 0.00013 0.00060 -0.00034
Tm2 -0.00051 0.00125 0.00025
Tm3 -0.00042 0.00031 -0.00107
Tm4 0.00039 -0.02062 0.00312
Tm5 -0.00079 0.00450 0.00567
Tm6 -0.00223 -0.00666 -0.00170
Tm7 -0.00022 0.00082 -0.00187
Tm8 0.00011 -0.00161 -0.00079
Tm9 0.00003 0.00070 0.00139
Tm10 -0.00204 -0.00996 -0.00542
Tm11 0.00001 -0.00033 0.00080
Tm12 -0.01353 -0.01088 0.00214

Ga2 moved by 0.00000 -0.00082 0.01498
Ga1 0.00000 -0.00348 0.00023
Ga2 0.00000 0.00852 -0.06060
Ga3 0.00001 0.00127 0.00182
Ga4 -0.00003 -0.00086 0.00004
Ga5 0.00000 0.00154 0.00251
Ga6 0.00001 0.00072 -0.00165
Ga7 0.00002 -0.00037 0.00069
Ga8 -0.00001 0.00437 0.00457
Ce1 0.00009 -0.00128 -0.00015
Ce2 -0.00008 0.00034 0.00109
Ce3 -0.00001 -0.00064 -0.00280
Ce4 0.00000 -0.00412 0.01629
Tm1 0.00000 0.00066 -0.00084
Tm2 -0.00001 -0.00029 0.00043
Tm3 0.00002 0.00029 -0.00060
Tm4 0.00000 0.00112 -0.00124
Tm5 -0.00001 -0.00039 0.02779
Tm6 0.00001 -0.00363 0.00295
Tm7 -0.00001 0.00041 0.00066
Tm8 0.00002 -0.00164 -0.00026
Tm9 0.00000 -0.00041 0.00296
Tm10 0.00001 0.00002 0.00305
Tm11 0.00000 -0.00127 0.00049
Tm12 0.00000 -0.00090 0.00258

Ga2 moved by 0.00000 0.00082 -0.01498
Ga1 0.00000 0.00008 -0.00436
Ga2 0.00000 -0.01031 0.06472
Ga3 0.00001 0.00209 0.00235
Ga4 -0.00003 0.00267 -0.00322
Ga5 0.00000 -0.00102 -0.00226
Ga6 0.00001 -0.00135 -0.00146
Ga7 0.00002 -0.00017 -0.00095
Ga8 -0.00001 -0.00373 -0.00144
Ce1 0.00009 0.00065 0.00059
Ce2 -0.00008 -0.00095 -0.00089
Ce3 -0.00001 0.00125 0.00278
Ce4 0.00000 0.00453 -0.01636
Tm1 0.00000 -0.00044 0.00030
Tm2 -0.00001 0.00016 0.00035
Tm3 0.00002 0.00063 -0.00151
Tm4 0.00000 -0.00129 0.00178
Tm5 -0.00002 0.00250 -0.02831
Tm6 0.00001 0.00365 -0.00380
Tm7 -0.00001 0.00100 -0.00216
Tm8 0.00002 -0.00124 -0.00207
Tm9 0.00000 0.00328 -0.00062
Tm10 0.00001 -0.00130 -0.00154
Tm11 0.00000 0.00034 0.00159
Tm12 0.00000 -0.00101 -0.00351

Ga5 moved by 0.00685 0.01334 -0.00009
Ga1 -0.00037 0.00228 -0.00138
Ga2 0.00100 0.00171 0.00284
Ga3 0.00026 0.00249 0.00320
Ga4 -0.00029 0.00079 -0.00167
Ga5 -0.02886 -0.08412 0.01708
Ga6 -0.00019 -0.00021 -0.00354
Ga7 0.00030 0.00046 -0.00088
Ga8 0.00010 0.00073 0.00152
Ce1 0.00009 -0.00042 0.00044
Ce2 -0.00009 0.00075 -0.00307
Ce3 0.00847 0.00824 -0.00435
Ce4 0.00186 0.01399 0.00407
Tm1 0.00001 0.00032 -0.00027
Tm2 -0.00014 -0.00040 -0.00007
Tm3 0.00021 0.00440 -0.00201
Tm4 0.00001 -0.00046 -0.00104
Tm5 -0.00012 0.00093 0.00025
Tm6 0.00054 0.00022 0.00045
Tm7 0.00013 0.00046 -0.00031
Tm8 0.00024 -0.00128 -0.00100
Tm9 0.00105 0.04183 -0.00865
Tm10 0.01557 0.00531 -0.00138
Tm11 -0.00010 0.00192 0.00101
Tm12 0.00034 0.00003 -0.00122

Ga5 moved by -0.00685 -0.01334 0.00009
Ga1 0.00039 -0.00559 -0.00277
Ga2 -0.00101 -0.00350 0.00031
Ga3 -0.00024 0.00089 0.00096
Ga4 0.00022 0.00096 -0.00148
Ga5 0.02886 0.08361 -0.01633
Ga6 0.00020 -0.00048 0.00044
Ga7 -0.00027 -0.00096 0.00064
Ga8 -0.00011 -0.00009 0.00158
Ce1 0.00009 -0.00022 0.00003
Ce2 -0.00002 -0.00135 0.00331
Ce3 -0.00898 -0.00808 0.00439
Ce4 -0.00180 -0.01394 -0.00478
Tm1 -0.00001 -0.00009 -0.00027
Tm2 0.00013 0.00026 0.00083
Tm3 0.00001 -0.00332 0.00006
Tm4 -0.00002 0.00023 0.00162
Tm5 0.00010 0.00095 0.00073
Tm6 -0.00052 -0.00008 -0.00123
Tm7 -0.00016 0.00091 -0.00118
Tm8 -0.00020 -0.00160 -0.00135
Tm9 -0.00123 -0.03714 0.01060
Tm10 -0.01518 -0.00661 0.00258
Tm11 0.00010 -0.00286 0.00110
Tm12 -0.00032 -0.00190 0.00018

Ga5 moved by 0.00000 -0.00082 0.01498
Ga1 0.00000 -0.00167 -0.00274
Ga2 0.00000 0.00140 0.00401
Ga3 0.00001 0.00233 0.00285
Ga4 -0.00003 0.00132 -0.00074
Ga5 0.00000 0.02384 -0.05254
Ga6 0.00001 -0.00270 0.00009
Ga7 0.00002 -0.00118 -0.00102
Ga8 -0.00001 0.00046 0.00172
Ce1 0.00009 -0.00154 0.00125
Ce2 -0.00008 -0.00715 0.01952
Ce3 -0.00001 0.00040 0.00250
Ce4 0.00000 0.00173 0.00122
Tm1 0.00000 0.00004 0.00034
Tm2 -0.00001 -0.00150 0.00029
Tm3 0.00002 0.00052 0.00301
Tm4 0.00000 -0.00036 0.00151
Tm5 -0.00002 0.00162 -0.00054
Tm6 0.00001 0.00009 0.00013
Tm7 -0.00001 0.00073 -0.00036
Tm8 0.00002 -0.00155 -0.00160
Tm9 0.00000 -0.00507 0.00331
Tm10 0.00001 -0.00741 0.01932
Tm11 0.00000 -0.00152 0.00178
Tm12 0.00000 -0.00282 -0.00331

Ga5 moved by 0.00000 0.00082 -0.01498
Ga1 0.00000 -0.00166 -0.00142
Ga2 0.00000 -0.00317 -0.00087
Ga3 0.00001 0.00101 0.00129
Ga4 -0.00003 0.00046 -0.00244
Ga5 0.00000 -0.02324 0.05247
Ga6 0.00001 0.00205 -0.00321
Ga7 0.00002 0.00063 0.00075
Ga8 -0.00001 0.00020 0.00138
Ce1 0.00009 0.00087 -0.00079
Ce2 -0.00008 0.00618 -0.01838
Ce3 -0.00001 0.00029 -0.00284
Ce4 0.00000 -0.00114 -0.00174
Tm1 0.00000 0.00020 -0.00088
Tm2 -0.00001 0.00138 0.00048
Tm3 0.00002 0.00053 -0.00499
Tm4 0.00000 0.00012 -0.00096
Tm5 -0.00001 0.00026 0.00155
Tm6 0.00001 0.00004 -0.00089
Tm7 -0.00001 0.00066 -0.00112
Tm8 0.00002 -0.00130 -0.00073
Tm9 0.00000 0.00786 -0.00085
Tm10 0.00001 0.00623 -0.01828
Tm11 0.00000 0.00062 0.00033
Tm12 0.00000 0.00090 0.00214

Ga6 moved by 0.00685 0.01334 -0.00009
Ga1 0.00034 -0.00131 -0.00088
Ga2 -0.00042 -0.00080 0.00251
Ga3 -0.00007 0.00181 0.00253
Ga4 0.00024 0.00253 0.00210
Ga5 -0.00020 0.00039 -0.00198
Ga6 -0.03797 -0.05865 -0.00964
Ga7 0.00012 0.00015 0.00001
Ga8 0.00268 0.00476 -0.00057
Ce1 -0.00016 -0.00067 -0.00113
Ce2 0.00006 0.00030 -0.00066
Ce3 -0.00004 -0.00043 0.00107
Ce4 0.00085 -0.00114 -0.00299
Tm1 0.00007 0.00236 -0.00183
Tm2 0.01622 0.00556 0.00523
Tm3 0.00038 0.00071 -0.00113
Tm4 0.01742 0.01088 0.00484
Tm5 0.00007 0.00117 0.00253
Tm6 0.00047 0.01102 -0.00830
Tm7 0.00029 0.00068 -0.00094
Tm8 -0.00002 -0.00110 -0.00042
Tm9 -0.00038 -0.00153 0.00376
Tm10 -0.00009 0.00191 0.00426
Tm11 0.00017 -0.00014 0.00025
Tm12 -0.00002 0.02156 0.00138

Ga6 moved by -0.00685 -0.01334 0.00009
Ga1 -0.00033 -0.00208 -0.00328
Ga2 0.00044 -0.00100 0.00065
Ga3 0.00008 0.00155 0.00165
Ga4 -0.00032 -0.00074 -0.00526
Ga5 0.00019 0.00012 0.00226
Ga6 0.03763 0.05839 0.00689
Ga7 -0.00009 -0.00067 -0.00026
Ga8 -0.00264 -0.00409 0.00362
Ce1 0.00034 0.00005 0.00159
Ce2 -0.00021 -0.00096 0.00086
Ce3 0.00003 0.00110 -0.00127
Ce4 -0.00086 0.00178 0.00250
Tm1 -0.00010 -0.00209 0.00121
Tm2 -0.01675 -0.00580 -0.00462
Tm3 -0.00035 0.00020 -0.00099
Tm4 -0.01641 -0.01060 -0.00403
Tm5 -0.00010 0.00070 -0.00156
Tm6 -0.00056 -0.01036 0.00727
Tm7 -0.00031 0.00069 -0.00055
Tm8 0.00007 -0.00175 -0.00190
Tm9 0.00036 0.00438 -0.00156
Tm10 0.00001 -0.00340 -0.00271
Tm11 -0.00017 -0.00075 0.00187
Tm12 0.00005 -0.02467 -0.00238

Ga6 moved by 0.00000 -0.00082 0.01498
Ga1 0.00000 -0.00030 -0.00042
Ga2 0.00000 -0.00169 0.00138
Ga3 0.00001 0.00125 0.00324
Ga4 -0.00003 0.00278 0.00129
Ga5 0.00000 -0.00199 0.00180
Ga6 0.00001 -0.00659 -0.07773
Ga7 0.00002 -0.00032 0.00003
Ga8 -0.00001 -0.00225 0.00445
Ce1 0.00009 0.00054 -0.00084
Ce2 -0.00008 -0.00019 0.00039
Ce3 -0.00001 0.00134 0.00007
Ce4 0.00000 -0.00071 0.00095
Tm1 0.00000 -0.00038 0.00627
Tm2 -0.00001 0.00569 0.01283
Tm3 0.00002 0.00032 -0.00032
Tm4 0.00000 0.00266 0.00177
Tm5 -0.00001 0.00364 0.00300
Tm6 0.00001 -0.00104 0.00119
Tm7 -0.00001 0.00010 -0.00023
Tm8 0.00002 -0.00161 -0.00292
Tm9 0.00000 0.00264 0.04053
Tm10 0.00001 0.00268 0.00292
Tm11 0.00000 -0.00002 0.00107
Tm12 0.00000 -0.00656 -0.00068

Ga6 moved by 0.00000 0.00082 -0.01498
Ga1 0.00000 -0.00303 -0.00371
Ga2 0.00000 -0.00010 0.00177
Ga3 0.00001 0.00212 0.00091
Ga4 -0.00003 -0.00105 -0.00450
Ga5 0.00000 0.00248 -0.00152
Ga6 0.00001 0.00579 0.07356
Ga7 0.00002 -0.00021 -0.00028
Ga8 -0.00001 0.00296 -0.00141
Ce1 0.00009 -0.00120 0.00136
Ce2 -0.00008 -0.00045 -0.00015
Ce3 -0.00001 -0.00070 -0.00029
Ce4 0.00000 0.00134 -0.00142
Tm1 0.00000 0.00071 -0.00750
Tm2 -0.00001 -0.00609 -0.01226
Tm3 0.00002 0.00059 -0.00179
Tm4 0.00000 -0.00301 -0.00128
Tm5 -0.00001 -0.00178 -0.00201
Tm6 0.00001 0.00133 -0.00197
Tm7 -0.00001 0.00129 -0.00126
Tm8 0.00002 -0.00123 0.00061
Tm9 0.00000 0.00043 -0.03631
Tm10 0.00001 -0.00412 -0.00129
Tm11 0.00000 -0.00091 0.00104
Tm12 0.00000 0.00483 -0.00029

Ce1 moved by 0.00685 0.01334 -0.00009
Ga1 0.00025 -0.00182 -0.00136
Ga2 0.00037 -0.00177 0.00067
Ga3 0.00234 0.00525 0.00303
Ga4 0.01315 0.00460 -0.00518
Ga5 -0.00001 0.00015 -0.00094
Ga6 -0.00025 -0.00065 -0.00076
Ga7 0.00186 0.01342 0.00178
Ga8 0.00086 -0.00116 0.00052
Ce1 -0.03297 -0.05834 0.00068
Ce2 0.00917 -0.00652 0.00301
Ce3 0.00032 -0.00004 0.00156
Ce4 -0.00076 0.00170 -0.00068
Tm1 0.00567 0.00860 0.01102
Tm2 -0.00011 0.00308 0.00221
Tm3 0.00037 0.00235 -0.00546
Tm4 0.00046 -0.00106 0.00072
Tm5 -0.00035 0.00911 -0.00775
Tm6 0.00030 0.00008 -0.00032
Tm7 -0.00189 0.00325 -0.00175
Tm8 -0.00003 0.01556 -0.00292
Tm9 0.00011 0.00149 0.00080
Tm10 0.00018 -0.00045 0.00121
Tm11 -0.00006 0.00387 0.00030
Tm12 0.00100 -0.00069 -0.00040

Ce1 moved by -0.00685 -0.01334 0.00009
Ga1 -0.00025 -0.00153 -0.00281
Ga2 -0.00035 0.00005 0.00247
Ga3 -0.00215 -0.00172 0.00103
Ga4 -0.01353 -0.00289 0.00225
Ga5 0.00000 0.00036 0.00123
Ga6 0.00025 0.00002 -0.00229
Ga7 -0.00181 -0.01448 -0.00228
Ga8 -0.00084 0.00174 0.00252
Ce1 0.03334 0.05769 -0.00037
Ce2 -0.00948 0.00627 -0.00286
Ce3 -0.00030 0.00052 -0.00180
Ce4 0.00066 -0.00119 0.00009
Tm1 -0.00547 -0.00818 -0.01139
Tm2 0.00008 -0.00312 -0.00129
Tm3 -0.00040 -0.00145 0.00336
Tm4 -0.00044 0.00081 -0.00018
Tm5 0.00034 -0.00716 0.00887
Tm6 -0.00033 0.00006 -0.00043
Tm7 0.00186 -0.00200 0.00024
Tm8 0.00001 -0.01818 0.00055
Tm9 -0.00010 0.00139 0.00155
Tm10 -0.00016 -0.00095 0.00029
Tm11 0.00007 -0.00488 0.00183
Tm12 -0.00099 -0.00118 -0.00058

Ce1 moved by 0.00000 -0.00082 0.01498
Ga1 0.00000 -0.00207 -0.00225
Ga2 0.00000 0.00100 0.00138
Ga3 0.00001 0.00449 0.00635
Ga4 -0.00003 -0.00382 0.01496
Ga5 0.00000 0.00049 0.00126
Ga6 0.00001 -0.00180 -0.00273
Ga7 0.00001 0.00391 0.00148
Ga8 -0.00001 -0.00271 0.00260
Ce1 0.00009 0.00334 -0.08174
Ce2 -0.00008 0.00717 0.01258
Ce3 -0.00001 -0.00014 -0.00056
Ce4 0.00000 -0.00018 0.00214
Tm1 0.00000 0.00606 0.00535
Tm2 -0.00001 0.00310 0.01838
Tm3 0.00002 -0.00310 0.01438
Tm4 0.00000 0.00000 0.00032
Tm5 -0.00001 -0.01160 0.00654
Tm6 0.00001 -0.00115 0.00092
Tm7 -0.00001 0.00381 -0.00335
Tm8 0.00002 -0.00483 -0.00341
Tm9 0.00000 0.00178 0.00006
Tm10 0.00001 -0.00124 0.00154
Tm11 0.00000 -0.00035 0.00454
Tm12 0.00000 -0.00217 -0.00075

Ce1 moved by 0.00000 0.00082 -0.01498
Ga1 0.00000 -0.00129 -0.00191
Ga2 0.00000 -0.00276 0.00180
Ga3 0.00001 -0.00117 -0.00229
Ga4 -0.00003 0.00518 -0.01767
Ga5 0.00000 0.00000 -0.00095
Ga6 0.00001 0.00122 -0.00028
Ga7 0.00002 -0.00433 -0.00177
Ga8 -0.00001 0.00326 0.00046
Ce1 0.00009 -0.00374 0.08179
Ce2 -0.00008 -0.00783 -0.01222
Ce3 -0.00001 0.00071 0.00023
Ce4 0.00000 0.00080 -0.00261
Tm1 0.00000 -0.00574 -0.00598
Tm2 -0.00001 -0.00313 -0.01706
Tm3 0.00002 0.00423 -0.01697
Tm4 0.00000 -0.00024 0.00020
Tm5 -0.00001 0.01327 -0.00543
Tm6 0.00001 0.00133 -0.00173
Tm7 -0.00001 -0.00243 0.00195
Tm8 0.00002 0.00198 0.00101
Tm9 0.00000 0.00109 0.00229
Tm10 0.00001 -0.00013 -0.00008
Tm11 0.00000 -0.00056 -0.00241
Tm12 0.00000 0.00028 -0.00038

Ce2 moved by 0.00685 0.01334 -0.00009
Ga1 -0.00049 -0.00113 -0.00138
Ga2 0.00013 -0.00065 0.00215
Ga3 -0.00078 0.01914 0.00624
Ga4 -0.00026 0.00310 -0.00228
Ga5 -0.00004 0.00123 -0.00579
Ga6 0.00014 0.00029 -0.00140
Ga7 0.00843 0.00779 0.00036
Ga8 -0.00002 -0.00045 0.00240
Ce1 0.00955 -0.00684 0.00639
Ce2 -0.02823 -0.04708 -0.00244
Ce3 0.00634 0.00073 0.00739
Ce4 0.00029 -0.00005 -0.00072
Tm1 -0.00066 -0.00055 0.00028
Tm2 0.00032 0.00027 0.00132
Tm3 0.00462 0.00501 -0.00757
Tm4 -0.00040 -0.00024 -0.00117
Tm5 -0.00027 -0.00023 0.00165
Tm6 0.00000 -0.00055 -0.00018
Tm7 -0.00082 0.00792 -0.01051
Tm8 0.00128 0.00183 -0.00159
Tm9 0.00020 -0.00077 0.00194
Tm10 0.00049 -0.00171 -0.00024
Tm11 -0.00004 0.01194 0.00487
Tm12 0.00025 0.00099 0.00028

Ce2 moved by -0.00685 -0.01334 0.00009
Ga1 0.00051 -0.00228 -0.00272
Ga2 -0.00012 -0.00113 0.00100
Ga3 0.00069 -0.01510 -0.00187
Ga4 0.00025 -0.00134 -0.00087
Ga5 0.00002 -0.00082 0.00620
Ga6 -0.00013 -0.00098 -0.00171
Ga7 -0.00899 -0.00860 -0.00059
Ga8 0.00003 0.00109 0.00068
Ce1 -0.00915 0.00583 -0.00612
Ce2 0.02815 0.04634 0.00238
Ce3 -0.00631 0.00027 -0.00758
Ce4 -0.00035 0.00055 0.00006
Tm1 0.00066 0.00085 -0.00081
Tm2 -0.00032 -0.00040 -0.00048
Tm3 -0.00436 -0.00384 0.00522
Tm4 0.00041 0.00003 0.00174
Tm5 0.00028 0.00216 -0.00064
Tm6 0.00002 0.00069 -0.00047
Tm7 0.00090 -0.00659 0.00917
Tm8 -0.00129 -0.00463 -0.00076
Tm9 -0.00019 0.00362 0.00047
Tm10 -0.00050 0.00031 0.00172
Tm11 0.00003 -0.01319 -0.00273
Tm12 -0.00025 -0.00284 -0.00126

Ce2 moved by 0.00000 -0.00082 0.01498
Ga1 0.00000 -0.00027 -0.00161
Ga2 0.00000 -0.00146 0.00253
Ga3 0.00001 0.00731 -0.00066
Ga4 -0.00003 0.00030 -0.00428
Ga5 0.00000 -0.00318 0.01885
Ga6 0.00001 -0.00121 -0.00131
Ga7 0.00002 -0.00570 0.00216
Ga8 -0.00001 0.00171 0.00177
Ce1 0.00009 0.00345 0.01242
Ce2 -0.00008 -0.00047 -0.04331
Ce3 -0.00001 0.00875 0.00859
Ce4 0.00000 0.00218 -0.00067
Tm1 0.00000 0.00088 -0.00102
Tm2 -0.00001 0.00047 -0.00007
Tm3 0.00002 -0.00474 0.00090
Tm4 0.00000 0.00062 -0.00008
Tm5 -0.00001 0.00115 -0.00207
Tm6 0.00001 -0.00020 0.00009
Tm7 -0.00001 -0.00875 0.00822
Tm8 0.00002 0.00054 -0.00159
Tm9 0.00000 0.00214 0.00037
Tm10 0.00001 -0.00124 0.00142
Tm11 0.00000 -0.00104 0.00172
Tm12 0.00000 -0.00123 -0.00235

Ce2 moved by 0.00000 0.00082 -0.01498
Ga1 0.00000 -0.00302 -0.00253
Ga2 0.00000 -0.00030 0.00069
Ga3 0.00001 -0.00414 0.00470
Ga4 -0.00003 0.00143 0.00126
Ga5 0.00000 0.00386 -0.01940
Ga6 0.00001 0.00057 -0.00175
Ga7 0.00001 0.00508 -0.00259
Ga8 -0.00001 -0.00102 0.00136
Ce1 0.00009 -0.00406 -0.01198
Ce2 -0.00008 -0.00022 0.04391
Ce3 -0.00001 -0.00815 -0.00848
Ce4 0.00000 -0.00161 -0.00012
Tm1 0.00000 -0.00056 0.00049
Tm2 -0.00001 -0.00058 0.00092
Tm3 0.00002 0.00579 -0.00282
Tm4 0.00000 -0.00084 0.00062
Tm5 -0.00001 0.00081 0.00300
Tm6 0.00001 0.00032 -0.00078
Tm7 -0.00001 0.01007 -0.00967
Tm8 0.00002 -0.00339 -0.00075
Tm9 0.00000 0.00072 0.00204
Tm10 0.00001 -0.00016 0.00005
Tm11 0.00000 0.00003 0.00049
Tm12 0.00000 -0.00062 0.00134

Tm1 moved by 0.00685 0.01334 -0.00009
Ga1 0.00004 -0.00180 -0.00252
Ga2 -0.00013 -0.00137 0.00205
Ga3 0.00063 0.00139 0.00072
Ga4 -0.00034 0.02025 0.00064
Ga5 0.00001 0.00046 0.00006
Ga6 0.00007 0.00191 -0.00196
Ga7 0.00004 -0.00059 -0.00037
Ga8 0.01742 0.01130 0.00478
Ce1 0.00554 0.00798 0.00581
Ce2 -0.00075 -0.00102 0.00066
Ce3 -0.00041 0.00020 0.00057
Ce4 0.00045 -0.00062 -0.00018
Tm1 -0.04496 -0.07205 0.00269
Tm2 0.01370 0.00263 -0.01410
Tm3 0.00083 -0.00011 0.00001
Tm4 0.00000 -0.00029 -0.00200
Tm5 0.00190 0.00675 0.00053
Tm6 -0.00100 0.01252 0.01277
Tm7 0.00061 0.01066 -0.00507
Tm8 0.00624 0.00269 -0.00918
Tm9 0.00031 0.00251 0.00302
Tm10 0.00015 -0.00094 0.00064
Tm11 -0.00003 -0.00057 0.00164
Tm12 -0.00030 -0.00189 -0.00122

Tm1 moved by -0.00685 -0.01334 0.00009
Ga1 -0.00004 -0.00158 -0.00165
Ga2 0.00012 -0.00039 0.00111
Ga3 -0.00061 0.00191 0.00354
Ga4 0.00039 -0.01968 -0.00371
Ga5 -0.00001 0.00005 0.00019
Ga6 -0.00010 -0.00255 -0.00114
Ga7 0.00000 0.00008 0.00011
Ga8 -0.01642 -0.01016 -0.00143
Ce1 -0.00561 -0.00875 -0.00556
Ce2 0.00058 0.00036 -0.00055
Ce3 0.00040 0.00045 -0.00073
Ce4 -0.00044 0.00128 -0.00028
Tm1 0.04434 0.07262 -0.00360
Tm2 -0.01413 -0.00260 0.01500
Tm3 -0.00079 0.00104 -0.00212
Tm4 -0.00001 0.00007 0.00254
Tm5 -0.00190 -0.00494 0.00044
Tm6 0.00100 -0.01217 -0.01324
Tm7 -0.00063 -0.00898 0.00343
Tm8 -0.00601 -0.00559 0.00677
Tm9 -0.00031 0.00033 -0.00070
Tm10 -0.00015 -0.00044 0.00081
Tm11 0.00002 -0.00035 0.00054
Tm12 0.00031 0.00001 0.00023

Tm1 moved by 0.00000 -0.00082 0.01498
Ga1 0.00000 -0.00205 -0.00272
Ga2 0.00000 -0.00078 0.00098
Ga3 0.00001 0.00131 0.01594
Ga4 -0.00003 -0.00347 -0.00343
Ga5 0.00000 0.00025 0.00075
Ga6 0.00001 -0.00218 0.00557
Ga7 0.00002 -0.00171 0.00104
Ga8 -0.00001 0.00462 0.00311
Ce1 0.00009 0.01175 0.00636
Ce2 -0.00008 0.00028 -0.00066
Ce3 -0.00001 -0.00130 -0.00059
Ce4 0.00000 0.00090 -0.00013
Tm1 0.00000 0.00762 -0.05694
Tm2 -0.00001 -0.01153 0.01788
Tm3 0.00002 0.00053 0.00115
Tm4 0.00000 -0.00266 -0.00015
Tm5 -0.00001 0.00032 -0.00221
Tm6 0.00001 0.01107 0.00765
Tm7 -0.00001 -0.00349 0.00035
Tm8 0.00002 -0.01218 0.00564
Tm9 0.00000 0.00219 -0.00149
Tm10 0.00001 0.00010 0.00136
Tm11 0.00000 -0.00083 0.00169
Tm12 0.00000 0.00121 -0.00113

Tm1 moved by 0.00000 0.00082 -0.01498
Ga1 0.00000 -0.00131 -0.00142
Ga2 0.00000 -0.00098 0.00217
Ga3 0.00001 0.00201 -0.01294
Ga4 -0.00003 0.00531 0.00021
Ga5 0.00000 0.00028 -0.00048
Ga6 0.00001 0.00141 -0.00806
Ga7 0.00002 0.00121 -0.00130
Ga8 -0.00001 -0.00403 -0.00011
Ce1 0.00009 -0.01246 -0.00564
Ce2 -0.00008 -0.00100 0.00086
Ce3 -0.00001 0.00195 0.00038
Ce4 0.00000 -0.00026 -0.00031
Tm1 0.00000 -0.00755 0.05654
Tm2 -0.00001 0.01133 -0.01713
Tm3 0.00002 0.00038 -0.00338
Tm4 0.00000 0.00241 0.00068
Tm5 -0.00001 0.00162 0.00318
Tm6 0.00001 -0.01079 -0.00828
Tm7 -0.00001 0.00491 -0.00181
Tm8 0.00002 0.00963 -0.00791
Tm9 0.00000 0.00065 0.00399
Tm10 0.00001 -0.00148 0.00019
Tm11 0.00000 -0.00012 0.00042
Tm12 0.00000 -0.00312 0.00017

Tm2 moved by 0.00685 0.01334 -0.00009
Ga1 0.00021 -0.00191 -0.00103
Ga2 0.00049 -0.00218 0.00128
Ga3 0.00070 0.00112 0.00189
Ga4 0.00200 0.00738 -0.00450
Ga5 -0.00013 -0.00007 -0.00116
Ga6 0.01681 0.00541 0.00405
Ga7 0.00054 -0.00011 -0.00011
Ga8 0.00050 0.01132 0.00096
Ce1 0.00001 0.00280 0.00310
Ce2 0.00023 0.00000 0.00059
Ce3 -0.00001 -0.00030 -0.00038
Ce4 0.00030 0.00033 -0.00133
Tm1 0.01413 0.00272 -0.01045
Tm2 -0.04171 -0.06632 0.00685
Tm3 -0.00016 0.00123 -0.00152
Tm4 -0.00101 0.01231 0.01074
Tm5 0.00051 0.01442 0.00351
Tm6 -0.00075 -0.00201 -0.00005
Tm7 -0.00015 0.00361 0.00068
Tm8 0.00005 -0.00294 -0.00080
Tm9 0.00099 0.00243 0.00062
Tm10 0.00014 0.00143 -0.00344
Tm11 -0.00033 -0.00027 0.00100
Tm12 0.00666 0.00958 -0.01051

Tm2 moved by -0.00685 -0.01334 0.00009
Ga1 -0.00021 -0.00146 -0.00314
Ga2 -0.00051 0.00050 0.00182
Ga3 -0.00068 0.00224 0.00229
Ga4 -0.00225 -0.00579 0.00131
Ga5 0.00014 0.00060 0.00145
Ga6 -0.01616 -0.00595 -0.00692
Ga7 -0.00052 -0.00040 -0.00016
Ga8 -0.00054 -0.01016 0.00192
Ce1 0.00018 -0.00345 -0.00259
Ce2 -0.00040 -0.00065 -0.00039
Ce3 0.00001 0.00096 0.00016
Ce4 -0.00032 0.00032 0.00090
Tm1 -0.01370 -0.00256 0.00984
Tm2 0.04113 0.06606 -0.00625
Tm3 0.00020 -0.00032 -0.00061
Tm4 0.00099 -0.01235 -0.00999
Tm5 -0.00053 -0.01296 -0.00269
Tm6 0.00078 0.00226 -0.00077
Tm7 0.00013 -0.00224 -0.00219
Tm8 -0.00002 0.00012 -0.00154
Tm9 -0.00099 0.00039 0.00173
Tm10 -0.00009 -0.00277 0.00497
Tm11 0.00032 -0.00065 0.00113
Tm12 -0.00697 -0.01172 0.00973

Tm2 moved by 0.00000 -0.00082 0.01498
Ga1 0.00000 -0.00156 -0.00084
Ga2 0.00000 -0.00057 0.00166
Ga3 0.00001 0.00027 0.00315
Ga4 -0.00003 0.00178 0.00206
Ga5 0.00000 -0.00025 0.00011
Ga6 0.00001 0.00510 0.01108
Ga7 0.00002 0.00067 0.00044
Ga8 -0.00001 -0.00901 0.00269
Ce1 0.00009 0.00161 0.01777
Ce2 -0.00008 0.00064 -0.00036
Ce3 -0.00001 0.00054 0.00037
Ce4 0.00000 0.00037 0.00115
Tm1 0.00000 -0.01619 0.01703
Tm2 -0.00001 0.01065 -0.08426
Tm3 0.00002 0.00065 -0.00241
Tm4 0.00000 0.01391 0.00845
Tm5 -0.00001 0.00557 0.00063
Tm6 0.00001 0.00062 0.00194
Tm7 -0.00001 -0.00114 -0.00011
Tm8 0.00002 0.00120 -0.00442
Tm9 0.00000 0.00159 0.00051
Tm10 0.00001 -0.00582 0.01952
Tm11 0.00000 0.00020 0.00040
Tm12 0.00000 -0.01083 0.00342

Tm2 moved by 0.00000 0.00082 -0.01498
Ga1 0.00000 -0.00181 -0.00330
Ga2 0.00000 -0.00113 0.00152
Ga3 0.00001 0.00310 0.00100
Ga4 -0.00003 -0.00019 -0.00520
Ga5 0.00000 0.00073 0.00020
Ga6 0.00001 -0.00542 -0.01395
Ga7 0.00002 -0.00119 -0.00067
Ga8 -0.00001 0.00976 0.00041
Ce1 0.00009 -0.00227 -0.01756
Ce2 -0.00008 -0.00132 0.00057
Ce3 -0.00001 0.00014 -0.00054
Ce4 0.00000 0.00022 -0.00165
Tm1 0.00000 0.01655 -0.01744
Tm2 -0.00001 -0.01105 0.08415
Tm3 0.00002 0.00022 0.00030
Tm4 0.00000 -0.01389 -0.00781
Tm5 -0.00001 -0.00364 0.00037
Tm6 0.00001 -0.00048 -0.00281
Tm7 -0.00001 0.00255 -0.00139
Tm8 0.00002 -0.00409 0.00211
Tm9 0.00000 0.00120 0.00165
Tm10 0.00001 0.00427 -0.01717
Tm11 0.00000 -0.00110 0.00173
Tm12 0.00000 0.00884 -0.00454

Tm3 moved by 0.00685 0.01334 -0.00009
Ga1 0.00175 0.01726 -0.01024
Ga2 0.00042 -0.00072 0.00142
Ga3 0.00789 0.00923 0.00463
Ga4 -0.00004 0.00075 -0.00230
Ga5 0.00003 0.00406 0.00028
Ga6 0.00037 -0.00009 -0.00166
Ga7 -0.00007 0.00215 -0.00095
Ga8 0.00016 0.00064 0.00196
Ce1 0.00047 0.00154 -0.00294
Ce2 0.00436 0.00403 -0.00427
Ce3 -0.00004 0.01270 0.00009
Ce4 -0.00006 0.00471 0.00004
Tm1 0.00080 -0.00048 -0.00026
Tm2 -0.00018 0.00071 0.00062
Tm3 -0.02263 -0.06221 0.00212
Tm4 -0.00003 -0.00023 -0.00004
Tm5 -0.00003 0.00117 0.00066
Tm6 -0.00031 0.00027 0.00023
Tm7 0.00001 0.00034 -0.00006
Tm8 0.00001 0.00596 0.00896
Tm9 0.00618 -0.00191 -0.00568
Tm10 0.00025 0.00079 0.00510
Tm11 0.00027 0.00007 0.00317
Tm12 0.00042 -0.00075 -0.00087

Tm3 moved by -0.00685 -0.01334 0.00009
Ga1 -0.00178 -0.01967 0.00550
Ga2 -0.00043 -0.00102 0.00172
Ga3 -0.00765 -0.00577 -0.00027
Ga4 -0.00002 0.00102 -0.00086
Ga5 -0.00017 -0.00368 -0.00009
Ga6 -0.00036 -0.00059 -0.00143
Ga7 0.00013 -0.00262 0.00070
Ga8 -0.00018 0.00001 0.00113
Ce1 -0.00028 -0.00226 0.00356
Ce2 -0.00465 -0.00483 0.00465
Ce3 0.00003 -0.01239 -0.00032
Ce4 0.00007 -0.00404 -0.00058
Tm1 -0.00081 0.00068 -0.00030
Tm2 0.00018 -0.00085 0.00015
Tm3 0.02241 0.06264 -0.00418
Tm4 0.00002 0.00001 0.00061
Tm5 -0.00001 0.00073 0.00034
Tm6 0.00034 -0.00012 -0.00097
Tm7 -0.00002 0.00104 -0.00145
Tm8 0.00004 -0.00882 -0.01114
Tm9 -0.00597 0.00476 0.00793
Tm10 -0.00026 -0.00214 -0.00353
Tm11 -0.00021 -0.00092 -0.00100
Tm12 -0.00043 -0.00117 -0.00016

Tm3 moved by 0.00000 -0.00082 0.01498
Ga1 0.00000 -0.01256 0.00468
Ga2 0.00000 -0.00087 0.00204
Ga3 0.00001 0.00596 0.01418
Ga4 -0.00003 0.00117 -0.00207
Ga5 0.00000 -0.00117 0.00397
Ga6 0.00001 -0.00041 -0.00082
Ga7 0.00002 -0.00045 0.00064
Ga8 -0.00001 -0.00060 0.00148
Ce1 0.00009 -0.00531 0.01612
Ce2 -0.00008 -0.00779 0.00177
Ce3 -0.00001 0.00382 0.00073
Ce4 0.00000 -0.00077 0.00319
Tm1 0.00000 0.00137 0.00203
Tm2 -0.00001 -0.00063 -0.00103
Tm3 0.00002 0.00692 -0.09680
Tm4 0.00000 0.00047 0.00100
Tm5 -0.00002 0.00142 0.00087
Tm6 0.00001 -0.00002 -0.00110
Tm7 -0.00001 0.00009 0.00014
Tm8 0.00002 0.01167 0.01071
Tm9 0.00000 -0.00703 0.01522
Tm10 0.00001 0.00371 0.02324
Tm11 0.00000 0.00182 0.00097
Tm12 0.00000 -0.00081 -0.00115

Tm3 moved by 0.00000 0.00082 -0.01498
Ga1 0.00000 0.00963 -0.00894
Ga2 0.00000 -0.00089 0.00111
Ga3 0.00001 -0.00242 -0.00963
Ga4 -0.00003 0.00058 -0.00110
Ga5 0.00000 0.00157 -0.00388
Ga6 0.00001 -0.00022 -0.00229
Ga7 0.00002 -0.00005 -0.00091
Ga8 -0.00001 0.00126 0.00161
Ce1 0.00009 0.00454 -0.01512
Ce2 -0.00008 0.00708 -0.00171
Ce3 -0.00001 -0.00316 -0.00094
Ce4 0.00000 0.00146 -0.00361
Tm1 0.00000 -0.00113 -0.00263
Tm2 -0.00001 0.00049 0.00177
Tm3 0.00002 -0.00651 0.09502
Tm4 0.00000 -0.00079 -0.00039
Tm5 -0.00001 0.00043 0.00009
Tm6 0.00001 0.00016 0.00031
Tm7 -0.00001 0.00126 -0.00159
Tm8 0.00002 -0.01418 -0.01282
Tm9 0.00000 0.01008 -0.01316
Tm10 0.00001 -0.00531 -0.02249
Tm11 0.00000 -0.00279 0.00112
Tm12 0.00000 -0.00108 0.00018

Tm5 moved by 0.00685 0.01334 -0.00009
Ga1 -0.00007 -0.00194 -0.00141
Ga2 0.00075 -0.00442 -0.00013
Ga3 0.00009 0.00167 0.00190
Ga4 0.01442 0.01141 -0.00108
Ga5 -0.00012 0.00027 0.00076
Ga6 0.00009 -0.00008 0.00086
Ga7 0.00034 0.00073 -0.00174
Ga8 -0.00002 0.02276 -0.00226
Ce1 -0.00026 0.00785 -0.01056
Ce2 -0.00037 -0.00155 0.00023
Ce3 0.00023 0.00223 -0.00028
Ce4 0.00101 0.00057 -0.00133
Tm1 0.00191 0.00595 -0.00052
Tm2 0.00052 0.01382 0.00531
Tm3 0.00001 0.00069 -0.00062
Tm4 -0.00030 -0.00106 0.00216
Tm5 -0.04296 -0.07001 0.00105
Tm6 0.00661 0.01061 -0.00846
Tm7 0.01393 -0.00043 0.00907
Tm8 -0.00087 -0.00204 0.00142
Tm9 -0.00022 -0.00002 0.00057
Tm10 -0.00003 -0.00103 -0.00300
Tm11 0.00042 -0.00026 0.00120
Tm12 0.00490 0.00428 0.00687

Tm5 moved by -0.00685 -0.01334 0.00009
Ga1 0.00007 -0.00146 -0.00274
Ga2 -0.00076 0.00263 0.00316
Ga3 -0.00009 0.00170 0.00229
Ga4 -0.01355 -0.00909 -0.00226
Ga5 0.00011 0.00027 -0.00047
Ga6 -0.00008 -0.00056 -0.00396
Ga7 -0.00033 -0.00119 0.00144
Ga8 0.00004 -0.02339 0.00536
Ce1 0.00040 -0.00842 0.01078
Ce2 0.00020 0.00086 0.00003
Ce3 -0.00025 -0.00160 0.00003
Ce4 -0.00098 0.00010 0.00082
Tm1 -0.00188 -0.00574 -0.00003
Tm2 -0.00053 -0.01359 -0.00439
Tm3 0.00003 0.00025 -0.00152
Tm4 0.00030 0.00081 -0.00161
Tm5 0.04267 0.07248 0.00009
Tm6 -0.00702 -0.01073 0.00794
Tm7 -0.01434 0.00188 -0.01052
Tm8 0.00094 -0.00083 -0.00380
Tm9 0.00020 0.00287 0.00176
Tm10 0.00004 -0.00036 0.00444
Tm11 -0.00043 -0.00068 0.00093
Tm12 -0.00477 -0.00622 -0.00779

Tm5 moved by 0.00000 -0.00082 0.01498
Ga1 0.00000 -0.00149 -0.00066
Ga2 0.00000 -0.00636 0.03023
Ga3 0.00001 0.00199 0.00301
Ga4 -0.00003 -0.00279 0.00134
Ga5 0.00000 -0.00002 -0.00098
Ga6 0.00001 0.00198 0.00093
Ga7 0.00002 -0.00111 -0.00289
Ga8 -0.00001 0.00114 0.00174
Ce1 0.00009 -0.01002 0.00632
Ce2 -0.00008 0.00097 -0.00231
Ce3 -0.00001 0.00102 -0.00189
Ce4 0.00000 0.00041 -0.00037
Tm1 0.00000 -0.00021 -0.00296
Tm2 -0.00001 0.00251 0.00040
Tm3 0.00002 0.00062 -0.00069
Tm4 0.00000 -0.00090 -0.00053
Tm5 -0.00002 0.00554 -0.05355
Tm6 0.00001 -0.01196 0.00336
Tm7 -0.00001 0.01165 0.01777
Tm8 0.00002 -0.00103 -0.00151
Tm9 0.00000 0.00109 0.00041
Tm10 0.00001 0.00074 -0.00177
Tm11 0.00000 -0.00089 0.00034
Tm12 0.00000 0.00712 0.00427

Tm5 moved by 0.00000 0.00082 -0.01498
Ga1 0.00000 -0.00190 -0.00348
Ga2 0.00000 0.00435 -0.02544
Ga3 0.00001 0.00134 0.00116
Ga4 -0.00003 0.00456 -0.00433
Ga5 0.00000 0.00054 0.00122
Ga6 0.00001 -0.00262 -0.00404
Ga7 0.00002 0.00061 0.00245
Ga8 -0.00001 -0.00024 0.00144
Ce1 0.00009 0.00957 -0.00594
Ce2 -0.00008 -0.00172 0.00264
Ce3 -0.00001 -0.00045 0.00168
Ce4 0.00000 0.00025 -0.00014
Tm1 0.00000 0.00045 0.00240
Tm2 -0.00001 -0.00277 0.00035
Tm3 0.00002 0.00028 -0.00144
Tm4 0.00000 0.00062 0.00110
Tm5 -0.00001 -0.00356 0.05329
Tm6 0.00001 0.01201 -0.00436
Tm7 -0.00001 -0.01038 -0.01919
Tm8 0.00002 -0.00185 -0.00087
Tm9 0.00000 0.00180 0.00194
Tm10 0.00001 -0.00210 0.00325
Tm11 0.00000 -0.00006 0.00173
Tm12 0.00000 -0.00875 -0.00541

Tm7 moved by 0.00685 0.01334 -0.00009
Ga1 0.00014 -0.00163 -0.00175
Ga2 0.00021 -0.00102 0.00128
Ga3 0.00114 0.00033 0.00152
Ga4 0.00198 0.01071 -0.00032
Ga5 0.00014 0.00003 0.00015
Ga6 0.00029 -0.00033 -0.00207
Ga7 0.01565 0.00571 -0.00612
Ga8 -0.00007 0.00291 0.00470
Ce1 -0.00176 0.00240 0.00317
Ce2 -0.00098 0.00697 -0.00800
Ce3 0.00049 -0.00070 -0.00065
Ce4 0.00016 0.00054 -0.00072
Tm1 0.00060 0.00981 -0.00343
Tm2 -0.00014 0.00282 -0.00108
Tm3 0.00003 0.00011 -0.00160
Tm4 0.00014 -0.00037 0.00096
Tm5 0.01431 -0.00023 0.01022
Tm6 0.00014 0.00218 -0.00487
Tm7 -0.04212 -0.05361 -0.00777
Tm8 0.00955 0.01293 0.00880
Tm9 0.00002 0.00179 0.00117
Tm10 -0.00015 -0.00114 0.00064
Tm11 0.00026 0.00103 0.00503
Tm12 -0.00004 -0.00123 0.00075

Tm7 moved by -0.00685 -0.01334 0.00009
Ga1 -0.00013 -0.00176 -0.00242
Ga2 -0.00022 -0.00075 0.00184
Ga3 -0.00113 0.00302 0.00268
Ga4 -0.00205 -0.00833 -0.00252
Ga5 -0.00014 0.00049 0.00012
Ga6 -0.00030 -0.00032 -0.00101
Ga7 -0.01510 -0.00615 0.00561
Ga8 0.00004 -0.00239 -0.00162
Ce1 0.00197 -0.00291 -0.00272
Ce2 0.00074 -0.00758 0.00809
Ce3 -0.00050 0.00133 0.00042
Ce4 -0.00018 0.00007 0.00027
Tm1 -0.00063 -0.00984 0.00299
Tm2 0.00014 -0.00300 0.00189
Tm3 0.00000 0.00082 -0.00050
Tm4 -0.00016 0.00012 -0.00042
Tm5 -0.01397 0.00208 -0.00907
Tm6 -0.00009 -0.00201 0.00411
Tm7 0.04169 0.05475 0.00625
Tm8 -0.00991 -0.01600 -0.01136
Tm9 -0.00002 0.00107 0.00120
Tm10 0.00017 -0.00019 0.00086
Tm11 -0.00025 -0.00190 -0.00290
Tm12 0.00003 -0.00063 -0.00177

Tm7 moved by 0.00000 -0.00082 0.01498
Ga1 0.00000 -0.00203 -0.00161
Ga2 0.00000 0.00042 0.00309
Ga3 0.00001 -0.00257 0.00144
Ga4 -0.00003 0.00741 0.00105
Ga5 0.00000 0.00076 0.00054
Ga6 0.00001 -0.00054 -0.00102
Ga7 0.00001 -0.00258 0.01872
Ga8 -0.00001 0.00406 0.00373
Ce1 0.00009 -0.00163 -0.00266
Ce2 -0.00008 -0.01162 0.00892
Ce3 -0.00001 -0.00075 0.00058
Ce4 0.00000 0.00081 0.00063
Tm1 0.00000 -0.00527 0.00076
Tm2 -0.00001 0.00138 0.00122
Tm3 0.00002 0.00123 -0.00012
Tm4 0.00000 -0.00020 0.00081
Tm5 -0.00001 0.01222 0.01893
Tm6 0.00001 -0.00477 0.01828
Tm7 -0.00001 -0.00446 -0.09381
Tm8 0.00002 0.00852 -0.00226
Tm9 0.00000 0.00120 0.00199
Tm10 0.00001 -0.00078 0.00061
Tm11 0.00000 0.00434 0.02356
Tm12 0.00000 -0.00516 -0.00335

Tm7 moved by 0.00000 0.00082 -0.01498
Ga1 0.00000 -0.00135 -0.00258
Ga2 0.00000 -0.00216 0.00010
Ga3 0.00001 0.00596 0.00272
Ga4 -0.00003 -0.00556 -0.00418
Ga5 0.00000 -0.00025 -0.00028
Ga6 0.00001 -0.00011 -0.00209
Ga7 0.00002 0.00234 -0.01935
Ga8 -0.00001 -0.00347 -0.00052
Ce1 0.00009 0.00093 0.00311
Ce2 -0.00008 0.01125 -0.00875
Ce3 -0.00001 0.00132 -0.00074
Ce4 0.00000 -0.00020 -0.00110
Tm1 0.00000 0.00547 -0.00126
Tm2 -0.00001 -0.00150 -0.00042
Tm3 0.00002 -0.00038 -0.00201
Tm4 0.00000 -0.00005 -0.00026
Tm5 -0.00001 -0.01016 -0.01805
Tm6 0.00001 0.00468 -0.01845
Tm7 -0.00001 0.00587 0.09280
Tm8 0.00002 -0.01143 -0.00004
Tm9 0.00000 0.00168 0.00037
Tm10 0.00001 -0.00059 0.00091
Tm11 0.00000 -0.00549 -0.02221
Tm12 0.00000 0.00319 0.00229

Tm8 moved by 0.00685 0.01334 -0.00009
Ga1 -0.00022 -0.00021 -0.00281
Ga2 -0.00009 -0.00070 0.00143
Ga3 0.02116 0.01347 0.00629
Ga4 -0.00005 0.00159 -0.00318
Ga5 0.00022 0.00041 0.00003
Ga6 -0.00004 -0.00001 -0.00168
Ga7 0.00107 0.04023 -0.00394
Ga8 -0.00038 -0.00262 0.00207
Ce1 0.00006 0.01642 -0.00187
Ce2 0.00119 0.00297 0.00207
Ce3 0.00019 -0.00188 0.00040
Ce4 0.00010 0.00038 0.00008
Tm1 0.00605 0.00427 -0.00978
Tm2 0.00003 -0.00158 0.00264
Tm3 0.00001 0.00784 0.01072
Tm4 0.00031 0.00097 0.00104
Tm5 -0.00093 0.00034 0.00082
Tm6 0.00098 0.00109 -0.00018
Tm7 0.01002 0.01530 0.00909
Tm8 -0.04625 -0.09340 -0.00856
Tm9 0.00053 0.00165 0.00248
Tm10 0.00002 -0.00033 0.00055
Tm11 0.00621 -0.00384 -0.00681
Tm12 -0.00021 -0.00238 -0.00088

Tm8 moved by -0.00685 -0.01334 0.00009
Ga1 0.00022 -0.00317 -0.00138
Ga2 0.00009 -0.00106 0.00178
Ga3 -0.02233 -0.01058 -0.00261
Ga4 0.00000 0.00017 0.00005
Ga5 -0.00022 0.00010 0.00023
Ga6 0.00005 -0.00065 -0.00139
Ga7 -0.00121 -0.03882 0.00328
Ga8 0.00035 0.00332 0.00089
Ce1 0.00013 -0.01732 0.00233
Ce2 -0.00141 -0.00351 -0.00180
Ce3 -0.00021 0.00250 -0.00062
Ce4 -0.00011 0.00025 -0.00057
Tm1 -0.00620 -0.00398 0.00928
Tm2 -0.00005 0.00146 -0.00194
Tm3 0.00004 -0.00696 -0.01299
Tm4 -0.00031 -0.00120 -0.00049
Tm5 0.00088 0.00159 0.00016
Tm6 -0.00099 -0.00096 -0.00065
Tm7 -0.00945 -0.01362 -0.01029
Tm8 0.04697 0.08888 0.00705
Tm9 -0.00051 0.00126 -0.00016
Tm10 -0.00001 -0.00105 0.00095
Tm11 -0.00594 0.00285 0.00897
Tm12 0.00022 0.00051 -0.00010

Tm8 moved by 0.00000 -0.00082 0.01498
Ga1 0.00000 -0.00263 -0.00713
Ga2 0.00000 -0.00132 0.00248
Ga3 0.00001 0.00840 0.00957
Ga4 -0.00003 0.00061 0.00030
Ga5 0.00000 0.00044 -0.00030
Ga6 0.00001 0.00049 -0.00325
Ga7 0.00002 -0.01352 0.00168
Ga8 -0.00001 0.00387 0.04114
Ce1 0.00009 -0.00322 -0.00193
Ce2 -0.00008 -0.00099 -0.00042
Ce3 -0.00001 0.00122 -0.00092
Ce4 0.00000 -0.00012 -0.00140
Tm1 0.00000 -0.00915 0.00659
Tm2 -0.00001 0.00043 -0.00304
Tm3 0.00002 0.01121 0.01050
Tm4 0.00000 0.00190 -0.00232
Tm5 -0.00002 0.00392 0.00035
Tm6 0.00001 -0.00063 -0.00104
Tm7 -0.00001 0.01108 -0.00186
Tm8 0.00002 -0.00498 -0.06954
Tm9 0.00000 0.00293 0.00505
Tm10 0.00001 -0.00072 0.00158
Tm11 0.00000 -0.00768 0.01519
Tm12 0.00000 -0.00154 -0.00128

Tm8 moved by 0.00000 0.00082 -0.01498
Ga1 0.00000 -0.00073 0.00303
Ga2 0.00000 -0.00046 0.00069
Ga3 0.00001 -0.00512 -0.00516
Ga4 -0.00003 0.00115 -0.00346
Ga5 0.00000 0.00007 0.00053
Ga6 0.00001 -0.00111 0.00017
Ga7 0.00002 0.01291 -0.00174
Ga8 -0.00001 -0.00298 -0.03594
Ce1 0.00009 0.00274 0.00243
Ce2 -0.00008 0.00032 0.00071
Ce3 -0.00001 -0.00067 0.00072
Ce4 0.00000 0.00078 0.00093
Tm1 0.00000 0.00918 -0.00715
Tm2 -0.00001 -0.00055 0.00372
Tm3 0.00002 -0.01060 -0.01280
Tm4 0.00000 -0.00211 0.00303
Tm5 -0.00002 -0.00201 0.00071
Tm6 0.00001 0.00076 0.00020
Tm7 -0.00001 -0.00976 0.00030
Tm8 0.00002 0.00227 0.06489
Tm9 0.00000 -0.00006 -0.00268
Tm10 0.00001 -0.00065 -0.00007
Tm11 0.00000 0.00699 -0.01333
Tm12 0.00000 -0.00036 0.00028
```

### The modes' shifts

Each relaxed mode's eigenvector was applied to the two cells' dynamical matrices, which gives its frequency in each to first order and keeps the modes paired. The bulk modulus from the two cells is 1.3988/0.02400 = 58.3 GPa. For the highest mode the slope is (178.96 − 172.96)/1.3988 = 4.29 cm⁻¹ per GPa, and its Grüneisen parameter, the modulus times the slope over the frequency, is 58.3 × 4.29/176.0 = 1.42. An error bar is half the difference between the slopes from squeezing and from stretching, so it holds both the noise and the curvature.

| cm⁻¹ | Symmetry | Squeezed | Stretched | Slope (cm⁻¹ per GPa) | Grüneisen parameter | Kinetic energy and motion |
| --- | --- | --- | --- | --- | --- | --- |
| 30.95 | Bu | 32.91 | 29.20 | 2.66 ± 0.09 | 5.00 | Tm 47%, Ce 36%, Ga 17% |
| 32.53 | Ag | 32.39 | 32.73 | -0.25 ± 0.05 | -0.44 | Tm 64%, Ga 19%, Ce 16% |
| 38.40 | Bu | 39.02 | 37.85 | 0.84 ± 0.03 | 1.27 | Tm 63%, Ce 23% |
| 41.71 | Ag | 42.55 | 40.95 | 1.15 ± 0.04 | 1.60 | Tm 70%, Ce 19% |
| 49.89 | Bu | 50.46 | 49.24 | 0.87 ± 0.08 | 1.02 | Tm 74% |
| 50.48 | Ag | 50.83 | 50.08 | 0.53 ± 0.05 | 0.62 | Tm 83% |
| 53.41 | Ag | 54.01 | 52.97 | 0.74 ± 0.10 | 0.81 | Tm 60%, Ce 30% |
| 53.70 | Bg | 54.52 | 52.92 | 1.15 ± 0.01 | 1.24 | Tm 59%, Ce 21%, Ga 20% |
| 53.91 | Au | 54.70 | 53.10 | 1.14 ± 0.04 | 1.23 | Tm 76%, Ga 15% |
| 60.51 | Bu | 61.30 | 59.83 | 1.05 ± 0.06 | 1.01 | Tm 62%, Ce 30% |
| 60.92 | Au | 61.43 | 60.39 | 0.74 ± 0.04 | 0.71 | Tm 53%, Ce 29%, Ga 19% |
| 66.10 | Ag | 67.22 | 65.08 | 1.53 ± 0.03 | 1.35 | Tm 47%, Ce 41% |
| 67.79 | Bg | 69.26 | 66.36 | 2.08 ± 0.03 | 1.78 | Tm 82%, Ce 18% |
| 68.52 | Bu | 69.49 | 67.60 | 1.35 ± 0.01 | 1.15 | Tm 72%, Ce 20% |
| 68.54 | Ag | 69.51 | 67.66 | 1.32 ± 0.04 | 1.13 | Tm 75%, Ce 19% |
| 71.25 | Ag | 71.85 | 70.70 | 0.82 ± 0.02 | 0.67 | Tm 76% |
| 71.48 | Au | 72.49 | 70.47 | 1.44 ± 0.04 | 1.17 | Tm 56%, Ce 40% |
| 75.76 | Bu | 76.56 | 74.89 | 1.20 ± 0.09 | 0.92 | Tm 65%, Ce 31% |
| 76.42 | Ag | 76.95 | 75.87 | 0.77 ± 0.04 | 0.59 | Tm 81% |
| 77.27 | Bg | 78.55 | 75.98 | 1.84 ± 0.05 | 1.39 | Tm 91% |
| 79.72 | Bg | 80.82 | 78.61 | 1.58 ± 0.05 | 1.15 | Tm 51%, Ce 35% |
| 81.89 | Ag | 83.00 | 80.81 | 1.57 ± 0.02 | 1.12 | Tm 61%, Ce 23%, Ga 15% |
| 86.97 | Au | 88.22 | 85.76 | 1.76 ± 0.02 | 1.18 | Tm 58%, Ce 21%, Ga 21% |
| 87.52 | Bu | 88.69 | 86.28 | 1.72 ± 0.09 | 1.15 | Tm 66%, Ce 31% |
| 87.71 | Bg | 88.39 | 86.98 | 1.01 ± 0.06 | 0.67 | Tm 72%, Ga 22% |
| 90.25 | Ag | 91.35 | 89.13 | 1.58 ± 0.06 | 1.02 | Tm 68%, Ce 21% |
| 90.52 | Bu | 91.93 | 89.08 | 2.04 ± 0.07 | 1.31 | Tm 57%, Ga 34% |
| 92.26 | Bg | 93.35 | 91.22 | 1.52 ± 0.01 | 0.96 | Tm 61%, Ce 27% |
| 94.03 | Ag | 95.12 | 93.05 | 1.48 ± 0.05 | 0.92 | Tm 50%, Ce 35%, Ga 15% |
| 94.86 | Au | 96.61 | 93.12 | 2.50 ± 0.05 | 1.54 | Tm 55%, Ce 34% |
| 95.97 | Ag | 97.65 | 94.22 | 2.45 ± 0.11 | 1.49 | Tm 63%, Ce 31% |
| 97.30 | Bu | 98.72 | 95.85 | 2.05 ± 0.07 | 1.23 | Tm 92% |
| 98.77 | Ag | 100.19 | 97.35 | 2.03 ± 0.06 | 1.20 | Tm 50%, Ce 39% |
| 99.89 | Bu | 101.21 | 98.57 | 1.89 ± 0.05 | 1.10 | Tm 65%, Ce 28% |
| 100.56 | Bg | 101.11 | 100.09 | 0.72 ± 0.04 | 0.42 | Tm 42%, Ga 31%, Ce 28% |
| 103.21 | Bu | 104.84 | 101.59 | 2.33 ± 0.05 | 1.31 | Tm 65%, Ce 27% |
| 106.54 | Ag | 107.68 | 105.41 | 1.62 ± 0.04 | 0.89 | Tm 82% |
| 110.02 | Bu | 111.15 | 108.88 | 1.62 ± 0.05 | 0.86 | Tm 67%, Ce 27% |
| 110.46 | Au | 112.20 | 108.74 | 2.47 ± 0.06 | 1.30 | Tm 68%, Ce 22% |
| 115.22 | Bu | 116.95 | 113.55 | 2.43 ± 0.03 | 1.23 | Tm 57%, Ce 31% |
| 115.79 | Bu | 117.76 | 113.81 | 2.82 ± 0.08 | 1.42 | Ga 43%, Tm 33%, Ce 24% |
| 116.14 | Bg | 117.80 | 114.52 | 2.35 ± 0.04 | 1.18 | Tm 57%, Ce 39% |
| 117.50 | Ag | 119.18 | 115.93 | 2.32 ± 0.03 | 1.15 | Ce 37%, Tm 37%, Ga 26% |
| 119.21 | Au | 120.67 | 117.72 | 2.11 ± 0.07 | 1.03 | Tm 88% |
| 123.14 | Ag | 125.46 | 120.85 | 3.30 ± 0.06 | 1.56 | Ga 47%, Tm 47% |
| 123.29 | Bu | 125.40 | 121.17 | 3.02 ± 0.09 | 1.43 | Ga 60%, Tm 35% |
| 127.51 | Ag | 129.68 | 125.39 | 3.07 ± 0.04 | 1.40 | Ga 46%, Tm 40% |
| 129.12 | Bu | 131.29 | 126.93 | 3.12 ± 0.10 | 1.41 | Tm 48%, Ga 48% |
| 129.97 | Ag | 132.05 | 127.90 | 2.97 ± 0.06 | 1.33 | Ga 74%, Tm 18% |
| 132.32 | Bu | 134.56 | 130.08 | 3.20 ± 0.08 | 1.41 | Ga 76%, Tm 20% |
| 134.08 | Bu | 136.45 | 131.70 | 3.40 ± 0.10 | 1.48 | Ga 64%, Tm 30% |
| 134.18 | Ag | 136.68 | 131.67 | 3.58 ± 0.10 | 1.56 | Tm 52%, Ga 46% |
| 143.75 | Bu | 146.54 | 140.92 | 4.02 ± 0.12 | 1.63 | Ga 80% |
| 145.15 | Ag | 147.29 | 143.05 | 3.03 ± 0.06 | 1.22 | Ga 76%, Tm 21% |
| 145.45 | Au | 147.77 | 143.01 | 3.41 ± 0.16 | 1.37 | Ga 71%, Tm 25% |
| 146.47 | Bg | 148.98 | 143.92 | 3.62 ± 0.11 | 1.44 | Ga 71%, Tm 21% |
| 148.46 | Ag | 151.29 | 145.63 | 4.04 ± 0.10 | 1.59 | Ga 77% |
| 150.10 | Ag | 152.94 | 147.25 | 4.06 ± 0.10 | 1.58 | Ga 82% |
| 151.86 | Bu | 154.37 | 149.32 | 3.61 ± 0.12 | 1.39 | Ga 84% |
| 155.96 | Au | 158.60 | 153.25 | 3.83 ± 0.14 | 1.43 | Ga 77% |
| 155.97 | Bg | 158.70 | 153.20 | 3.93 ± 0.13 | 1.47 | Ga 74%, Tm 15% |
| 157.82 | Bu | 160.00 | 155.64 | 3.11 ± 0.08 | 1.15 | Ga 85% |
| 158.90 | Au | 161.56 | 156.28 | 3.77 ± 0.07 | 1.38 | Ga 80%, Tm 20% |
| 160.52 | Ag | 162.74 | 158.32 | 3.16 ± 0.06 | 1.15 | Ga 83%, Tm 16% |
| 162.07 | Au | 165.10 | 159.05 | 4.32 ± 0.09 | 1.56 | Ga 73%, Tm 25% |
| 165.08 | Bg | 168.28 | 161.90 | 4.56 ± 0.10 | 1.61 | Ga 77%, Tm 23% |
| 170.41 | Bg | 172.84 | 167.95 | 3.50 ± 0.10 | 1.20 | Ga 72%, Tm 28% |
| 175.68 | Bu | 178.72 | 172.63 | 4.35 ± 0.12 | 1.44 | Ga 84% |
| 175.95 | Ag | 178.96 | 172.96 | 4.29 ± 0.10 | 1.42 | Ga 85% |

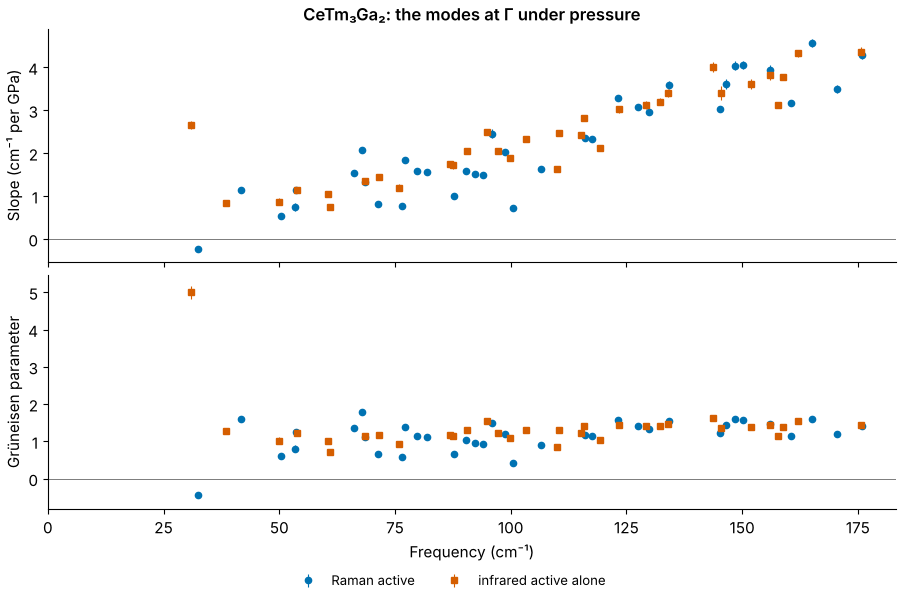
The slope with pressure (top) and the Grüneisen parameter (bottom) of each mode at Γ of ordering F1-1 (P2_1/m). An error bar is half the difference between the slopes from squeezing and from stretching.

The error bars are numerical, and rounded up. They leave out the functional's own error, which is usually the larger, and all effects of temperature.

```
Our DFT code, r²SCAN+rVV10+U with spin, the stress and forces of a strained cell: 24 atoms (P2_1/m at rest), 8×4×3 k-points, 500 eV, 69 s (median of 12 runs) on one NVIDIA H100 GPU
Our DFT code, r²SCAN+rVV10+U with spin, the forces in the squeezed cell: 24 atoms (P2_1/m at rest), 8×4×3 k-points, 500 eV, 64 s (median of 49 runs) on one NVIDIA H100 GPU
Our DFT code, r²SCAN+rVV10+U with spin, the forces in the stretched cell: 24 atoms (P2_1/m at rest), 8×4×3 k-points, 500 eV, 64 s (median of 49 runs) on one NVIDIA H100 GPU
```

## Molecular dynamics of CeTm3Ga2, polymorph F1

Classical molecular dynamics in a learned interatomic potential, by velocity Verlet with stochastic rescaling of the velocities and of the cell, which sample the constant-temperature, constant-pressure ensemble. It asks whether the structure survives heat, where it melts, and how its atoms move. The nuclei are classical, which overstates the heat capacity and the expansion of light or stiffly bound atoms near room temperature, and understates their motion. The potential has no explicit electrons or spins. The runs last tens of picoseconds in small boxes, so surviving them shows that nothing happens quickly, and says nothing of slow decomposition.

Polymorph F1 has several orderings. Those run were F1-1 (64%) and F1-50 (35%), with the shares that they stand for at 300 K, by which the averages are weighted. No run is long enough for the orderings to come to equilibrium, so each keeps the one that it began with unless atoms are seen to move.

### Ordering F1-1

#### The box

Relaxed again in the learned potential, the cell has 24 atoms, with a = 4.793, b = 9.402 and c = 13.126 Å, α = 92.9°, β = 90.0° and γ = 90.0°. Its volume is 24.614 Å³ per atom, 0.7% more than in r²SCAN+rVV10. This is the smallest cell with its shortest edges, and all directions below refer to it.

| Atom | Element | x | y | z |
| --- | --- | --- | --- | --- |
| 1 | Ga | 0.2500 | 0.1058 | 0.3920 |
| 2 | Ga | 0.2500 | 0.3943 | 0.1415 |
| 3 | Ga | 0.7500 | 0.8942 | 0.6080 |
| 4 | Ga | 0.7500 | 0.6057 | 0.8585 |
| 5 | Ga | 0.7500 | 0.6421 | 0.3564 |
| 6 | Ga | 0.7500 | 0.8940 | 0.0979 |
| 7 | Ga | 0.2500 | 0.3579 | 0.6436 |
| 8 | Ga | 0.2500 | 0.1060 | 0.9021 |
| 9 | Ce | 0.2500 | 0.6825 | 0.7221 |
| 10 | Ce | 0.7500 | 0.5629 | 0.5937 |
| 11 | Ce | 0.2500 | 0.4371 | 0.4063 |
| 12 | Ce | 0.7500 | 0.3175 | 0.2779 |
| 13 | Tm | 0.7500 | 0.9253 | 0.8417 |
| 14 | Tm | 0.2500 | 0.7913 | 0.9783 |
| 15 | Tm | 0.2500 | 0.8099 | 0.4761 |
| 16 | Tm | 0.2500 | 0.0747 | 0.1583 |
| 17 | Tm | 0.2500 | 0.4267 | 0.9168 |
| 18 | Tm | 0.7500 | 0.2087 | 0.0217 |
| 19 | Tm | 0.7500 | 0.2881 | 0.7729 |
| 20 | Tm | 0.2500 | 0.0566 | 0.6768 |
| 21 | Tm | 0.7500 | 0.9434 | 0.3232 |
| 22 | Tm | 0.2500 | 0.7119 | 0.2271 |
| 23 | Tm | 0.7500 | 0.1901 | 0.5239 |
| 24 | Tm | 0.7500 | 0.5733 | 0.0832 |

It was repeated 3×2×2 times, which gives 288 atoms and a box 14.4 Å wide at its narrowest. The time step was 3 fs, set by the lightest atom.

#### Heating until it flows

Three independent runs began at 100 K and were heated at 20 K/ps at zero pressure, with the cell free to change size and shape. The first run's table has every element. Each row is a mean over 2 ps. An element's order is the projection of its 20 strongest Bragg amplitudes on those of the crystal at rest, Re Σ F(hkl) F₀(hkl)* / Σ |F₀(hkl)|². Vibration lowers it gently, and melting takes it to 0. Its move is the mean squared shift, in Å², of its atoms' mean positions since two rows before. The order counts as lost from where its mean over the atoms stays under 0.25, which sliding layers or turning groups can bring about too. The box flows from where every element's move stays over 1.5 Å².

| T (K) | Enthalpy (meV/atom) | V (Å³/atom) | Ga order | Ce order | Tm order | Mean order | Ga move | Ce move | Tm move |
| --- | --- | --- | --- | --- | --- | --- | --- | --- | --- |
| 120 | 0.0 | 24.772 | 0.99 | 0.99 | 0.98 | 0.99 | 0.00 | 0.00 | 0.00 |
| 160 | 10.5 | 24.776 | 0.98 | 0.99 | 0.98 | 0.98 | 0.00 | 0.00 | 0.00 |
| 199 | 21.1 | 24.836 | 0.98 | 0.98 | 0.98 | 0.98 | 0.00 | 0.00 | 0.00 |
| 239 | 30.5 | 24.913 | 0.98 | 0.98 | 0.97 | 0.98 | 0.00 | 0.00 | 0.00 |
| 279 | 40.0 | 24.954 | 0.98 | 0.98 | 0.97 | 0.97 | 0.00 | 0.00 | 0.00 |
| 319 | 53.6 | 25.008 | 0.97 | 0.97 | 0.96 | 0.97 | 0.00 | 0.00 | 0.00 |
| 358 | 60.8 | 24.938 | 0.97 | 0.97 | 0.96 | 0.96 | 0.00 | 0.00 | 0.00 |
| 398 | 72.5 | 25.039 | 0.96 | 0.96 | 0.96 | 0.96 | 0.00 | 0.00 | 0.00 |
| 438 | 83.8 | 25.137 | 0.95 | 0.96 | 0.95 | 0.95 | 0.00 | 0.00 | 0.00 |
| 478 | 99.4 | 25.185 | 0.95 | 0.95 | 0.94 | 0.95 | 0.00 | 0.00 | 0.00 |
| 518 | 105.2 | 25.296 | 0.95 | 0.95 | 0.93 | 0.94 | 0.00 | 0.00 | 0.00 |
| 557 | 117.3 | 25.335 | 0.94 | 0.95 | 0.93 | 0.94 | 0.00 | 0.00 | 0.00 |
| 597 | 123.1 | 25.267 | 0.94 | 0.94 | 0.93 | 0.94 | 0.00 | 0.00 | 0.00 |
| 637 | 136.7 | 25.176 | 0.93 | 0.94 | 0.93 | 0.93 | 0.00 | 0.00 | 0.00 |
| 677 | 143.8 | 25.394 | 0.93 | 0.94 | 0.93 | 0.93 | 0.00 | 0.00 | 0.00 |
| 716 | 160.9 | 25.386 | 0.92 | 0.93 | 0.91 | 0.92 | 0.00 | 0.00 | 0.00 |
| 756 | 168.9 | 25.505 | 0.92 | 0.93 | 0.92 | 0.92 | 0.01 | 0.00 | 0.01 |
| 796 | 171.8 | 25.451 | 0.92 | 0.93 | 0.91 | 0.92 | 0.00 | 0.01 | 0.00 |
| 836 | 187.9 | 25.532 | 0.91 | 0.92 | 0.90 | 0.91 | 0.01 | 0.01 | 0.01 |
| 876 | 197.8 | 25.589 | 0.90 | 0.92 | 0.89 | 0.90 | 0.01 | 0.01 | 0.01 |
| 915 | 203.3 | 25.618 | 0.90 | 0.91 | 0.89 | 0.90 | 0.01 | 0.01 | 0.01 |
| 955 | 218.5 | 25.684 | 0.89 | 0.90 | 0.89 | 0.89 | 0.01 | 0.01 | 0.01 |
| 995 | 239.9 | 25.840 | 0.88 | 0.89 | 0.87 | 0.88 | 0.01 | 0.01 | 0.01 |
| 1035 | 250.4 | 25.913 | 0.89 | 0.90 | 0.86 | 0.88 | 0.01 | 0.01 | 0.01 |
| 1074 | 256.0 | 25.933 | 0.88 | 0.90 | 0.86 | 0.88 | 0.01 | 0.01 | 0.01 |
| 1114 | 271.6 | 26.063 | 0.87 | 0.87 | 0.85 | 0.86 | 0.01 | 0.01 | 0.02 |
| 1154 | 273.0 | 26.112 | 0.88 | 0.89 | 0.86 | 0.87 | 0.01 | 0.02 | 0.02 |
| 1194 | 297.4 | 25.988 | 0.86 | 0.88 | 0.85 | 0.86 | 0.01 | 0.02 | 0.02 |
| 1234 | 303.1 | 26.117 | 0.86 | 0.87 | 0.86 | 0.86 | 0.02 | 0.02 | 0.02 |
| 1273 | 299.6 | 26.013 | 0.87 | 0.87 | 0.85 | 0.86 | 0.01 | 0.01 | 0.01 |
| 1313 | 320.6 | 26.141 | 0.85 | 0.87 | 0.83 | 0.84 | 0.02 | 0.02 | 0.02 |
| 1353 | 349.4 | 26.245 | 0.84 | 0.85 | 0.82 | 0.83 | 0.02 | 0.02 | 0.02 |
| 1393 | 357.8 | 26.200 | 0.84 | 0.85 | 0.81 | 0.83 | 0.02 | 0.02 | 0.02 |
| 1433 | 378.1 | 26.376 | 0.82 | 0.83 | 0.79 | 0.81 | 0.02 | 0.02 | 0.03 |
| 1472 | 393.4 | 26.784 | 0.80 | 0.82 | 0.78 | 0.79 | 0.02 | 0.02 | 0.03 |
| 1512 | 402.5 | 26.576 | 0.79 | 0.81 | 0.76 | 0.78 | 0.03 | 0.03 | 0.03 |
| 1552 | 418.5 | 26.772 | 0.79 | 0.82 | 0.76 | 0.78 | 0.03 | 0.03 | 0.03 |
| 1592 | 427.3 | 26.663 | 0.78 | 0.81 | 0.76 | 0.77 | 0.04 | 0.05 | 0.04 |
| 1631 | 440.5 | 26.659 | 0.78 | 0.82 | 0.75 | 0.77 | 0.03 | 0.03 | 0.04 |
| 1671 | 429.2 | 26.664 | 0.79 | 0.82 | 0.76 | 0.78 | 0.04 | 0.05 | 0.05 |
| 1711 | 442.5 | 26.505 | 0.79 | 0.80 | 0.76 | 0.78 | 0.03 | 0.03 | 0.03 |
| 1751 | 470.9 | 26.747 | 0.74 | 0.80 | 0.73 | 0.75 | 0.03 | 0.03 | 0.04 |
| 1791 | 468.6 | 26.904 | 0.76 | 0.78 | 0.74 | 0.76 | 0.03 | 0.05 | 0.04 |
| 1830 | 466.7 | 26.762 | 0.78 | 0.79 | 0.75 | 0.77 | 0.04 | 0.04 | 0.06 |
| 1870 | 508.4 | 26.968 | 0.75 | 0.78 | 0.72 | 0.74 | 0.05 | 0.05 | 0.07 |
| 1910 | 519.5 | 27.225 | 0.73 | 0.75 | 0.68 | 0.71 | 0.06 | 0.05 | 0.09 |
| 1950 | 507.9 | 26.952 | 0.73 | 0.76 | 0.70 | 0.72 | 0.05 | 0.06 | 0.07 |
| 1989 | 515.9 | 27.092 | 0.71 | 0.76 | 0.69 | 0.71 | 0.07 | 0.08 | 0.11 |
| 2029 | 568.9 | 27.245 | 0.68 | 0.74 | 0.64 | 0.67 | 0.09 | 0.08 | 0.11 |
| 2069 | 568.9 | 27.558 | 0.68 | 0.71 | 0.65 | 0.67 | 0.09 | 0.08 | 0.11 |
| 2109 | 601.3 | 27.561 | 0.62 | 0.63 | 0.55 | 0.59 | 0.33 | 0.33 | 0.34 |
| 2149 | 647.0 | 27.982 | 0.50 | 0.55 | 0.42 | 0.47 | 0.53 | 0.46 | 0.60 |
| 2188 | 735.1 | 28.305 | 0.23 | 0.29 | 0.19 | 0.22 | 2.15 | 2.43 | 2.58 |
| 2228 | 774.9 | 28.926 | 0.07 | 0.13 | 0.03 | 0.06 | 6.20 | 6.29 | 6.86 |
| 2268 | 808.2 | 29.500 | 0.03 | 0.09 | 0.00 | 0.03 | 11.46 | 7.71 | 8.66 |
| 2308 | 814.8 | 29.060 | 0.01 | 0.03 | 0.00 | 0.01 | 12.61 | 8.48 | 8.80 |
| 2347 | 843.9 | 29.337 | 0.00 | 0.02 | 0.00 | 0.00 | 13.51 | 10.13 | 10.38 |
| 2387 | 823.2 | 29.368 | 0.01 | 0.02 | 0.00 | 0.01 | 14.37 | 12.25 | 10.54 |

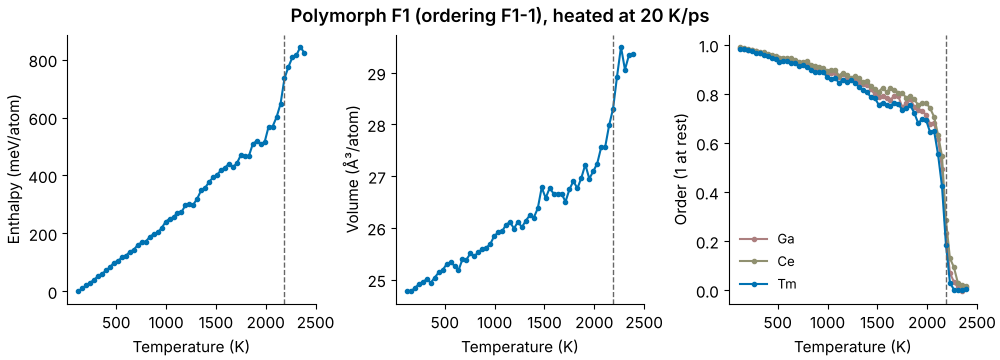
The enthalpy (from the first point), volume and each element's order as polymorph F1 (ordering F1-1) is heated at 20 K/ps in the learned potential. The dashed line, at 2188 K, is where the order's mean over the atoms falls under 0.25 for good.

Heated at 20 K/ps, the crystal lost its order at about 2188 K and flowed from there. A perfect crystal with no surface superheats at this rate, so it would melt below where it flowed.

Another run, with the order's mean over the atoms, and the least move among the elements:

| T (K) | Enthalpy (meV/atom) | V (Å³/atom) | Mean order | Move |
| --- | --- | --- | --- | --- |
| 120 | 0.0 | 24.759 | 0.99 | 0.00 |
| 160 | 10.1 | 24.766 | 0.98 | 0.00 |
| 199 | 22.1 | 24.846 | 0.98 | 0.00 |
| 239 | 30.6 | 24.883 | 0.98 | 0.00 |
| 279 | 37.6 | 24.989 | 0.97 | 0.00 |
| 319 | 51.2 | 25.001 | 0.97 | 0.00 |
| 358 | 62.9 | 24.993 | 0.96 | 0.00 |
| 398 | 75.6 | 25.105 | 0.96 | 0.00 |
| 438 | 89.2 | 25.283 | 0.95 | 0.00 |
| 478 | 96.2 | 25.209 | 0.95 | 0.00 |
| 518 | 105.8 | 25.190 | 0.95 | 0.00 |
| 557 | 115.6 | 25.221 | 0.94 | 0.00 |
| 597 | 126.4 | 25.370 | 0.94 | 0.00 |
| 637 | 138.5 | 25.360 | 0.93 | 0.00 |
| 677 | 139.0 | 25.319 | 0.93 | 0.00 |
| 716 | 164.6 | 25.361 | 0.92 | 0.00 |
| 756 | 172.9 | 25.470 | 0.92 | 0.00 |
| 796 | 183.0 | 25.582 | 0.90 | 0.01 |
| 836 | 192.6 | 25.783 | 0.91 | 0.01 |
| 876 | 200.5 | 25.742 | 0.91 | 0.01 |
| 915 | 210.6 | 25.650 | 0.90 | 0.01 |
| 955 | 221.6 | 25.769 | 0.90 | 0.01 |
| 995 | 235.1 | 25.715 | 0.89 | 0.01 |
| 1035 | 243.7 | 25.753 | 0.88 | 0.01 |
| 1074 | 265.2 | 25.858 | 0.87 | 0.01 |
| 1114 | 283.1 | 26.033 | 0.86 | 0.01 |
| 1154 | 292.2 | 26.064 | 0.86 | 0.01 |
| 1194 | 294.0 | 26.087 | 0.86 | 0.01 |
| 1234 | 311.9 | 26.139 | 0.84 | 0.01 |
| 1273 | 314.5 | 26.240 | 0.83 | 0.01 |
| 1313 | 315.6 | 26.002 | 0.84 | 0.01 |
| 1353 | 328.5 | 26.080 | 0.85 | 0.01 |
| 1393 | 364.7 | 26.397 | 0.82 | 0.02 |
| 1433 | 362.9 | 26.358 | 0.83 | 0.01 |
| 1472 | 380.5 | 26.604 | 0.81 | 0.03 |
| 1512 | 386.2 | 26.541 | 0.80 | 0.02 |
| 1552 | 406.5 | 26.550 | 0.81 | 0.03 |
| 1592 | 410.8 | 26.543 | 0.80 | 0.04 |
| 1631 | 434.0 | 26.712 | 0.80 | 0.02 |
| 1671 | 445.9 | 26.825 | 0.77 | 0.04 |
| 1711 | 447.5 | 26.713 | 0.79 | 0.02 |
| 1751 | 448.1 | 26.744 | 0.78 | 0.04 |
| 1791 | 468.2 | 26.875 | 0.76 | 0.04 |
| 1830 | 488.9 | 26.989 | 0.74 | 0.04 |
| 1870 | 512.6 | 27.366 | 0.75 | 0.04 |
| 1910 | 535.2 | 27.034 | 0.71 | 0.05 |
| 1950 | 551.0 | 27.497 | 0.68 | 0.07 |
| 1989 | 550.0 | 27.239 | 0.69 | 0.09 |
| 2029 | 529.5 | 27.103 | 0.73 | 0.06 |
| 2069 | 551.9 | 27.284 | 0.70 | 0.08 |
| 2109 | 570.8 | 27.470 | 0.68 | 0.09 |
| 2149 | 626.4 | 27.764 | 0.58 | 0.21 |
| 2188 | 679.2 | 27.810 | 0.38 | 0.94 |
| 2228 | 770.1 | 28.714 | 0.13 | 3.81 |
| 2268 | 808.2 | 28.812 | 0.02 | 6.61 |
| 2308 | 802.9 | 29.025 | 0.01 | 6.91 |
| 2347 | 821.1 | 29.260 | 0.01 | 8.47 |
| 2387 | 850.1 | 29.227 | 0.01 | 10.11 |

Another run, with the order's mean over the atoms, and the least move among the elements:

| T (K) | Enthalpy (meV/atom) | V (Å³/atom) | Mean order | Move |
| --- | --- | --- | --- | --- |
| 120 | 0.0 | 24.670 | 0.99 | 0.00 |
| 160 | 9.6 | 24.766 | 0.99 | 0.00 |
| 199 | 18.9 | 24.816 | 0.98 | 0.00 |
| 239 | 30.6 | 24.861 | 0.98 | 0.00 |
| 279 | 40.4 | 24.927 | 0.97 | 0.00 |
| 319 | 53.2 | 25.033 | 0.97 | 0.00 |
| 358 | 60.8 | 24.991 | 0.97 | 0.00 |
| 398 | 72.2 | 25.021 | 0.96 | 0.00 |
| 438 | 86.1 | 25.118 | 0.96 | 0.00 |
| 478 | 91.4 | 25.139 | 0.95 | 0.00 |
| 518 | 103.7 | 25.201 | 0.95 | 0.00 |
| 557 | 115.0 | 25.205 | 0.94 | 0.00 |
| 597 | 124.9 | 25.240 | 0.94 | 0.00 |
| 637 | 133.9 | 25.204 | 0.93 | 0.00 |
| 677 | 143.3 | 25.301 | 0.93 | 0.00 |
| 716 | 156.9 | 25.438 | 0.92 | 0.00 |
| 756 | 166.1 | 25.508 | 0.92 | 0.00 |
| 796 | 186.0 | 25.542 | 0.91 | 0.00 |
| 836 | 189.0 | 25.619 | 0.90 | 0.01 |
| 876 | 203.2 | 25.750 | 0.90 | 0.01 |
| 915 | 215.7 | 25.636 | 0.89 | 0.01 |
| 955 | 227.8 | 25.873 | 0.88 | 0.01 |
| 995 | 230.8 | 25.773 | 0.89 | 0.01 |
| 1035 | 246.0 | 25.822 | 0.88 | 0.01 |
| 1074 | 253.2 | 25.954 | 0.88 | 0.01 |
| 1114 | 269.6 | 25.725 | 0.88 | 0.01 |
| 1154 | 267.9 | 25.815 | 0.88 | 0.02 |
| 1194 | 296.4 | 26.367 | 0.86 | 0.01 |
| 1234 | 304.8 | 26.074 | 0.85 | 0.01 |
| 1273 | 312.6 | 26.141 | 0.86 | 0.02 |
| 1313 | 326.3 | 26.201 | 0.84 | 0.02 |
| 1353 | 340.7 | 26.330 | 0.84 | 0.01 |
| 1393 | 355.4 | 26.333 | 0.82 | 0.02 |
| 1433 | 371.0 | 26.373 | 0.82 | 0.02 |
| 1472 | 387.0 | 26.501 | 0.81 | 0.03 |
| 1512 | 379.8 | 26.410 | 0.81 | 0.03 |
| 1552 | 384.2 | 26.510 | 0.80 | 0.02 |
| 1592 | 401.7 | 26.656 | 0.79 | 0.03 |
| 1631 | 413.6 | 26.508 | 0.79 | 0.02 |
| 1671 | 432.6 | 26.551 | 0.78 | 0.04 |
| 1711 | 442.7 | 26.671 | 0.78 | 0.04 |
| 1751 | 437.7 | 26.937 | 0.76 | 0.04 |
| 1791 | 471.1 | 26.849 | 0.75 | 0.04 |
| 1830 | 481.8 | 27.240 | 0.74 | 0.07 |
| 1870 | 519.5 | 27.257 | 0.73 | 0.05 |
| 1910 | 540.3 | 27.395 | 0.69 | 0.09 |
| 1950 | 547.8 | 27.430 | 0.67 | 0.11 |
| 1989 | 537.6 | 27.366 | 0.69 | 0.09 |
| 2029 | 555.4 | 27.406 | 0.67 | 0.17 |
| 2069 | 564.6 | 27.352 | 0.67 | 0.12 |
| 2109 | 568.7 | 27.427 | 0.66 | 0.11 |
| 2149 | 591.8 | 27.402 | 0.63 | 0.21 |
| 2188 | 651.6 | 27.953 | 0.54 | 0.28 |
| 2228 | 720.3 | 28.571 | 0.33 | 1.67 |
| 2268 | 772.2 | 28.505 | 0.10 | 3.43 |
| 2308 | 794.3 | 28.677 | 0.00 | 6.57 |
| 2347 | 834.0 | 29.003 | 0.01 | 8.05 |
| 2387 | 826.5 | 28.961 | 0.01 | 9.80 |
| 2427 | 855.6 | 29.375 | 0.00 | 9.40 |

Read in the same way, the runs give:

| Run | Order lost (K) | Flows (K) |
| --- | --- | --- |
| 1 | 2188 | 2188 |
| 2 | 2228 | 2228 |
| 3 | 2268 | 2228 |

Over 3 independent heating runs the order was lost at 2228 ± 23 K. That error is the runs' scatter, and leaves out the potential's own. It is the standard error of the mean, or half the step between rows if that is larger.

#### The crystal beside its own melt

A second copy of the box was melted, and cooled to 1550 K. That melt and the crystal were each followed there for 8 ps at zero pressure. The enthalpy is from the crystal at rest. Errors are from five blocks, and are doubled, since blocks so short are correlated.

|  | Enthalpy (meV/atom) | V (Å³/atom) |
| --- | --- | --- |
| Crystal | 424.7 ± 11.3 | 26.661 ± 0.035 |
| Melt | 585.4 ± 4.9 | 27.569 ± 0.142 |

So the heat of melting at that temperature is 585.4 − 424.7 = 161 ± 12 meV per atom, and the volume changes by 27.569/26.661 − 1 = 3%. A melt that is thick at that temperature may not have had time to settle, which those errors leave out.

A surface takes away the barrier to melting, so such a melt was stacked on a slab of the crystal 29.1 Å thick, cut across the a axis where that leaves the least dipole. That gave 864 atoms, 45.4 Å long, with two interfaces of 529 Å². Copies settled for 4 ps at each temperature and then ran for 40 ps at zero pressure. Melting takes up heat and freezing gives it out, so the enthalpy shows which side grows. The table has it in meV per atom, from the mean of each run's first three values.

| Time (ps) | 1250 K | 1400 K | 1560 K | 1720 K | 1870 K | 2030 K |
| --- | --- | --- | --- | --- | --- | --- |
| 1 | -2.0 | -9.6 | 0.1 | -7.6 | -26.2 | -11.8 |
| 3 | 1.3 | 5.2 | 1.1 | 0.3 | -1.7 | -1.0 |
| 5 | 0.7 | 4.4 | -1.2 | 7.3 | 27.9 | 12.9 |
| 7 | -2.6 | -0.5 | 5.4 | 14.8 | 27.7 | 19.2 |
| 9 | 4.7 | -0.5 | -1.4 | 11.8 | 33.9 | 16.3 |
| 11 | -0.2 | -10.5 | 2.7 | 7.7 | 28.2 | 14.8 |
| 13 | -7.0 | -11.4 | 11.5 | 9.9 | 31.5 | 26.8 |
| 15 | 3.4 | -2.3 | 15.5 | 14.8 | 36.9 | 16.6 |
| 17 | 2.6 | -5.5 | 13.9 | 32.2 | 37.1 | 11.7 |
| 19 | -7.5 | -10.2 | 7.4 | 32.6 | 44.6 | 16.2 |
| 21 | -8.6 | -2.8 | 6.3 | 40.6 | 40.1 | 11.9 |
| 23 | -0.6 | -3.5 | 15.1 | 52.0 | 30.6 | 17.4 |
| 25 | -0.6 | -7.9 | 20.0 | 52.8 | 33.1 | 28.5 |
| 27 | 6.4 | -5.9 | 3.1 | 51.1 | 27.3 | 29.5 |
| 29 | -0.8 | -10.2 | 16.0 | 62.9 | 35.9 | 25.4 |
| 31 | -7.3 | -1.5 | 23.6 | 65.4 | 37.8 | 13.9 |
| 33 | 7.9 | -3.8 | 17.5 | 84.5 | 31.3 | 15.9 |
| 35 | 2.6 | -12.9 | 22.3 | 67.1 | 41.0 | 29.9 |
| 37 | 2.6 | -10.4 | 20.1 | 75.5 | 31.4 | 15.0 |
| 39 | -7.9 | -7.0 | 30.6 | 74.0 | 34.8 | 13.7 |

The mean of the last three values, over the heat of melting of 161 meV per atom, is the run's rise, which is about the share of the box that melted between those times. It misses what melted sooner, so it can be small in a hot run whose slab has gone. Its error is from the scatter between successive values, taken 1.6 times since they are correlated. The table also gives the share of each element's atoms in the slab that ended within 1.5 Å of where they began, and the share of the melt's atoms within 0.7 Å of the crystal's lattice, carried on beyond its faces, at the start and at the end. A run melts if its rise is over 6% and over twice its error. If instead no element kept 30% of its places, its slab counts as gone, by melting while it settled, provided that a colder run melted. Otherwise it has only left its places, as sliding would do too. It grows if half the melt ends on the lattice, or if the enthalpy fell by 6% and the share on the lattice rose by 10 points, since a cold melt also gives out heat by relaxing.

| T (K) | Rise (%) | Ga kept (%) | Ce kept (%) | Tm kept (%) | Melt on the lattice (%) | Verdict |
| --- | --- | --- | --- | --- | --- | --- |
| 1250 | -1 ± 4 | 97 | 99 | 99 | 9 to 14 | steady |
| 1400 | -6 ± 4 | 92 | 92 | 91 | 8 to 8 | steady |
| 1560 | 15 ± 4 | 69 | 59 | 64 | 5 to 2 | melts |
| 1720 | 45 ± 5 | 5 | 2 | 5 | 3 to 1 | melts |
| 1870 | 22 ± 6 | 0 | 0 | 1 | 2 to 1 | melts |
| 2030 | 12 ± 5 | 0 | 2 | 1 | 2 to 1 | melts |

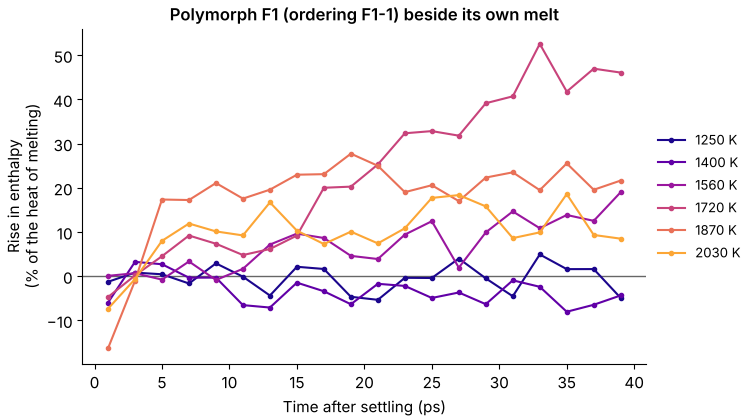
The enthalpy of a box of polymorph F1 (ordering F1-1) and its melt against time, at 6 temperatures, from each run's start and as a share of the heat of melting. A rising line is melting, and a falling one is growth or a relaxing melt. A level line is a slab that neither melts nor grows, or one that has already gone.

Beside its own melt it melted from 1560 K, and at 1400 K did not clearly melt in 40 ps. It was never seen to grow, so the melting point may be well below 1560 K, and below runs in which the slab stood. A complex crystal grows far more slowly than it melts, and a slab this thin can melt a little below the bulk. This is melting to a liquid of the same composition, and a real sample may first split into other compounds, which takes longer than any of these runs.

#### Runs at fixed temperatures

Independent runs began from the crystal at rest. Each settled for 10 ps and was measured for 20 ps at zero pressure, and then ran for 20 ps in its mean cell with a weak thermostat, so that the vibrations are undisturbed. The temperatures were chosen from the runs above. The enthalpy is measured from the crystal at rest, and errors are from five blocks.

| T set (K) | T found (K) | Enthalpy (meV/atom) | V (Å³/atom) | a (Å) | b (Å) | c (Å) | α (°) | β (°) | γ (°) |
| --- | --- | --- | --- | --- | --- | --- | --- | --- | --- |
| 300 | 295 | 77.1 ± 1.3 | 24.967 ± 0.020 | 4.807 ± 0.001 | 9.421 ± 0.004 | 13.247 ± 0.010 | 92.80 ± 0.04 | 89.95 ± 0.05 | 89.96 ± 0.06 |
| 575 | 590 | 156.2 ± 0.4 | 25.338 ± 0.011 | 4.826 ± 0.006 | 9.450 ± 0.008 | 13.349 ± 0.010 | 92.61 ± 0.12 | 90.00 ± 0.05 | 89.96 ± 0.05 |
| 850 | 848 | 227.0 ± 2.1 | 25.660 ± 0.056 | 4.827 ± 0.008 | 9.463 ± 0.007 | 13.497 ± 0.034 | 92.46 ± 0.12 | 89.99 ± 0.09 | 89.92 ± 0.11 |
| 1150 | 1164 | 315.8 ± 2.0 | 26.026 ± 0.030 | 4.875 ± 0.011 | 9.515 ± 0.025 | 13.478 ± 0.010 | 92.20 ± 0.13 | 89.91 ± 0.11 | 90.02 ± 0.09 |
| 1425 | 1441 | 395.6 ± 3.0 | 26.349 ± 0.051 | 4.916 ± 0.012 | 9.507 ± 0.023 | 13.542 ± 0.036 | 92.14 ± 0.13 | 90.04 ± 0.11 | 90.04 ± 0.16 |

A run that is still changing shows a drift. These are successive tenths of each measured stretch, as the enthalpy in meV per atom and V in Å³ per atom.

| Tenth | 300 K | 575 K | 850 K | 1150 K | 1425 K |
| --- | --- | --- | --- | --- | --- |
| 1 | 77.4, 24.903 | 151.5, 25.330 | 221.5, 25.578 | 317.8, 25.922 | 390.3, 26.156 |
| 2 | 73.7, 25.076 | 158.2, 25.299 | 235.1, 25.714 | 320.2, 25.962 | 398.0, 26.186 |
| 3 | 70.5, 24.991 | 160.2, 25.395 | 235.1, 25.935 | 325.1, 26.043 | 389.0, 26.479 |
| 4 | 76.6, 25.066 | 154.7, 25.332 | 228.1, 25.710 | 318.5, 25.939 | 390.4, 26.373 |
| 5 | 78.9, 24.961 | 154.8, 25.344 | 220.7, 25.635 | 316.1, 25.962 | 389.2, 26.312 |
| 6 | 76.8, 24.874 | 157.4, 25.353 | 218.0, 25.580 | 312.5, 26.110 | 389.4, 26.276 |
| 7 | 76.6, 24.816 | 155.8, 25.331 | 232.6, 25.790 | 310.3, 26.032 | 407.6, 26.406 |
| 8 | 77.4, 25.047 | 157.1, 25.284 | 225.4, 25.678 | 311.4, 26.220 | 402.5, 26.459 |
| 9 | 82.9, 24.997 | 159.4, 25.343 | 224.9, 25.522 | 321.8, 26.143 | 392.9, 26.465 |
| 10 | 79.9, 24.937 | 152.6, 25.367 | 228.3, 25.459 | 304.6, 25.923 | 406.1, 26.377 |

Straight lines were put through the runs at 300, 575, 850, 1150 and 1425 K. They take the two coldest runs, and further ones for as long as the framework stands, no element diffuses and the relaxed frame stays within 3 meV per atom of the coldest's (below). A line's slope is Σ (T − T̄) y / Σ (T − T̄)², where T is the temperature found and Σ (T − T̄)² = 821957 K². With y = ln V, the volume's expansion is 38.568/821957 = 47 ± 2 × 10⁻⁶/K. The same for a, b and c gives 19 ± 4, 9 ± 2 and 19 ± 4 × 10⁻⁶/K. With y the enthalpy in meV, the heat capacity is 228487/821957 = 0.2780 meV/K per atom, or 3.23 ± 0.03 k. The errors are from the blocks' errors, or from the points' scatter about the line where that is larger. These are means over that range with classical nuclei, and a classical harmonic crystal has exactly 3 k.

#### Whether it survives

The last frame of each run was relaxed at 0 K, cell and all. A crystal that only vibrated returns to its starting energy, one that gathered defects ends above it, and an end below it is a lower structure or distortion that this box can hold. The framework counts as standing if the order's mean over the atoms is over 0.2 and some element's is over 0.3.

| T (K) | Ga order | Ce order | Tm order | Mean order | Relaxed energy (meV/atom) | Relaxed V (Å³/atom) | Atoms off their sites |
| --- | --- | --- | --- | --- | --- | --- | --- |
| 300 | 0.97 | 0.97 | 0.97 | 0.97 | 0.0 | 24.612 | 0 |
| 575 | 0.94 | 0.95 | 0.93 | 0.94 | 0.0 | 24.612 | 0 |
| 850 | 0.92 | 0.92 | 0.90 | 0.91 | 0.0 | 24.612 | 0 |
| 1150 | 0.87 | 0.88 | 0.85 | 0.86 | 0.0 | 24.613 | 0 |
| 1425 | 0.84 | 0.86 | 0.82 | 0.83 | 0.0 | 24.613 | 0 |

The framework stood for 50 ps at 300, 575, 850, 1150 and 1425 K. Relaxed at 0 K, the last frame from 300, 575, 850, 1150 and 1425 K returned to the starting structure. No element's own diffusion was resolved while the framework stood.

#### Thermal motion

The atoms' paths were followed over the last 40 ps of each run.

The mean squared displacement of Ga, in Å²:

| Time (ps) | 300 K | 575 K | 850 K | 1150 K | 1425 K |
| --- | --- | --- | --- | --- | --- |
| 0.05 | 0.024 | 0.047 | 0.069 | 0.094 | 0.117 |
| 0.10 | 0.064 | 0.127 | 0.185 | 0.256 | 0.321 |
| 0.15 | 0.074 | 0.152 | 0.226 | 0.322 | 0.414 |
| 0.26 | 0.066 | 0.136 | 0.209 | 0.305 | 0.409 |
| 0.46 | 0.072 | 0.147 | 0.232 | 0.339 | 0.457 |
| 0.77 | 0.079 | 0.156 | 0.247 | 0.353 | 0.457 |
| 1.33 | 0.061 | 0.131 | 0.217 | 0.319 | 0.429 |
| 2.29 | 0.065 | 0.138 | 0.220 | 0.326 | 0.437 |
| 3.98 | 0.068 | 0.141 | 0.226 | 0.321 | 0.437 |
| 6.02 | 0.069 | 0.141 | 0.223 | 0.323 | 0.432 |
| 8.01 | 0.072 | 0.140 | 0.224 | 0.328 | 0.432 |
| 10.00 | 0.069 | 0.141 | 0.223 | 0.323 | 0.449 |
| 11.98 | 0.071 | 0.134 | 0.229 | 0.330 | 0.435 |
| 13.97 | 0.070 | 0.138 | 0.238 | 0.320 | 0.434 |
| 16.01 | 0.068 | 0.137 | 0.230 | 0.331 | 0.431 |

The mean squared displacement of Ce, in Å²:

| Time (ps) | 300 K | 575 K | 850 K | 1150 K | 1425 K |
| --- | --- | --- | --- | --- | --- |
| 0.05 | 0.013 | 0.026 | 0.038 | 0.050 | 0.062 |
| 0.10 | 0.045 | 0.088 | 0.128 | 0.169 | 0.212 |
| 0.15 | 0.078 | 0.155 | 0.227 | 0.300 | 0.377 |
| 0.26 | 0.109 | 0.218 | 0.329 | 0.438 | 0.561 |
| 0.46 | 0.082 | 0.169 | 0.278 | 0.376 | 0.493 |
| 0.77 | 0.080 | 0.165 | 0.268 | 0.366 | 0.471 |
| 1.33 | 0.077 | 0.155 | 0.248 | 0.335 | 0.451 |
| 2.29 | 0.072 | 0.157 | 0.252 | 0.343 | 0.464 |
| 3.98 | 0.079 | 0.165 | 0.267 | 0.330 | 0.454 |
| 6.02 | 0.081 | 0.160 | 0.252 | 0.342 | 0.456 |
| 8.01 | 0.081 | 0.155 | 0.267 | 0.344 | 0.460 |
| 10.00 | 0.074 | 0.162 | 0.259 | 0.344 | 0.481 |
| 11.98 | 0.082 | 0.148 | 0.243 | 0.343 | 0.468 |
| 13.97 | 0.081 | 0.154 | 0.261 | 0.343 | 0.455 |
| 16.01 | 0.080 | 0.157 | 0.277 | 0.359 | 0.431 |

The mean squared displacement of Tm, in Å²:

| Time (ps) | 300 K | 575 K | 850 K | 1150 K | 1425 K |
| --- | --- | --- | --- | --- | --- |
| 0.05 | 0.011 | 0.021 | 0.031 | 0.042 | 0.052 |
| 0.10 | 0.036 | 0.071 | 0.103 | 0.141 | 0.176 |
| 0.15 | 0.060 | 0.121 | 0.178 | 0.246 | 0.309 |
| 0.26 | 0.080 | 0.164 | 0.248 | 0.354 | 0.457 |
| 0.46 | 0.078 | 0.155 | 0.245 | 0.357 | 0.470 |
| 0.77 | 0.071 | 0.141 | 0.230 | 0.335 | 0.439 |
| 1.33 | 0.060 | 0.126 | 0.208 | 0.303 | 0.406 |
| 2.29 | 0.060 | 0.132 | 0.211 | 0.313 | 0.420 |
| 3.98 | 0.063 | 0.133 | 0.215 | 0.302 | 0.418 |
| 6.02 | 0.065 | 0.131 | 0.217 | 0.310 | 0.409 |
| 8.01 | 0.067 | 0.137 | 0.218 | 0.312 | 0.407 |
| 10.00 | 0.066 | 0.133 | 0.218 | 0.304 | 0.430 |
| 11.98 | 0.068 | 0.132 | 0.217 | 0.319 | 0.417 |
| 13.97 | 0.065 | 0.132 | 0.217 | 0.312 | 0.420 |
| 16.01 | 0.067 | 0.135 | 0.224 | 0.322 | 0.406 |

U is the variance of an atom's position along one direction, for the atoms that kept to one site, with their mean position over each picosecond within 1 Å of it, and B = 8π²U is the thermal factor that diffraction would measure. Their errors are from the scatter among copies of one site, and from how far the run was off its temperature, and are doubled, since the copies don't move independently. The counts and the furthest move compare an atom's mean position in the last picosecond with that in the first, so they leave out vibration and fast turning. D is a sixth of the slope of the mean squared displacement, between a tenth and four tenths of the run. It is resolved if it's over three times its error, from resampling the atoms, and ten atoms went beyond 2 Å, or if it's over twice its error and five went beyond 6 Å. The element then diffuses if two went beyond 6 Å, and otherwise D is an upper limit. Short of that, it changes place if any atom went beyond 2 Å, and strays if over a quarter of its atoms didn't keep to one site. Otherwise it vibrates, off its site if half its atoms ended over 0.5 Å from any.

| T (K) | Element | Atoms | Kept one site | Median from a site (Å) | U (Å²) | B (Å²) | Over 2 Å | Over 6 Å | Furthest (Å) | D (cm²/s) | Verdict |
| --- | --- | --- | --- | --- | --- | --- | --- | --- | --- | --- | --- |
| 300 | Ga | 96 | 96 | 0.04 | 0.0115 ± 0.0004 | 0.90 ± 0.03 | 0 | 0 | 0.1 | not resolved | vibrates |
| 300 | Ce | 48 | 48 | 0.04 | 0.0129 ± 0.0005 | 1.02 ± 0.04 | 0 | 0 | 0.1 | not resolved | vibrates |
| 300 | Tm | 144 | 144 | 0.04 | 0.0109 ± 0.0004 | 0.86 ± 0.03 | 0 | 0 | 0.2 | not resolved | vibrates |
| 575 | Ga | 96 | 96 | 0.06 | 0.0236 ± 0.0013 | 1.86 ± 0.10 | 0 | 0 | 0.2 | not resolved | vibrates |
| 575 | Ce | 48 | 48 | 0.07 | 0.0267 ± 0.0015 | 2.11 ± 0.12 | 0 | 0 | 0.2 | not resolved | vibrates |
| 575 | Tm | 144 | 144 | 0.06 | 0.0223 ± 0.0012 | 1.76 ± 0.09 | 0 | 0 | 0.2 | not resolved | vibrates |
| 850 | Ga | 96 | 96 | 0.09 | 0.0373 ± 0.0005 | 2.95 ± 0.04 | 0 | 0 | 0.4 | not resolved | vibrates |
| 850 | Ce | 48 | 48 | 0.09 | 0.0428 ± 0.0007 | 3.38 ± 0.05 | 0 | 0 | 0.3 | not resolved | vibrates |
| 850 | Tm | 144 | 144 | 0.11 | 0.0357 ± 0.0004 | 2.82 ± 0.03 | 0 | 0 | 0.4 | not resolved | vibrates |
| 1150 | Ga | 96 | 96 | 0.11 | 0.0544 ± 0.0015 | 4.30 ± 0.12 | 0 | 0 | 0.4 | not resolved | vibrates |
| 1150 | Ce | 48 | 48 | 0.13 | 0.0580 ± 0.0016 | 4.58 ± 0.13 | 0 | 0 | 0.5 | not resolved | vibrates |
| 1150 | Tm | 144 | 144 | 0.11 | 0.0521 ± 0.0014 | 4.11 ± 0.11 | 0 | 0 | 0.4 | not resolved | vibrates |
| 1425 | Ga | 96 | 96 | 0.15 | 0.0725 ± 0.0019 | 5.72 ± 0.15 | 0 | 0 | 0.4 | not resolved | vibrates |
| 1425 | Ce | 48 | 48 | 0.16 | 0.0762 ± 0.0023 | 6.02 ± 0.18 | 0 | 0 | 0.5 | not resolved | vibrates |
| 1425 | Tm | 144 | 144 | 0.15 | 0.0692 ± 0.0017 | 5.47 ± 0.14 | 0 | 0 | 0.6 | not resolved | vibrates |

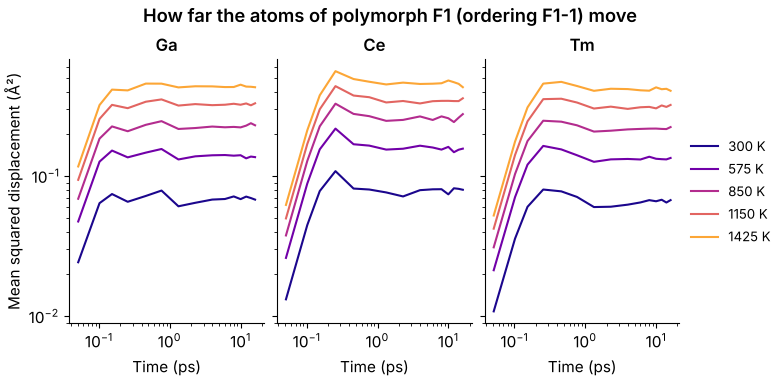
Each element's mean squared displacement against time in polymorph F1 (ordering F1-1), with no defects put in. A level line is bounded motion, such as vibration or a group's turning, and one that keeps rising is hopping, diffusion or the sliding of layers or chains.

#### Radial distributions

g(r) is the density of one element's atoms at a distance r from another's, over their mean density. It was gathered in the mean cell in steps of 0.05 Å, and is printed in steps of 0.1 Å from the first that isn't empty.

At 300 K:

| r (Å) | Ga–Ga | Ga–Ce | Ga–Tm | Ce–Ce | Ce–Tm | Tm–Tm |
| --- | --- | --- | --- | --- | --- | --- |
| 2.65 | 0 | 0 | 0.01 | 0 | 0 | 0 |
| 2.75 | 0 | 0 | 0.35 | 0.05 | 0 | 0 |
| 2.85 | 0 | 0.15 | 2.57 | 1.02 | 0 | 0 |
| 2.95 | 0 | 1.38 | 6.66 | 3.03 | 0 | 0 |
| 3.05 | 0 | 4.97 | 7.56 | 5.38 | 0 | 0.08 |
| 3.15 | 0 | 7.26 | 4.84 | 6.15 | 0.01 | 0.79 |
| 3.25 | 0 | 5.16 | 2.76 | 4.85 | 0.11 | 2.93 |
| 3.35 | 0 | 3.10 | 1.86 | 3.57 | 0.85 | 5.40 |
| 3.45 | 0 | 2.32 | 1.38 | 2.74 | 2.57 | 5.91 |
| 3.55 | 0.02 | 1.74 | 0.93 | 2.37 | 4.13 | 3.96 |
| 3.65 | 0.06 | 1.14 | 0.53 | 2.42 | 3.85 | 1.69 |
| 3.75 | 0.20 | 0.55 | 0.32 | 1.26 | 2.40 | 0.49 |
| 3.85 | 0.55 | 0.22 | 0.25 | 0.38 | 0.95 | 0.10 |
| 3.95 | 1.11 | 0.05 | 0.19 | 0.15 | 0.31 | 0.03 |
| 4.05 | 1.72 | 0.03 | 0.18 | 0 | 0.07 | 0.05 |
| 4.15 | 2.40 | 0.03 | 0.21 | 0.02 | 0.04 | 0.11 |
| 4.25 | 2.67 | 0.09 | 0.24 | 0.07 | 0.15 | 0.19 |
| 4.35 | 2.21 | 0.21 | 0.24 | 0.32 | 0.35 | 0.29 |
| 4.45 | 1.51 | 0.34 | 0.16 | 0.84 | 0.60 | 0.43 |
| 4.55 | 0.96 | 0.39 | 0.10 | 1.69 | 0.70 | 0.74 |
| 4.65 | 1.23 | 0.28 | 0.05 | 2.94 | 0.54 | 1.18 |
| 4.75 | 2.24 | 0.10 | 0.08 | 3.60 | 0.35 | 1.58 |
| 4.85 | 2.93 | 0.02 | 0.13 | 3.11 | 0.28 | 1.56 |
| 4.95 | 2.51 | 0.01 | 0.11 | 1.83 | 0.37 | 1.14 |
| 5.05 | 1.76 | 0.05 | 0.06 | 1.00 | 0.52 | 0.73 |
| 5.15 | 1.40 | 0.16 | 0.05 | 0.30 | 0.71 | 0.61 |
| 5.25 | 1.59 | 0.46 | 0.19 | 0.07 | 0.94 | 0.87 |
| 5.35 | 1.56 | 0.83 | 0.64 | 0.01 | 1.20 | 1.08 |
| 5.45 | 1.14 | 1.13 | 1.40 | 0 | 1.30 | 1.00 |
| 5.55 | 0.85 | 1.54 | 2.27 | 0 | 1.22 | 0.56 |
| 5.65 | 0.66 | 1.93 | 2.67 | 0 | 1.22 | 0.48 |
| 5.75 | 0.35 | 2.31 | 2.48 | 0 | 1.47 | 0.92 |
| 5.85 | 0.15 | 2.20 | 1.92 | 0 | 2.20 | 1.69 |
| 5.95 | 0.09 | 1.71 | 1.55 | 0 | 2.83 | 2.18 |

At 575 K:

| r (Å) | Ga–Ga | Ga–Ce | Ga–Tm | Ce–Ce | Ce–Tm | Tm–Tm |
| --- | --- | --- | --- | --- | --- | --- |
| 2.55 | 0 | 0 | 0.01 | 0 | 0 | 0 |
| 2.65 | 0 | 0 | 0.10 | 0.01 | 0 | 0 |
| 2.75 | 0 | 0.04 | 0.94 | 0.39 | 0 | 0 |
| 2.85 | 0 | 0.53 | 3.23 | 1.33 | 0 | 0 |
| 2.95 | 0 | 2.23 | 5.60 | 2.43 | 0 | 0.03 |
| 3.05 | 0 | 4.52 | 6.17 | 4.06 | 0.02 | 0.30 |
| 3.15 | 0 | 5.59 | 4.86 | 4.69 | 0.11 | 1.15 |
| 3.25 | 0.01 | 4.98 | 3.22 | 5.04 | 0.46 | 2.89 |
| 3.35 | 0.01 | 3.53 | 2.10 | 4.47 | 1.22 | 4.55 |
| 3.45 | 0.02 | 2.42 | 1.44 | 3.53 | 2.37 | 4.82 |
| 3.55 | 0.07 | 1.71 | 0.96 | 2.87 | 3.22 | 3.77 |
| 3.65 | 0.16 | 1.07 | 0.68 | 2.06 | 3.26 | 2.27 |
| 3.75 | 0.30 | 0.68 | 0.47 | 1.17 | 2.33 | 1.08 |
| 3.85 | 0.69 | 0.45 | 0.29 | 0.64 | 1.36 | 0.46 |
| 3.95 | 1.02 | 0.24 | 0.23 | 0.36 | 0.64 | 0.17 |
| 4.05 | 1.60 | 0.16 | 0.22 | 0.19 | 0.33 | 0.11 |
| 4.15 | 1.95 | 0.09 | 0.20 | 0.12 | 0.20 | 0.14 |
| 4.25 | 2.06 | 0.15 | 0.24 | 0.25 | 0.22 | 0.22 |
| 4.35 | 1.98 | 0.24 | 0.24 | 0.64 | 0.34 | 0.32 |
| 4.45 | 1.74 | 0.25 | 0.18 | 0.90 | 0.46 | 0.52 |
| 4.55 | 1.56 | 0.31 | 0.14 | 1.72 | 0.51 | 0.74 |
| 4.65 | 1.66 | 0.22 | 0.11 | 2.24 | 0.49 | 1.02 |
| 4.75 | 2.04 | 0.17 | 0.09 | 2.69 | 0.44 | 1.23 |
| 4.85 | 2.38 | 0.08 | 0.09 | 2.63 | 0.42 | 1.32 |
| 4.95 | 2.35 | 0.07 | 0.10 | 2.05 | 0.44 | 1.16 |
| 5.05 | 2.04 | 0.12 | 0.11 | 1.32 | 0.49 | 0.95 |
| 5.15 | 1.80 | 0.22 | 0.15 | 0.73 | 0.69 | 0.87 |
| 5.25 | 1.50 | 0.46 | 0.34 | 0.37 | 0.88 | 0.84 |
| 5.35 | 1.41 | 0.72 | 0.75 | 0.13 | 1.08 | 0.90 |
| 5.45 | 1.16 | 1.05 | 1.31 | 0.05 | 1.23 | 0.86 |
| 5.55 | 0.97 | 1.51 | 1.86 | 0.03 | 1.29 | 0.77 |
| 5.65 | 0.69 | 1.77 | 2.23 | 0 | 1.38 | 0.84 |
| 5.75 | 0.45 | 2.02 | 2.20 | 0 | 1.58 | 1.04 |
| 5.85 | 0.30 | 1.91 | 2.03 | 0 | 2.05 | 1.41 |
| 5.95 | 0.28 | 1.74 | 1.79 | 0.01 | 2.32 | 1.69 |

At 850 K:

| r (Å) | Ga–Ga | Ga–Ce | Ga–Tm | Ce–Ce | Ce–Tm | Tm–Tm |
| --- | --- | --- | --- | --- | --- | --- |
| 2.55 | 0 | 0 | 0.02 | 0.03 | 0 | 0 |
| 2.65 | 0 | 0.02 | 0.33 | 0.13 | 0 | 0 |
| 2.75 | 0 | 0.20 | 1.44 | 0.63 | 0 | 0 |
| 2.85 | 0 | 0.93 | 3.50 | 1.57 | 0 | 0.01 |
| 2.95 | 0 | 2.44 | 5.05 | 2.45 | 0.01 | 0.11 |
| 3.05 | 0 | 4.25 | 5.38 | 3.25 | 0.06 | 0.51 |
| 3.15 | 0.01 | 4.80 | 4.45 | 4.34 | 0.22 | 1.42 |
| 3.25 | 0 | 4.44 | 3.37 | 4.44 | 0.64 | 2.78 |
| 3.35 | 0.02 | 3.70 | 2.23 | 4.20 | 1.34 | 3.90 |
| 3.45 | 0.06 | 2.58 | 1.51 | 3.76 | 2.19 | 4.11 |
| 3.55 | 0.12 | 1.61 | 1.09 | 3.12 | 2.62 | 3.50 |
| 3.65 | 0.22 | 1.18 | 0.74 | 2.18 | 2.73 | 2.48 |
| 3.75 | 0.42 | 0.74 | 0.50 | 1.36 | 2.22 | 1.45 |
| 3.85 | 0.69 | 0.51 | 0.38 | 0.94 | 1.60 | 0.80 |
| 3.95 | 0.96 | 0.39 | 0.31 | 0.55 | 1.02 | 0.40 |
| 4.05 | 1.36 | 0.27 | 0.25 | 0.35 | 0.59 | 0.23 |
| 4.15 | 1.63 | 0.22 | 0.24 | 0.42 | 0.36 | 0.25 |
| 4.25 | 1.81 | 0.21 | 0.22 | 0.51 | 0.34 | 0.29 |
| 4.35 | 1.85 | 0.22 | 0.21 | 0.72 | 0.34 | 0.38 |
| 4.45 | 1.81 | 0.24 | 0.20 | 1.15 | 0.38 | 0.56 |
| 4.55 | 1.78 | 0.25 | 0.16 | 1.71 | 0.42 | 0.74 |
| 4.65 | 2.00 | 0.22 | 0.13 | 1.91 | 0.44 | 0.89 |
| 4.75 | 2.14 | 0.20 | 0.11 | 2.07 | 0.45 | 1.01 |
| 4.85 | 2.25 | 0.15 | 0.10 | 2.06 | 0.45 | 1.13 |
| 4.95 | 2.22 | 0.13 | 0.12 | 1.76 | 0.47 | 1.05 |
| 5.05 | 2.03 | 0.18 | 0.15 | 1.44 | 0.56 | 1.00 |
| 5.15 | 1.78 | 0.27 | 0.25 | 0.92 | 0.62 | 0.91 |
| 5.25 | 1.61 | 0.50 | 0.50 | 0.68 | 0.82 | 0.89 |
| 5.35 | 1.40 | 0.71 | 0.82 | 0.39 | 0.98 | 0.90 |
| 5.45 | 1.15 | 1.04 | 1.25 | 0.16 | 1.14 | 0.88 |
| 5.55 | 0.99 | 1.37 | 1.62 | 0.08 | 1.27 | 0.90 |
| 5.65 | 0.77 | 1.61 | 1.90 | 0.03 | 1.54 | 0.97 |
| 5.75 | 0.54 | 1.76 | 1.98 | 0.01 | 1.73 | 1.17 |
| 5.85 | 0.42 | 1.76 | 1.93 | 0 | 2.00 | 1.31 |
| 5.95 | 0.44 | 1.80 | 1.80 | 0.02 | 2.07 | 1.40 |

At 1150 K:

| r (Å) | Ga–Ga | Ga–Ce | Ga–Tm | Ce–Ce | Ce–Tm | Tm–Tm |
| --- | --- | --- | --- | --- | --- | --- |
| 2.55 | 0 | 0 | 0.09 | 0 | 0 | 0 |
| 2.65 | 0 | 0.06 | 0.59 | 0.19 | 0 | 0 |
| 2.75 | 0 | 0.37 | 1.71 | 0.66 | 0 | 0.01 |
| 2.85 | 0.01 | 1.20 | 3.42 | 1.48 | 0.01 | 0.07 |
| 2.95 | 0 | 2.63 | 4.61 | 2.29 | 0.05 | 0.21 |
| 3.05 | 0 | 3.70 | 4.88 | 3.07 | 0.15 | 0.71 |
| 3.15 | 0.03 | 4.37 | 4.18 | 3.62 | 0.39 | 1.58 |
| 3.25 | 0.05 | 4.22 | 3.22 | 3.75 | 0.81 | 2.68 |
| 3.35 | 0.06 | 3.44 | 2.32 | 4.17 | 1.44 | 3.44 |
| 3.45 | 0.10 | 2.63 | 1.73 | 3.63 | 2.06 | 3.61 |
| 3.55 | 0.18 | 1.87 | 1.22 | 3.38 | 2.38 | 3.14 |
| 3.65 | 0.30 | 1.26 | 0.88 | 2.40 | 2.39 | 2.40 |
| 3.75 | 0.49 | 0.98 | 0.67 | 1.92 | 2.08 | 1.69 |
| 3.85 | 0.64 | 0.60 | 0.47 | 1.11 | 1.52 | 1.04 |
| 3.95 | 0.99 | 0.48 | 0.36 | 0.79 | 1.15 | 0.65 |
| 4.05 | 1.32 | 0.35 | 0.31 | 0.59 | 0.72 | 0.45 |
| 4.15 | 1.37 | 0.30 | 0.26 | 0.46 | 0.49 | 0.36 |
| 4.25 | 1.67 | 0.24 | 0.22 | 0.56 | 0.40 | 0.37 |
| 4.35 | 1.79 | 0.23 | 0.20 | 0.77 | 0.36 | 0.44 |
| 4.45 | 1.78 | 0.21 | 0.19 | 1.01 | 0.37 | 0.53 |
| 4.55 | 1.84 | 0.22 | 0.17 | 1.51 | 0.41 | 0.70 |
| 4.65 | 1.92 | 0.20 | 0.16 | 1.63 | 0.43 | 0.82 |
| 4.75 | 2.13 | 0.19 | 0.13 | 1.69 | 0.48 | 0.89 |
| 4.85 | 1.99 | 0.17 | 0.13 | 1.90 | 0.50 | 0.97 |
| 4.95 | 2.11 | 0.19 | 0.15 | 1.80 | 0.53 | 1.00 |
| 5.05 | 1.99 | 0.22 | 0.20 | 1.42 | 0.61 | 0.96 |
| 5.15 | 1.90 | 0.31 | 0.33 | 1.23 | 0.68 | 0.96 |
| 5.25 | 1.70 | 0.47 | 0.50 | 0.76 | 0.80 | 0.95 |
| 5.35 | 1.49 | 0.69 | 0.81 | 0.56 | 0.92 | 0.93 |
| 5.45 | 1.16 | 0.97 | 1.14 | 0.37 | 1.14 | 0.94 |
| 5.55 | 1.02 | 1.22 | 1.43 | 0.16 | 1.25 | 0.98 |
| 5.65 | 0.80 | 1.47 | 1.69 | 0.09 | 1.49 | 1.00 |
| 5.75 | 0.68 | 1.62 | 1.84 | 0.06 | 1.64 | 1.12 |
| 5.85 | 0.60 | 1.70 | 1.88 | 0.03 | 1.81 | 1.25 |
| 5.95 | 0.52 | 1.76 | 1.81 | 0.01 | 1.90 | 1.29 |

At 1425 K:

| r (Å) | Ga–Ga | Ga–Ce | Ga–Tm | Ce–Ce | Ce–Tm | Tm–Tm |
| --- | --- | --- | --- | --- | --- | --- |
| 2.45 | 0 | 0 | 0.02 | 0 | 0 | 0 |
| 2.55 | 0 | 0.01 | 0.18 | 0.02 | 0 | 0 |
| 2.65 | 0 | 0.08 | 0.82 | 0.36 | 0 | 0 |
| 2.75 | 0.01 | 0.49 | 1.91 | 0.79 | 0.02 | 0.02 |
| 2.85 | 0.01 | 1.51 | 3.29 | 1.44 | 0.02 | 0.11 |
| 2.95 | 0.03 | 2.73 | 4.29 | 2.17 | 0.10 | 0.36 |
| 3.05 | 0.04 | 3.55 | 4.38 | 2.67 | 0.29 | 0.82 |
| 3.15 | 0.04 | 4.07 | 3.95 | 3.28 | 0.54 | 1.61 |
| 3.25 | 0.09 | 3.73 | 3.26 | 3.61 | 0.98 | 2.51 |
| 3.35 | 0.10 | 3.23 | 2.42 | 3.84 | 1.45 | 3.09 |
| 3.45 | 0.16 | 2.47 | 1.77 | 3.54 | 1.93 | 3.22 |
| 3.55 | 0.23 | 1.90 | 1.26 | 2.96 | 2.19 | 2.99 |
| 3.65 | 0.37 | 1.44 | 1.01 | 2.55 | 2.27 | 2.37 |
| 3.75 | 0.55 | 1.05 | 0.71 | 1.87 | 1.83 | 1.74 |
| 3.85 | 0.73 | 0.68 | 0.57 | 1.55 | 1.55 | 1.25 |
| 3.95 | 1.01 | 0.57 | 0.44 | 1.20 | 1.14 | 0.87 |
| 4.05 | 1.09 | 0.45 | 0.34 | 0.81 | 0.82 | 0.64 |
| 4.15 | 1.34 | 0.35 | 0.29 | 0.73 | 0.59 | 0.46 |
| 4.25 | 1.52 | 0.31 | 0.26 | 0.72 | 0.50 | 0.44 |
| 4.35 | 1.56 | 0.31 | 0.22 | 0.81 | 0.40 | 0.45 |
| 4.45 | 1.73 | 0.27 | 0.20 | 0.99 | 0.42 | 0.53 |
| 4.55 | 1.79 | 0.24 | 0.19 | 1.27 | 0.42 | 0.65 |
| 4.65 | 1.79 | 0.20 | 0.17 | 1.48 | 0.44 | 0.71 |
| 4.75 | 2.03 | 0.19 | 0.15 | 1.51 | 0.43 | 0.82 |
| 4.85 | 2.08 | 0.21 | 0.16 | 1.72 | 0.49 | 0.92 |
| 4.95 | 2.09 | 0.22 | 0.17 | 1.46 | 0.52 | 0.94 |
| 5.05 | 2.04 | 0.29 | 0.25 | 1.31 | 0.62 | 0.98 |
| 5.15 | 1.94 | 0.36 | 0.37 | 1.21 | 0.69 | 0.96 |
| 5.25 | 1.67 | 0.56 | 0.52 | 0.94 | 0.80 | 0.96 |
| 5.35 | 1.48 | 0.66 | 0.78 | 0.71 | 0.97 | 1.00 |
| 5.45 | 1.35 | 0.93 | 1.05 | 0.49 | 1.13 | 0.99 |
| 5.55 | 1.03 | 1.05 | 1.32 | 0.39 | 1.27 | 1.00 |
| 5.65 | 0.89 | 1.30 | 1.57 | 0.23 | 1.42 | 1.02 |
| 5.75 | 0.74 | 1.51 | 1.71 | 0.09 | 1.58 | 1.12 |
| 5.85 | 0.66 | 1.62 | 1.78 | 0.07 | 1.75 | 1.20 |
| 5.95 | 0.60 | 1.68 | 1.79 | 0.08 | 1.84 | 1.20 |

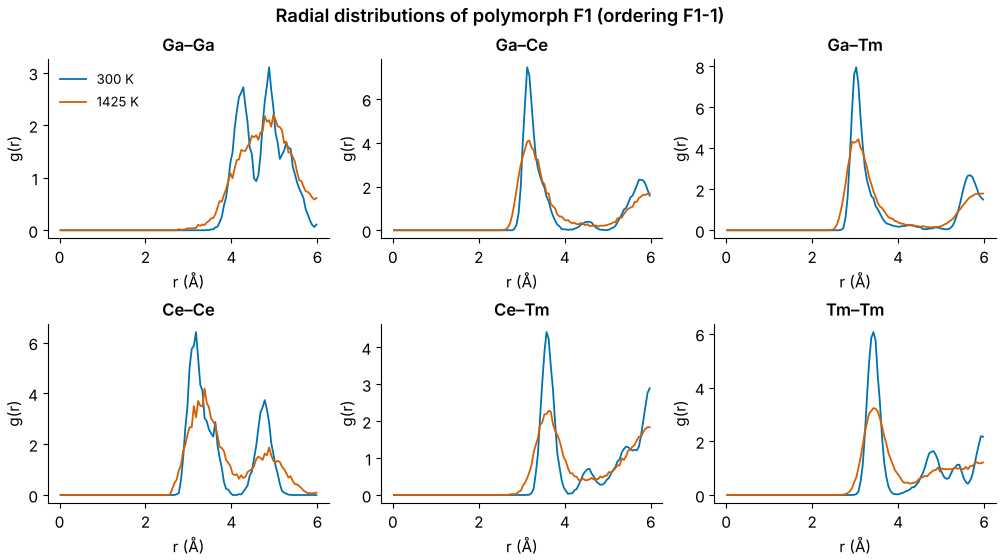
The radial distribution of each pair of elements in polymorph F1 (ordering F1-1), at 300 and 1425 K.

The number of neighbours is the integral of 4πr²ρ g(r) out to the minimum after the first peak, on the finer steps. A peak under 0.8 doesn't count, and a pair is left out unless g(r), smoothed, then falls to under 1 and under 0.6 of the peak within the range gathered.

| T (K) | Pair | Peak (Å) | Height | Minimum (Å) | Of the second round the first | Of the first round the second |
| --- | --- | --- | --- | --- | --- | --- |
| 300 | Ga–Ce | 3.12 | 7.4 | 4.95 | 2.75 | 5.50 |
| 575 | Ga–Ce | 3.18 | 5.7 | 4.95 | 2.75 | 5.50 |
| 850 | Ga–Ce | 3.18 | 4.8 | 4.95 | 2.75 | 5.50 |
| 1150 | Ga–Ce | 3.23 | 4.4 | 4.85 | 2.71 | 5.43 |
| 1425 | Ga–Ce | 3.18 | 4.1 | 4.80 | 2.70 | 5.39 |
| 300 | Ga–Tm | 3.03 | 8.0 | 5.10 | 8.24 | 5.49 |
| 575 | Ga–Tm | 3.03 | 6.3 | 4.85 | 8.09 | 5.39 |
| 850 | Ga–Tm | 3.03 | 5.6 | 4.85 | 8.07 | 5.38 |
| 1150 | Ga–Tm | 3.03 | 5.0 | 4.85 | 8.07 | 5.38 |
| 1425 | Ga–Tm | 3.08 | 4.4 | 4.80 | 8.03 | 5.36 |
| 300 | Ce–Ce | 3.18 | 6.4 | 4.15 | 3.00 | 3.00 |
| 575 | Ce–Ce | 3.23 | 5.3 | 4.15 | 3.01 | 3.01 |
| 850 | Ce–Ce | 3.28 | 4.6 | 4.10 | 3.00 | 3.00 |
| 1150 | Ce–Ce | 3.38 | 4.6 | 4.20 | 3.06 | 3.06 |
| 1425 | Ce–Ce | 3.38 | 4.2 | 4.25 | 3.12 | 3.12 |
| 300 | Ce–Tm | 3.58 | 4.4 | 4.15 | 5.00 | 1.67 |
| 575 | Ce–Tm | 3.62 | 3.4 | 4.20 | 5.04 | 1.68 |
| 850 | Ce–Tm | 3.62 | 2.9 | 4.25 | 5.13 | 1.71 |
| 1150 | Ce–Tm | 3.53 | 2.4 | 4.40 | 5.33 | 1.78 |
| 1425 | Ce–Tm | 3.62 | 2.3 | 4.50 | 5.53 | 1.84 |
| 300 | Tm–Tm | 3.43 | 6.1 | 4.00 | 6.34 | 6.34 |
| 575 | Tm–Tm | 3.43 | 5.1 | 4.10 | 6.39 | 6.39 |
| 850 | Tm–Tm | 3.43 | 4.1 | 4.15 | 6.45 | 6.45 |
| 1150 | Tm–Tm | 3.43 | 3.8 | 4.20 | 6.50 | 6.50 |
| 1425 | Tm–Tm | 3.43 | 3.2 | 4.30 | 6.66 | 6.66 |

#### Vibrational spectra

Each element's spectrum is the power of the Fourier transform of its velocities, in overlapping windows of 4 ps, with the frequencies corrected for the time step. For comparison the 864 harmonic modes of the same box were found at 0 K by finite displacements, up to 5.1 THz, and none is imaginary beyond 0.3i THz. The difference between the two is from expansion and anharmonic motion.

The spectrum of Ga in 1/THz, smoothed by a Gaussian of σ = 0.15 THz, up to 5.9 THz and without the empty rows:

| THz | Harmonic | 300 K | 575 K | 850 K | 1150 K | 1425 K |
| --- | --- | --- | --- | --- | --- | --- |
| 0.12 | 0.004 | 0.001 | 0.001 | 0.002 | 0.002 | 0.002 |
| 0.38 | 0.002 | 0.005 | 0.006 | 0.010 | 0.009 | 0.011 |
| 0.62 | 0.016 | 0.019 | 0.020 | 0.026 | 0.025 | 0.028 |
| 0.88 | 0.041 | 0.036 | 0.036 | 0.042 | 0.046 | 0.050 |
| 1.12 | 0.047 | 0.050 | 0.052 | 0.058 | 0.066 | 0.073 |
| 1.38 | 0.063 | 0.064 | 0.071 | 0.079 | 0.084 | 0.095 |
| 1.62 | 0.078 | 0.082 | 0.090 | 0.097 | 0.100 | 0.112 |
| 1.88 | 0.099 | 0.096 | 0.105 | 0.110 | 0.116 | 0.128 |
| 2.12 | 0.101 | 0.104 | 0.119 | 0.119 | 0.137 | 0.143 |
| 2.38 | 0.094 | 0.111 | 0.133 | 0.127 | 0.149 | 0.148 |
| 2.62 | 0.101 | 0.117 | 0.133 | 0.134 | 0.147 | 0.146 |
| 2.88 | 0.107 | 0.114 | 0.128 | 0.141 | 0.148 | 0.151 |
| 3.12 | 0.099 | 0.132 | 0.154 | 0.167 | 0.173 | 0.178 |
| 3.38 | 0.168 | 0.214 | 0.233 | 0.224 | 0.229 | 0.238 |
| 3.62 | 0.301 | 0.301 | 0.304 | 0.283 | 0.292 | 0.314 |
| 3.88 | 0.377 | 0.308 | 0.320 | 0.324 | 0.369 | 0.387 |
| 4.12 | 0.239 | 0.364 | 0.414 | 0.436 | 0.464 | 0.437 |
| 4.38 | 0.507 | 0.582 | 0.554 | 0.534 | 0.471 | 0.411 |
| 4.62 | 0.841 | 0.600 | 0.490 | 0.435 | 0.346 | 0.298 |
| 4.88 | 0.430 | 0.369 | 0.288 | 0.250 | 0.201 | 0.182 |
| 5.12 | 0.238 | 0.174 | 0.134 | 0.129 | 0.112 | 0.112 |
| 5.38 | 0.045 | 0.061 | 0.058 | 0.071 | 0.071 | 0.076 |
| 5.62 | 0.001 | 0.024 | 0.034 | 0.046 | 0.051 | 0.056 |
| 5.88 | 0.000 | 0.015 | 0.025 | 0.032 | 0.038 | 0.044 |

The spectrum of Ce in 1/THz, smoothed by a Gaussian of σ = 0.15 THz, up to 5.9 THz and without the empty rows:

| THz | Harmonic | 300 K | 575 K | 850 K | 1150 K | 1425 K |
| --- | --- | --- | --- | --- | --- | --- |
| 0.12 | 0.007 | 0.001 | 0.002 | 0.004 | 0.004 | 0.005 |
| 0.38 | 0.004 | 0.009 | 0.012 | 0.021 | 0.020 | 0.024 |
| 0.62 | 0.026 | 0.038 | 0.041 | 0.063 | 0.060 | 0.066 |
| 0.88 | 0.099 | 0.098 | 0.097 | 0.124 | 0.130 | 0.132 |
| 1.12 | 0.169 | 0.186 | 0.175 | 0.199 | 0.211 | 0.219 |
| 1.38 | 0.265 | 0.266 | 0.259 | 0.293 | 0.288 | 0.312 |
| 1.62 | 0.348 | 0.346 | 0.350 | 0.379 | 0.366 | 0.384 |
| 1.88 | 0.473 | 0.434 | 0.440 | 0.443 | 0.447 | 0.451 |
| 2.12 | 0.563 | 0.521 | 0.527 | 0.498 | 0.509 | 0.504 |
| 2.38 | 0.558 | 0.552 | 0.557 | 0.487 | 0.484 | 0.471 |
| 2.62 | 0.457 | 0.451 | 0.450 | 0.389 | 0.383 | 0.376 |
| 2.88 | 0.297 | 0.300 | 0.299 | 0.283 | 0.290 | 0.281 |
| 3.12 | 0.183 | 0.205 | 0.212 | 0.213 | 0.205 | 0.193 |
| 3.38 | 0.162 | 0.154 | 0.151 | 0.150 | 0.134 | 0.127 |
| 3.62 | 0.090 | 0.097 | 0.088 | 0.093 | 0.091 | 0.090 |
| 3.88 | 0.035 | 0.052 | 0.055 | 0.064 | 0.074 | 0.076 |
| 4.12 | 0.021 | 0.053 | 0.062 | 0.066 | 0.076 | 0.070 |
| 4.38 | 0.083 | 0.084 | 0.076 | 0.075 | 0.070 | 0.060 |
| 4.62 | 0.108 | 0.073 | 0.059 | 0.056 | 0.049 | 0.042 |
| 4.88 | 0.027 | 0.034 | 0.031 | 0.030 | 0.029 | 0.027 |
| 5.12 | 0.015 | 0.016 | 0.015 | 0.017 | 0.017 | 0.019 |
| 5.38 | 0.003 | 0.007 | 0.008 | 0.010 | 0.012 | 0.013 |
| 5.62 | 0.000 | 0.003 | 0.005 | 0.007 | 0.009 | 0.010 |
| 5.88 | 0.000 | 0.002 | 0.004 | 0.005 | 0.007 | 0.008 |

The spectrum of Tm in 1/THz, smoothed by a Gaussian of σ = 0.15 THz, up to 5.9 THz and without the empty rows:

| THz | Harmonic | 300 K | 575 K | 850 K | 1150 K | 1425 K |
| --- | --- | --- | --- | --- | --- | --- |
| 0.12 | 0.009 | 0.002 | 0.003 | 0.006 | 0.006 | 0.007 |
| 0.38 | 0.007 | 0.015 | 0.018 | 0.029 | 0.026 | 0.031 |
| 0.62 | 0.050 | 0.061 | 0.059 | 0.077 | 0.075 | 0.086 |
| 0.88 | 0.124 | 0.116 | 0.115 | 0.131 | 0.148 | 0.160 |
| 1.12 | 0.153 | 0.172 | 0.177 | 0.196 | 0.223 | 0.230 |
| 1.38 | 0.226 | 0.233 | 0.247 | 0.269 | 0.280 | 0.290 |
| 1.62 | 0.276 | 0.285 | 0.308 | 0.323 | 0.325 | 0.336 |
| 1.88 | 0.330 | 0.325 | 0.347 | 0.357 | 0.363 | 0.377 |
| 2.12 | 0.357 | 0.356 | 0.384 | 0.375 | 0.394 | 0.409 |
| 2.38 | 0.379 | 0.389 | 0.423 | 0.388 | 0.406 | 0.406 |
| 2.62 | 0.410 | 0.413 | 0.422 | 0.388 | 0.385 | 0.373 |
| 2.88 | 0.405 | 0.380 | 0.366 | 0.354 | 0.339 | 0.318 |
| 3.12 | 0.309 | 0.311 | 0.301 | 0.299 | 0.273 | 0.243 |
| 3.38 | 0.268 | 0.258 | 0.234 | 0.221 | 0.191 | 0.169 |
| 3.62 | 0.195 | 0.193 | 0.155 | 0.141 | 0.127 | 0.121 |
| 3.88 | 0.147 | 0.120 | 0.097 | 0.092 | 0.096 | 0.097 |
| 4.12 | 0.070 | 0.077 | 0.076 | 0.081 | 0.086 | 0.087 |
| 4.38 | 0.059 | 0.084 | 0.083 | 0.084 | 0.078 | 0.075 |
| 4.62 | 0.112 | 0.089 | 0.074 | 0.068 | 0.057 | 0.054 |
| 4.88 | 0.069 | 0.058 | 0.045 | 0.040 | 0.035 | 0.033 |
| 5.12 | 0.033 | 0.027 | 0.021 | 0.021 | 0.020 | 0.021 |
| 5.38 | 0.006 | 0.010 | 0.010 | 0.013 | 0.014 | 0.015 |
| 5.62 | 0.000 | 0.004 | 0.006 | 0.009 | 0.010 | 0.011 |
| 5.88 | 0.000 | 0.003 | 0.005 | 0.006 | 0.007 | 0.008 |

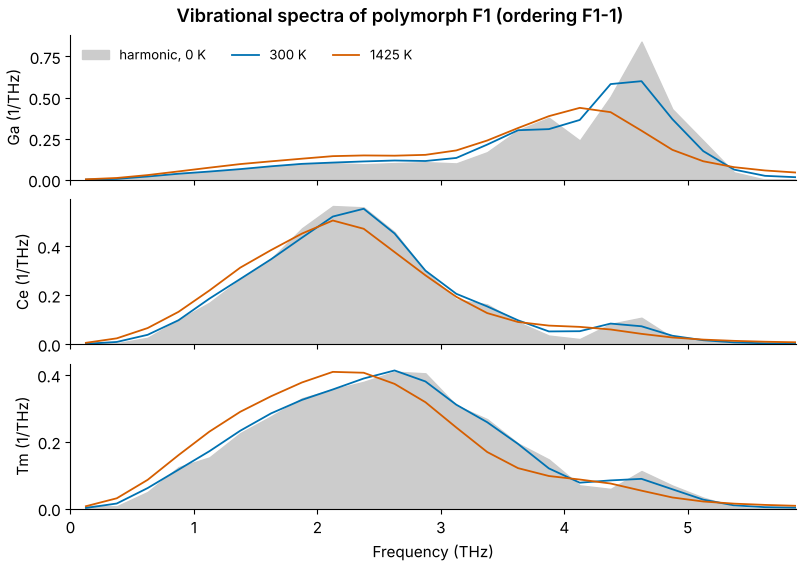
Each element's vibrational spectrum in polymorph F1 (ordering F1-1), from its velocities at 300 and 1425 K, over the harmonic spectrum of the same box at 0 K (grey). Each curve has an area of 1.

Each element's mean frequency is the first moment of its spectrum before smoothing, from 0.2 THz to a quarter above the highest harmonic mode. Broad tails count in it, so it can rise while the peaks fall. The table has it in THz, with the error from the scatter between parts of the run, and its change from the harmonic one.

| Element | Harmonic | 300 K | 575 K | 850 K | 1150 K | 1425 K |
| --- | --- | --- | --- | --- | --- | --- |
| Ga | 3.90 | 3.84 ± 0.02 (−1.4%) | 3.75 ± 0.01 (−3.7%) | 3.72 ± 0.02 (−4.6%) | 3.65 ± 0.02 (−6.4%) | 3.59 ± 0.01 (−7.8%) |
| Ce | 2.36 | 2.38 ± 0.01 (+1.0%) | 2.38 ± 0.01 (+0.8%) | 2.34 ± 0.02 (−1.0%) | 2.34 ± 0.01 (−1.0%) | 2.31 ± 0.01 (−2.3%) |
| Tm | 2.58 | 2.57 ± 0.01 (−0.6%) | 2.51 ± 0.01 (−3.0%) | 2.46 ± 0.01 (−4.7%) | 2.42 ± 0.01 (−6.4%) | 2.38 ± 0.01 (−7.8%) |

In the runs beside the melt the potential warned, for 2% of the configurations, that two atoms were unusually close.

### Ordering F1-50

#### The box

Relaxed again in the learned potential, the cell has 48 atoms, with a = 9.630, b = 10.559 and c = 13.952 Å, α = 83.4°, β = 69.9° and γ = 62.9°. Its volume is 24.679 Å³ per atom, 0.9% more than in r²SCAN+rVV10. This is the smallest cell with its shortest edges, and all directions below refer to it.

| Atom | Element | x | y | z |
| --- | --- | --- | --- | --- |
| 1 | Tm | 0.4895 | 0.9461 | 0.3255 |
| 2 | Tm | 0.7304 | 0.8058 | 0.4775 |
| 3 | Tm | 0.9039 | 0.7098 | 0.2279 |
| 4 | Tm | 0.7978 | 0.5667 | 0.0849 |
| 5 | Ce | 0.7039 | 0.4177 | 0.9059 |
| 6 | Ce | 0.5891 | 0.3024 | 0.7756 |
| 7 | Tm | 0.4848 | 0.7945 | 0.9813 |
| 8 | Tm | 0.0124 | 0.0643 | 0.6705 |
| 9 | Ga | 0.8766 | 0.0920 | 0.9014 |
| 10 | Ga | 0.8735 | 0.3696 | 0.6392 |
| 11 | Ga | 0.6299 | 0.8886 | 0.1002 |
| 12 | Ga | 0.6263 | 0.6428 | 0.3554 |
| 13 | Ce | 0.9494 | 0.4322 | 0.4036 |
| 14 | Tm | 0.7653 | 0.1951 | 0.5234 |
| 15 | Ce | 0.8265 | 0.3162 | 0.2798 |
| 16 | Tm | 0.2550 | 0.0719 | 0.1643 |
| 17 | Tm | 0.2390 | 0.9344 | 0.8387 |
| 18 | Ce | 0.6665 | 0.6921 | 0.7260 |
| 19 | Tm | 0.0109 | 0.2055 | 0.0224 |
| 20 | Tm | 0.5562 | 0.5607 | 0.5785 |
| 21 | Ga | 0.3761 | 0.6252 | 0.8623 |
| 22 | Ga | 0.3786 | 0.8871 | 0.6067 |
| 23 | Ga | 0.1099 | 0.3882 | 0.1447 |
| 24 | Ga | 0.1247 | 0.1024 | 0.3961 |
| 25 | Tm | 0.9929 | 0.9330 | 0.3308 |
| 26 | Tm | 0.2369 | 0.8062 | 0.4773 |
| 27 | Tm | 0.4078 | 0.7101 | 0.2281 |
| 28 | Tm | 0.2970 | 0.5673 | 0.0889 |
| 29 | Tm | 0.2039 | 0.4274 | 0.9211 |
| 30 | Tm | 0.0943 | 0.2986 | 0.7703 |
| 31 | Tm | 0.9894 | 0.7917 | 0.9811 |
| 32 | Tm | 0.5044 | 0.0633 | 0.6718 |
| 33 | Ga | 0.3724 | 0.1051 | 0.9009 |
| 34 | Ga | 0.3712 | 0.3687 | 0.6410 |
| 35 | Ga | 0.1275 | 0.8910 | 0.1030 |
| 36 | Ga | 0.1371 | 0.6250 | 0.3508 |
| 37 | Ce | 0.4640 | 0.4342 | 0.4044 |
| 38 | Tm | 0.2673 | 0.1980 | 0.5206 |
| 39 | Tm | 0.3391 | 0.3049 | 0.2685 |
| 40 | Tm | 0.7589 | 0.0718 | 0.1628 |
| 41 | Tm | 0.7405 | 0.9255 | 0.8399 |
| 42 | Ce | 0.1648 | 0.6913 | 0.7251 |
| 43 | Tm | 0.5126 | 0.1982 | 0.0241 |
| 44 | Ce | 0.0440 | 0.5737 | 0.5909 |
| 45 | Ga | 0.8921 | 0.6102 | 0.8614 |
| 46 | Ga | 0.8712 | 0.9020 | 0.6070 |
| 47 | Ga | 0.6073 | 0.3879 | 0.1437 |
| 48 | Ga | 0.6274 | 0.1035 | 0.3949 |

It was repeated 2×2×2 times, which gives 384 atoms and a box 16.2 Å wide at its narrowest. The time step was 3 fs, set by the lightest atom.

#### Heating until it flows

Three independent runs began at 100 K and were heated at 20 K/ps at zero pressure, with the cell free to change size and shape. The first run's table has every element. Each row is a mean over 2 ps. An element's order is the projection of its 20 strongest Bragg amplitudes on those of the crystal at rest, Re Σ F(hkl) F₀(hkl)* / Σ |F₀(hkl)|². Vibration lowers it gently, and melting takes it to 0. Its move is the mean squared shift, in Å², of its atoms' mean positions since two rows before. The order counts as lost from where its mean over the atoms stays under 0.25, which sliding layers or turning groups can bring about too. The box flows from where every element's move stays over 1.5 Å².

| T (K) | Enthalpy (meV/atom) | V (Å³/atom) | Tm order | Ce order | Ga order | Mean order | Tm move | Ce move | Ga move |
| --- | --- | --- | --- | --- | --- | --- | --- | --- | --- |
| 120 | 0.0 | 24.781 | 0.99 | 0.99 | 0.99 | 0.99 | 0.00 | 0.00 | 0.00 |
| 160 | 9.6 | 24.854 | 0.98 | 0.99 | 0.98 | 0.98 | 0.00 | 0.00 | 0.00 |
| 199 | 20.2 | 24.883 | 0.98 | 0.98 | 0.98 | 0.98 | 0.00 | 0.00 | 0.00 |
| 239 | 31.8 | 24.974 | 0.97 | 0.98 | 0.98 | 0.97 | 0.00 | 0.00 | 0.00 |
| 279 | 41.1 | 25.008 | 0.97 | 0.97 | 0.97 | 0.97 | 0.00 | 0.00 | 0.00 |
| 319 | 50.3 | 25.019 | 0.96 | 0.97 | 0.97 | 0.97 | 0.00 | 0.00 | 0.00 |
| 358 | 63.2 | 25.125 | 0.96 | 0.97 | 0.96 | 0.96 | 0.00 | 0.00 | 0.00 |
| 398 | 71.4 | 25.194 | 0.96 | 0.96 | 0.96 | 0.96 | 0.00 | 0.00 | 0.00 |
| 438 | 85.3 | 25.184 | 0.95 | 0.95 | 0.95 | 0.95 | 0.00 | 0.00 | 0.00 |
| 478 | 94.1 | 25.307 | 0.95 | 0.95 | 0.95 | 0.95 | 0.00 | 0.00 | 0.00 |
| 518 | 107.5 | 25.318 | 0.94 | 0.95 | 0.94 | 0.94 | 0.00 | 0.00 | 0.00 |
| 557 | 113.6 | 25.329 | 0.93 | 0.94 | 0.94 | 0.94 | 0.00 | 0.01 | 0.00 |
| 597 | 123.0 | 25.246 | 0.93 | 0.94 | 0.94 | 0.93 | 0.00 | 0.00 | 0.00 |
| 637 | 136.5 | 25.453 | 0.92 | 0.93 | 0.93 | 0.93 | 0.00 | 0.00 | 0.00 |
| 677 | 145.8 | 25.436 | 0.92 | 0.93 | 0.93 | 0.92 | 0.01 | 0.01 | 0.00 |
| 716 | 161.0 | 25.604 | 0.91 | 0.91 | 0.92 | 0.91 | 0.01 | 0.01 | 0.01 |
| 756 | 164.8 | 25.581 | 0.91 | 0.92 | 0.92 | 0.91 | 0.01 | 0.00 | 0.00 |
| 796 | 176.1 | 25.637 | 0.90 | 0.91 | 0.91 | 0.90 | 0.01 | 0.01 | 0.01 |
| 836 | 191.1 | 25.547 | 0.90 | 0.91 | 0.91 | 0.90 | 0.01 | 0.01 | 0.01 |
| 876 | 200.9 | 25.646 | 0.89 | 0.90 | 0.91 | 0.90 | 0.01 | 0.01 | 0.01 |
| 915 | 210.4 | 25.613 | 0.89 | 0.90 | 0.90 | 0.89 | 0.01 | 0.01 | 0.01 |
| 955 | 230.4 | 25.708 | 0.88 | 0.89 | 0.89 | 0.89 | 0.01 | 0.01 | 0.01 |
| 995 | 237.0 | 25.883 | 0.87 | 0.89 | 0.89 | 0.88 | 0.01 | 0.01 | 0.01 |
| 1035 | 239.8 | 25.761 | 0.87 | 0.90 | 0.89 | 0.88 | 0.01 | 0.01 | 0.01 |
| 1074 | 261.0 | 25.961 | 0.85 | 0.86 | 0.87 | 0.86 | 0.01 | 0.01 | 0.01 |
| 1114 | 275.5 | 26.010 | 0.85 | 0.86 | 0.87 | 0.86 | 0.01 | 0.01 | 0.01 |
| 1154 | 284.5 | 26.070 | 0.84 | 0.86 | 0.87 | 0.85 | 0.02 | 0.02 | 0.01 |
| 1194 | 282.7 | 25.973 | 0.84 | 0.85 | 0.86 | 0.85 | 0.01 | 0.01 | 0.01 |
| 1234 | 293.0 | 26.047 | 0.84 | 0.86 | 0.86 | 0.85 | 0.02 | 0.02 | 0.01 |
| 1273 | 311.5 | 26.089 | 0.84 | 0.85 | 0.86 | 0.85 | 0.02 | 0.02 | 0.02 |
| 1313 | 330.0 | 26.295 | 0.83 | 0.84 | 0.84 | 0.83 | 0.01 | 0.01 | 0.01 |
| 1353 | 330.2 | 26.361 | 0.83 | 0.84 | 0.84 | 0.83 | 0.02 | 0.02 | 0.01 |
| 1393 | 347.4 | 26.445 | 0.80 | 0.83 | 0.83 | 0.82 | 0.03 | 0.03 | 0.02 |
| 1433 | 372.4 | 26.502 | 0.81 | 0.81 | 0.82 | 0.81 | 0.02 | 0.02 | 0.02 |
| 1472 | 374.0 | 26.447 | 0.80 | 0.81 | 0.81 | 0.81 | 0.02 | 0.02 | 0.02 |
| 1512 | 395.6 | 26.483 | 0.79 | 0.80 | 0.82 | 0.80 | 0.03 | 0.02 | 0.02 |
| 1552 | 401.9 | 26.785 | 0.79 | 0.80 | 0.81 | 0.80 | 0.03 | 0.02 | 0.02 |
| 1592 | 412.5 | 26.610 | 0.77 | 0.78 | 0.79 | 0.78 | 0.03 | 0.03 | 0.03 |
| 1631 | 420.5 | 26.673 | 0.77 | 0.79 | 0.78 | 0.78 | 0.03 | 0.02 | 0.03 |
| 1671 | 440.6 | 26.771 | 0.78 | 0.76 | 0.78 | 0.77 | 0.04 | 0.04 | 0.03 |
| 1711 | 441.9 | 26.860 | 0.78 | 0.78 | 0.79 | 0.78 | 0.04 | 0.03 | 0.03 |
| 1751 | 458.0 | 26.795 | 0.76 | 0.76 | 0.78 | 0.77 | 0.04 | 0.05 | 0.03 |
| 1791 | 466.9 | 26.994 | 0.75 | 0.75 | 0.78 | 0.76 | 0.04 | 0.04 | 0.03 |
| 1830 | 473.2 | 26.917 | 0.73 | 0.76 | 0.76 | 0.74 | 0.04 | 0.04 | 0.03 |
| 1870 | 510.6 | 27.169 | 0.70 | 0.70 | 0.74 | 0.71 | 0.07 | 0.06 | 0.06 |
| 1910 | 506.5 | 27.239 | 0.69 | 0.73 | 0.74 | 0.71 | 0.06 | 0.06 | 0.05 |
| 1950 | 537.4 | 27.281 | 0.64 | 0.66 | 0.70 | 0.67 | 0.12 | 0.09 | 0.09 |
| 1989 | 542.7 | 27.322 | 0.67 | 0.68 | 0.71 | 0.68 | 0.08 | 0.06 | 0.07 |
| 2029 | 562.3 | 27.469 | 0.65 | 0.67 | 0.67 | 0.66 | 0.16 | 0.11 | 0.13 |
| 2069 | 566.3 | 27.469 | 0.66 | 0.70 | 0.70 | 0.68 | 0.09 | 0.08 | 0.08 |
| 2109 | 580.8 | 27.413 | 0.63 | 0.65 | 0.67 | 0.65 | 0.17 | 0.11 | 0.14 |
| 2149 | 634.4 | 27.761 | 0.48 | 0.53 | 0.53 | 0.50 | 0.53 | 0.33 | 0.71 |
| 2188 | 716.4 | 28.550 | 0.17 | 0.18 | 0.22 | 0.19 | 2.40 | 2.18 | 2.40 |
| 2228 | 798.5 | 29.033 | 0.02 | 0.04 | 0.05 | 0.03 | 5.56 | 7.36 | 6.29 |
| 2268 | 810.1 | 28.955 | 0.01 | 0.03 | 0.00 | 0.01 | 8.50 | 10.42 | 11.29 |
| 2308 | 819.2 | 29.122 | 0.03 | -0.01 | -0.01 | 0.01 | 8.47 | 9.31 | 11.97 |
| 2347 | 839.8 | 29.367 | -0.01 | -0.01 | 0.00 | -0.01 | 10.11 | 10.25 | 13.18 |

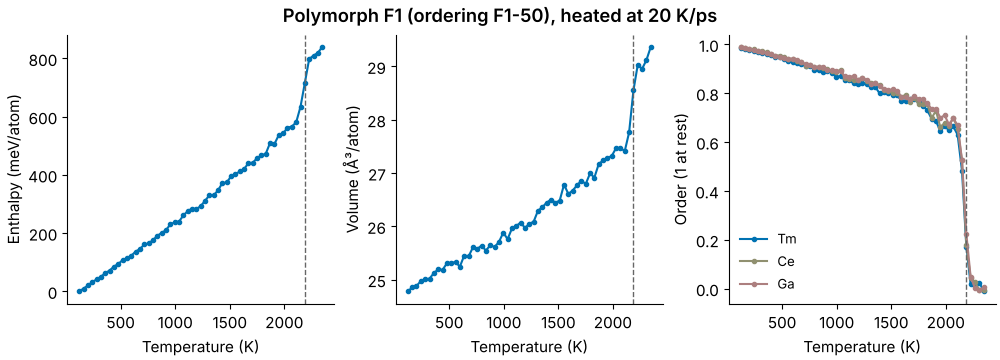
The enthalpy (from the first point), volume and each element's order as polymorph F1 (ordering F1-50) is heated at 20 K/ps in the learned potential. The dashed line, at 2188 K, is where the order's mean over the atoms falls under 0.25 for good.

Heated at 20 K/ps, the crystal lost its order at about 2188 K and flowed from there. A perfect crystal with no surface superheats at this rate, so it would melt below where it flowed.

Another run, with the order's mean over the atoms, and the least move among the elements:

| T (K) | Enthalpy (meV/atom) | V (Å³/atom) | Mean order | Move |
| --- | --- | --- | --- | --- |
| 120 | 0.0 | 24.832 | 0.99 | 0.00 |
| 160 | 9.7 | 24.865 | 0.98 | 0.00 |
| 199 | 20.2 | 24.928 | 0.98 | 0.00 |
| 239 | 32.6 | 24.886 | 0.97 | 0.00 |
| 279 | 41.3 | 25.009 | 0.97 | 0.00 |
| 319 | 51.4 | 25.049 | 0.97 | 0.00 |
| 358 | 59.5 | 25.091 | 0.96 | 0.00 |
| 398 | 71.3 | 25.186 | 0.95 | 0.00 |
| 438 | 84.5 | 25.123 | 0.95 | 0.00 |
| 478 | 89.7 | 25.165 | 0.95 | 0.00 |
| 518 | 104.6 | 25.318 | 0.94 | 0.00 |
| 557 | 113.3 | 25.333 | 0.94 | 0.00 |
| 597 | 128.9 | 25.432 | 0.93 | 0.00 |
| 637 | 138.1 | 25.336 | 0.92 | 0.00 |
| 677 | 145.2 | 25.423 | 0.93 | 0.00 |
| 716 | 154.3 | 25.486 | 0.92 | 0.00 |
| 756 | 169.1 | 25.580 | 0.91 | 0.00 |
| 796 | 175.8 | 25.499 | 0.91 | 0.00 |
| 836 | 189.2 | 25.618 | 0.90 | 0.01 |
| 876 | 205.0 | 25.751 | 0.90 | 0.01 |
| 915 | 214.9 | 25.735 | 0.89 | 0.01 |
| 955 | 227.2 | 25.849 | 0.88 | 0.01 |
| 995 | 229.4 | 25.894 | 0.88 | 0.01 |
| 1035 | 256.0 | 26.022 | 0.87 | 0.01 |
| 1074 | 257.4 | 25.825 | 0.88 | 0.01 |
| 1114 | 268.5 | 26.015 | 0.86 | 0.01 |
| 1154 | 283.9 | 26.130 | 0.85 | 0.01 |
| 1194 | 279.2 | 26.015 | 0.85 | 0.01 |
| 1234 | 304.7 | 26.135 | 0.83 | 0.01 |
| 1273 | 319.6 | 26.272 | 0.81 | 0.02 |
| 1313 | 343.5 | 26.280 | 0.82 | 0.01 |
| 1353 | 333.1 | 26.412 | 0.83 | 0.02 |
| 1393 | 334.5 | 26.290 | 0.82 | 0.02 |
| 1433 | 357.3 | 26.278 | 0.81 | 0.02 |
| 1472 | 372.4 | 26.443 | 0.81 | 0.02 |
| 1512 | 381.2 | 26.470 | 0.80 | 0.03 |
| 1552 | 402.3 | 26.833 | 0.77 | 0.03 |
| 1592 | 413.0 | 26.803 | 0.78 | 0.03 |
| 1631 | 437.4 | 26.813 | 0.76 | 0.04 |
| 1671 | 439.7 | 26.782 | 0.76 | 0.04 |
| 1711 | 450.8 | 26.869 | 0.75 | 0.04 |
| 1751 | 471.8 | 27.141 | 0.74 | 0.04 |
| 1791 | 463.7 | 27.088 | 0.74 | 0.04 |
| 1830 | 476.7 | 26.873 | 0.74 | 0.04 |
| 1870 | 502.4 | 26.989 | 0.71 | 0.06 |
| 1910 | 521.0 | 27.274 | 0.69 | 0.06 |
| 1950 | 525.7 | 27.370 | 0.69 | 0.07 |
| 1989 | 539.5 | 27.310 | 0.67 | 0.07 |
| 2029 | 545.0 | 27.258 | 0.69 | 0.07 |
| 2069 | 574.1 | 27.586 | 0.64 | 0.12 |
| 2109 | 609.0 | 27.681 | 0.52 | 0.28 |
| 2149 | 663.7 | 28.261 | 0.27 | 1.41 |
| 2188 | 764.2 | 28.900 | 0.07 | 4.45 |
| 2228 | 778.8 | 28.985 | 0.00 | 8.39 |
| 2268 | 795.7 | 29.217 | 0.00 | 10.58 |
| 2308 | 823.6 | 29.111 | -0.01 | 10.00 |
| 2347 | 842.6 | 29.322 | 0.00 | 9.89 |

Another run, with the order's mean over the atoms, and the least move among the elements:

| T (K) | Enthalpy (meV/atom) | V (Å³/atom) | Mean order | Move |
| --- | --- | --- | --- | --- |
| 120 | 0.0 | 24.766 | 0.99 | 0.00 |
| 160 | 11.0 | 24.850 | 0.98 | 0.00 |
| 199 | 21.1 | 24.913 | 0.98 | 0.00 |
| 239 | 33.1 | 24.912 | 0.97 | 0.00 |
| 279 | 42.4 | 25.003 | 0.97 | 0.00 |
| 319 | 53.9 | 24.985 | 0.96 | 0.00 |
| 358 | 65.4 | 25.221 | 0.96 | 0.00 |
| 398 | 72.9 | 25.076 | 0.96 | 0.00 |
| 438 | 84.3 | 25.116 | 0.95 | 0.00 |
| 478 | 93.0 | 25.180 | 0.95 | 0.00 |
| 518 | 107.5 | 25.204 | 0.94 | 0.00 |
| 557 | 116.9 | 25.355 | 0.93 | 0.00 |
| 597 | 128.1 | 25.351 | 0.93 | 0.00 |
| 637 | 136.6 | 25.467 | 0.92 | 0.00 |
| 677 | 150.9 | 25.552 | 0.92 | 0.00 |
| 716 | 161.6 | 25.565 | 0.91 | 0.00 |
| 756 | 169.1 | 25.511 | 0.92 | 0.00 |
| 796 | 183.0 | 25.592 | 0.91 | 0.01 |
| 836 | 193.3 | 25.586 | 0.90 | 0.00 |
| 876 | 199.9 | 25.751 | 0.90 | 0.01 |
| 915 | 216.5 | 25.825 | 0.88 | 0.01 |
| 955 | 230.7 | 25.874 | 0.87 | 0.01 |
| 995 | 236.4 | 25.831 | 0.87 | 0.01 |
| 1035 | 252.2 | 26.079 | 0.86 | 0.01 |
| 1074 | 252.4 | 25.982 | 0.87 | 0.01 |
| 1114 | 270.3 | 25.985 | 0.86 | 0.01 |
| 1154 | 268.7 | 25.948 | 0.87 | 0.01 |
| 1194 | 293.3 | 26.057 | 0.85 | 0.01 |
| 1234 | 298.9 | 26.099 | 0.85 | 0.02 |
| 1273 | 312.6 | 26.212 | 0.84 | 0.02 |
| 1313 | 319.4 | 26.430 | 0.83 | 0.02 |
| 1353 | 340.6 | 26.431 | 0.82 | 0.02 |
| 1393 | 349.4 | 26.337 | 0.82 | 0.02 |
| 1433 | 363.0 | 26.506 | 0.81 | 0.02 |
| 1472 | 372.6 | 26.413 | 0.81 | 0.02 |
| 1512 | 401.1 | 26.485 | 0.80 | 0.02 |
| 1552 | 402.8 | 26.433 | 0.80 | 0.03 |
| 1592 | 396.2 | 26.554 | 0.79 | 0.03 |
| 1631 | 429.8 | 26.752 | 0.77 | 0.03 |
| 1671 | 442.7 | 26.731 | 0.75 | 0.03 |
| 1711 | 445.5 | 26.707 | 0.77 | 0.03 |
| 1751 | 468.8 | 26.917 | 0.73 | 0.05 |
| 1791 | 470.3 | 26.976 | 0.73 | 0.04 |
| 1830 | 482.1 | 26.957 | 0.73 | 0.05 |
| 1870 | 511.2 | 27.326 | 0.69 | 0.07 |
| 1910 | 529.2 | 27.645 | 0.68 | 0.06 |
| 1950 | 524.7 | 27.492 | 0.70 | 0.08 |
| 1989 | 532.8 | 27.302 | 0.68 | 0.08 |
| 2029 | 544.9 | 27.387 | 0.67 | 0.10 |
| 2069 | 597.3 | 27.594 | 0.63 | 0.11 |
| 2109 | 595.5 | 27.570 | 0.63 | 0.19 |
| 2149 | 623.4 | 27.752 | 0.53 | 0.36 |
| 2188 | 700.2 | 28.467 | 0.28 | 1.34 |
| 2228 | 773.7 | 28.911 | 0.06 | 4.76 |
| 2268 | 807.5 | 29.103 | 0.02 | 7.79 |
| 2308 | 821.1 | 29.187 | 0.01 | 8.40 |
| 2347 | 836.5 | 29.271 | 0.01 | 10.38 |
| 2387 | 854.4 | 29.198 | 0.00 | 11.31 |

Read in the same way, the runs give:

| Run | Order lost (K) | Flows (K) |
| --- | --- | --- |
| 1 | 2188 | 2188 |
| 2 | 2188 | 2188 |
| 3 | 2228 | 2228 |

Over 3 independent heating runs the order was lost at 2202 ± 20 K. That error is the runs' scatter, and leaves out the potential's own. It is the standard error of the mean, or half the step between rows if that is larger.

The potential refused configurations in the runs with the melt. So there is no melting point, and the heating gives only an upper bound on where this structure survives.

#### Runs at fixed temperatures

Independent runs began from the crystal at rest. Each settled for 10 ps and was measured for 20 ps at zero pressure, and then ran for 20 ps in its mean cell with a weak thermostat, so that the vibrations are undisturbed. The temperatures were chosen from the runs above. The enthalpy is measured from the crystal at rest, and errors are from five blocks.

| T set (K) | T found (K) | Enthalpy (meV/atom) | V (Å³/atom) | a (Å) | b (Å) | c (Å) | α (°) | β (°) | γ (°) |
| --- | --- | --- | --- | --- | --- | --- | --- | --- | --- |
| 300 | 301 | 78.6 ± 0.8 | 25.020 ± 0.015 | 9.665 ± 0.010 | 10.582 ± 0.005 | 14.066 ± 0.007 | 83.25 ± 0.04 | 69.95 ± 0.03 | 62.83 ± 0.05 |
| 650 | 650 | 172.3 ± 1.9 | 25.420 ± 0.020 | 9.743 ± 0.015 | 10.637 ± 0.005 | 14.125 ± 0.016 | 83.04 ± 0.08 | 69.93 ± 0.07 | 62.67 ± 0.10 |
| 1000 | 991 | 266.4 ± 1.9 | 25.841 ± 0.029 | 9.697 ± 0.023 | 10.659 ± 0.012 | 14.340 ± 0.017 | 83.28 ± 0.17 | 70.29 ± 0.14 | 62.86 ± 0.10 |
| 1350 | 1370 | 375.5 ± 2.9 | 26.374 ± 0.031 | 9.768 ± 0.024 | 10.693 ± 0.020 | 14.458 ± 0.039 | 82.92 ± 0.14 | 70.43 ± 0.11 | 62.92 ± 0.13 |
| 1700 | 1691 | 475.3 ± 2.2 | 26.885 ± 0.032 | 9.813 ± 0.024 | 10.740 ± 0.010 | 14.596 ± 0.036 | 83.00 ± 0.24 | 70.36 ± 0.14 | 63.06 ± 0.09 |

A run that is still changing shows a drift. These are successive tenths of each measured stretch, as the enthalpy in meV per atom and V in Å³ per atom.

| Tenth | 300 K | 650 K | 1000 K | 1350 K | 1700 K |
| --- | --- | --- | --- | --- | --- |
| 1 | 81.6, 25.060 | 167.3, 25.402 | 270.5, 25.786 | 371.0, 26.430 | 480.6, 26.824 |
| 2 | 80.0, 25.035 | 164.6, 25.399 | 262.3, 25.737 | 364.2, 26.231 | 479.7, 26.845 |
| 3 | 76.5, 25.015 | 171.5, 25.479 | 257.5, 25.702 | 381.5, 26.522 | 479.3, 26.862 |
| 4 | 77.8, 24.962 | 176.6, 25.499 | 261.1, 25.857 | 375.0, 26.439 | 482.6, 27.103 |
| 5 | 76.8, 24.930 | 176.3, 25.428 | 268.2, 25.911 | 364.6, 26.357 | 471.1, 27.009 |
| 6 | 76.2, 25.027 | 177.1, 25.342 | 268.7, 25.893 | 374.1, 26.343 | 469.5, 26.619 |
| 7 | 76.1, 25.050 | 168.7, 25.441 | 271.0, 25.938 | 390.8, 26.436 | 472.6, 26.905 |
| 8 | 80.9, 25.025 | 172.9, 25.435 | 269.9, 25.801 | 373.0, 26.173 | 469.1, 26.960 |
| 9 | 81.1, 25.026 | 174.8, 25.433 | 275.0, 25.957 | 384.6, 26.450 | 469.2, 26.842 |
| 10 | 78.7, 25.065 | 173.3, 25.344 | 260.0, 25.831 | 376.0, 26.357 | 479.5, 26.877 |

Straight lines were put through the runs at 300, 650, 1000, 1350 and 1700 K. They take the two coldest runs, and further ones for as long as the framework stands, no element diffuses and the relaxed frame stays within 3 meV per atom of the coldest's (below). A line's slope is Σ (T − T̄) y / Σ (T − T̄)², where T is the temperature found and Σ (T − T̄)² = 1225561 K². With y = ln V, the volume's expansion is 63.232/1225561 = 52 ± 2 × 10⁻⁶/K. The same for a, b and c gives 9 ± 3, 10 ± 1 and 28 ± 2 × 10⁻⁶/K. With y the enthalpy in meV, the heat capacity is 348922/1225561 = 0.2847 meV/K per atom, or 3.30 ± 0.05 k. The errors are from the blocks' errors, or from the points' scatter about the line where that is larger. These are means over that range with classical nuclei, and a classical harmonic crystal has exactly 3 k.

#### Whether it survives

The last frame of each run was relaxed at 0 K, cell and all. A crystal that only vibrated returns to its starting energy, one that gathered defects ends above it, and an end below it is a lower structure or distortion that this box can hold. The framework counts as standing if the order's mean over the atoms is over 0.2 and some element's is over 0.3.

| T (K) | Tm order | Ce order | Ga order | Mean order | Relaxed energy (meV/atom) | Relaxed V (Å³/atom) | Atoms off their sites |
| --- | --- | --- | --- | --- | --- | --- | --- |
| 300 | 0.96 | 0.97 | 0.97 | 0.97 | 0.0 | 24.679 | 0 |
| 650 | 0.92 | 0.93 | 0.92 | 0.92 | 0.0 | 24.679 | 0 |
| 1000 | 0.87 | 0.89 | 0.89 | 0.88 | 0.0 | 24.678 | 0 |
| 1350 | 0.81 | 0.82 | 0.83 | 0.82 | 0.0 | 24.676 | 0 |
| 1700 | 0.75 | 0.77 | 0.78 | 0.76 | 0.0 | 24.679 | 0 |

The framework stood for 50 ps at 300, 650, 1000, 1350 and 1700 K. Relaxed at 0 K, the last frame from 300, 650, 1000, 1350 and 1700 K returned to the starting structure. No element's own diffusion was resolved while the framework stood.

#### Thermal motion

The atoms' paths were followed over the last 40 ps of each run.

The mean squared displacement of Tm, in Å²:

| Time (ps) | 300 K | 650 K | 1000 K | 1350 K | 1700 K |
| --- | --- | --- | --- | --- | --- |
| 0.05 | 0.011 | 0.024 | 0.036 | 0.050 | 0.062 |
| 0.10 | 0.036 | 0.079 | 0.121 | 0.169 | 0.211 |
| 0.15 | 0.062 | 0.136 | 0.210 | 0.298 | 0.377 |
| 0.26 | 0.085 | 0.189 | 0.300 | 0.446 | 0.584 |
| 0.46 | 0.083 | 0.182 | 0.299 | 0.473 | 0.648 |
| 0.77 | 0.077 | 0.167 | 0.290 | 0.461 | 0.651 |
| 1.33 | 0.067 | 0.151 | 0.258 | 0.406 | 0.575 |
| 2.29 | 0.070 | 0.152 | 0.263 | 0.422 | 0.589 |
| 3.98 | 0.069 | 0.154 | 0.263 | 0.415 | 0.590 |
| 6.02 | 0.072 | 0.158 | 0.262 | 0.410 | 0.595 |
| 8.01 | 0.072 | 0.154 | 0.260 | 0.421 | 0.586 |
| 10.00 | 0.071 | 0.154 | 0.261 | 0.424 | 0.580 |
| 11.98 | 0.070 | 0.151 | 0.268 | 0.414 | 0.594 |
| 13.97 | 0.066 | 0.150 | 0.264 | 0.415 | 0.590 |
| 16.01 | 0.070 | 0.153 | 0.260 | 0.400 | 0.595 |

The mean squared displacement of Ce, in Å²:

| Time (ps) | 300 K | 650 K | 1000 K | 1350 K | 1700 K |
| --- | --- | --- | --- | --- | --- |
| 0.05 | 0.013 | 0.029 | 0.044 | 0.061 | 0.074 |
| 0.10 | 0.043 | 0.095 | 0.146 | 0.204 | 0.249 |
| 0.15 | 0.074 | 0.164 | 0.254 | 0.356 | 0.440 |
| 0.26 | 0.100 | 0.226 | 0.357 | 0.517 | 0.661 |
| 0.46 | 0.084 | 0.190 | 0.318 | 0.493 | 0.670 |
| 0.77 | 0.081 | 0.177 | 0.309 | 0.475 | 0.660 |
| 1.33 | 0.076 | 0.174 | 0.284 | 0.438 | 0.603 |
| 2.29 | 0.072 | 0.166 | 0.285 | 0.448 | 0.614 |
| 3.98 | 0.075 | 0.169 | 0.295 | 0.445 | 0.611 |
| 6.02 | 0.076 | 0.174 | 0.292 | 0.436 | 0.615 |
| 8.01 | 0.078 | 0.165 | 0.283 | 0.450 | 0.611 |
| 10.00 | 0.080 | 0.171 | 0.289 | 0.425 | 0.622 |
| 11.98 | 0.075 | 0.173 | 0.287 | 0.442 | 0.591 |
| 13.97 | 0.072 | 0.170 | 0.304 | 0.447 | 0.598 |
| 16.01 | 0.076 | 0.172 | 0.293 | 0.425 | 0.599 |

The mean squared displacement of Ga, in Å²:

| Time (ps) | 300 K | 650 K | 1000 K | 1350 K | 1700 K |
| --- | --- | --- | --- | --- | --- |
| 0.05 | 0.024 | 0.053 | 0.081 | 0.113 | 0.138 |
| 0.10 | 0.064 | 0.143 | 0.219 | 0.309 | 0.384 |
| 0.15 | 0.075 | 0.171 | 0.271 | 0.397 | 0.512 |
| 0.26 | 0.067 | 0.153 | 0.253 | 0.391 | 0.536 |
| 0.46 | 0.075 | 0.166 | 0.281 | 0.449 | 0.629 |
| 0.77 | 0.082 | 0.179 | 0.304 | 0.471 | 0.657 |
| 1.33 | 0.065 | 0.153 | 0.265 | 0.419 | 0.597 |
| 2.29 | 0.070 | 0.159 | 0.272 | 0.430 | 0.602 |
| 3.98 | 0.071 | 0.159 | 0.277 | 0.425 | 0.609 |
| 6.02 | 0.074 | 0.164 | 0.274 | 0.419 | 0.612 |
| 8.01 | 0.075 | 0.159 | 0.267 | 0.433 | 0.595 |
| 10.00 | 0.072 | 0.161 | 0.275 | 0.433 | 0.594 |
| 11.98 | 0.073 | 0.161 | 0.269 | 0.423 | 0.591 |
| 13.97 | 0.070 | 0.153 | 0.285 | 0.434 | 0.625 |
| 16.01 | 0.070 | 0.160 | 0.270 | 0.415 | 0.580 |

U is the variance of an atom's position along one direction, for the atoms that kept to one site, with their mean position over each picosecond within 1 Å of it, and B = 8π²U is the thermal factor that diffraction would measure. Their errors are from the scatter among copies of one site, and from how far the run was off its temperature, and are doubled, since the copies don't move independently. The counts and the furthest move compare an atom's mean position in the last picosecond with that in the first, so they leave out vibration and fast turning. D is a sixth of the slope of the mean squared displacement, between a tenth and four tenths of the run. It is resolved if it's over three times its error, from resampling the atoms, and ten atoms went beyond 2 Å, or if it's over twice its error and five went beyond 6 Å. The element then diffuses if two went beyond 6 Å, and otherwise D is an upper limit. Short of that, it changes place if any atom went beyond 2 Å, and strays if over a quarter of its atoms didn't keep to one site. Otherwise it vibrates, off its site if half its atoms ended over 0.5 Å from any.

| T (K) | Element | Atoms | Kept one site | Median from a site (Å) | U (Å²) | B (Å²) | Over 2 Å | Over 6 Å | Furthest (Å) | D (cm²/s) | Verdict |
| --- | --- | --- | --- | --- | --- | --- | --- | --- | --- | --- | --- |
| 300 | Tm | 192 | 192 | 0.05 | 0.0116 ± 0.0001 | 0.92 ± 0.01 | 0 | 0 | 0.2 | not resolved | vibrates |
| 300 | Ce | 64 | 64 | 0.04 | 0.0126 ± 0.0003 | 1.00 ± 0.02 | 0 | 0 | 0.2 | not resolved | vibrates |
| 300 | Ga | 128 | 128 | 0.04 | 0.0119 ± 0.0002 | 0.94 ± 0.01 | 0 | 0 | 0.1 | not resolved | vibrates |
| 650 | Tm | 192 | 192 | 0.07 | 0.0258 ± 0.0002 | 2.04 ± 0.02 | 0 | 0 | 0.2 | not resolved | vibrates |
| 650 | Ce | 64 | 64 | 0.08 | 0.0285 ± 0.0005 | 2.25 ± 0.04 | 0 | 0 | 0.3 | not resolved | vibrates |
| 650 | Ga | 128 | 128 | 0.07 | 0.0268 ± 0.0003 | 2.12 ± 0.02 | 0 | 0 | 0.2 | not resolved | vibrates |
| 1000 | Tm | 192 | 192 | 0.11 | 0.0437 ± 0.0009 | 3.45 ± 0.07 | 0 | 0 | 0.5 | not resolved | vibrates |
| 1000 | Ce | 64 | 64 | 0.11 | 0.0479 ± 0.0011 | 3.78 ± 0.09 | 0 | 0 | 0.5 | not resolved | vibrates |
| 1000 | Ga | 128 | 128 | 0.09 | 0.0453 ± 0.0009 | 3.58 ± 0.07 | 0 | 0 | 0.4 | not resolved | vibrates |
| 1350 | Tm | 192 | 192 | 0.15 | 0.0695 ± 0.0021 | 5.49 ± 0.17 | 0 | 0 | 0.6 | not resolved | vibrates |
| 1350 | Ce | 64 | 64 | 0.15 | 0.0741 ± 0.0025 | 5.85 ± 0.19 | 0 | 0 | 0.5 | not resolved | vibrates |
| 1350 | Ga | 128 | 128 | 0.14 | 0.0715 ± 0.0022 | 5.64 ± 0.18 | 0 | 0 | 0.5 | not resolved | vibrates |
| 1700 | Tm | 192 | 192 | 0.20 | 0.0982 ± 0.0014 | 7.75 ± 0.11 | 0 | 0 | 0.8 | not resolved | vibrates |
| 1700 | Ce | 64 | 64 | 0.19 | 0.1020 ± 0.0019 | 8.06 ± 0.15 | 0 | 0 | 0.6 | not resolved | vibrates |
| 1700 | Ga | 128 | 128 | 0.19 | 0.1006 ± 0.0016 | 7.94 ± 0.13 | 0 | 0 | 0.6 | not resolved | vibrates |

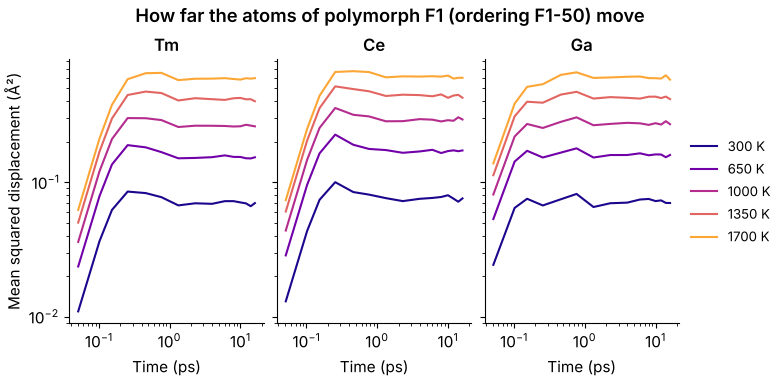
Each element's mean squared displacement against time in polymorph F1 (ordering F1-50), with no defects put in. A level line is bounded motion, such as vibration or a group's turning, and one that keeps rising is hopping, diffusion or the sliding of layers or chains.

#### Radial distributions

g(r) is the density of one element's atoms at a distance r from another's, over their mean density. It was gathered in the mean cell in steps of 0.05 Å, and is printed in steps of 0.1 Å from the first that isn't empty.

At 300 K:

| r (Å) | Tm–Tm | Tm–Ce | Tm–Ga | Ce–Ce | Ce–Ga | Ga–Ga |
| --- | --- | --- | --- | --- | --- | --- |
| 2.65 | 0 | 0 | 0 | 0.01 | 0 | 0 |
| 2.75 | 0 | 0 | 0.26 | 0.13 | 0 | 0 |
| 2.85 | 0 | 0 | 2.38 | 0.79 | 0.17 | 0 |
| 2.95 | 0 | 0 | 6.57 | 2.45 | 1.81 | 0 |
| 3.05 | 0.06 | 0.09 | 7.37 | 3.76 | 5.71 | 0 |
| 3.15 | 0.58 | 0.44 | 5.00 | 3.79 | 7.43 | 0 |
| 3.25 | 2.35 | 1.21 | 2.82 | 2.74 | 4.90 | 0 |
| 3.35 | 4.89 | 2.30 | 1.85 | 1.64 | 2.79 | 0 |
| 3.45 | 5.52 | 3.69 | 1.40 | 1.08 | 2.06 | 0 |
| 3.55 | 3.99 | 4.61 | 0.95 | 1.68 | 1.64 | 0.02 |
| 3.65 | 1.89 | 3.76 | 0.65 | 1.92 | 1.10 | 0.08 |
| 3.75 | 0.63 | 2.02 | 0.43 | 1.18 | 0.50 | 0.26 |
| 3.85 | 0.15 | 0.76 | 0.25 | 0.62 | 0.22 | 0.57 |
| 3.95 | 0.04 | 0.18 | 0.15 | 0.23 | 0.08 | 1.21 |
| 4.05 | 0.02 | 0.04 | 0.12 | 0.08 | 0.08 | 1.76 |
| 4.15 | 0.06 | 0.05 | 0.14 | 0.07 | 0.17 | 2.39 |
| 4.25 | 0.15 | 0.15 | 0.18 | 0.26 | 0.27 | 2.51 |
| 4.35 | 0.33 | 0.35 | 0.20 | 0.70 | 0.34 | 2.11 |
| 4.45 | 0.49 | 0.53 | 0.22 | 1.03 | 0.33 | 1.48 |
| 4.55 | 0.69 | 0.69 | 0.21 | 1.36 | 0.22 | 0.93 |
| 4.65 | 0.96 | 0.74 | 0.18 | 1.59 | 0.12 | 1.09 |
| 4.75 | 1.26 | 0.86 | 0.16 | 1.75 | 0.02 | 1.92 |
| 4.85 | 1.40 | 0.87 | 0.10 | 1.86 | 0.01 | 2.72 |
| 4.95 | 1.12 | 0.78 | 0.05 | 1.35 | 0 | 2.69 |
| 5.05 | 0.83 | 0.70 | 0.02 | 0.88 | 0.02 | 2.16 |
| 5.15 | 0.74 | 0.67 | 0.05 | 0.46 | 0.10 | 1.86 |
| 5.25 | 0.96 | 0.82 | 0.20 | 0.37 | 0.34 | 1.59 |
| 5.35 | 1.22 | 0.96 | 0.59 | 0.36 | 0.71 | 1.43 |
| 5.45 | 1.08 | 1.03 | 1.21 | 0.46 | 1.22 | 1.09 |
| 5.55 | 0.65 | 0.96 | 1.99 | 0.79 | 1.71 | 0.93 |
| 5.65 | 0.43 | 0.93 | 2.61 | 0.74 | 2.16 | 0.64 |
| 5.75 | 0.83 | 1.18 | 2.59 | 0.62 | 2.39 | 0.31 |
| 5.85 | 1.61 | 1.90 | 2.15 | 0.55 | 2.21 | 0.10 |
| 5.95 | 2.17 | 2.52 | 1.71 | 0.92 | 1.73 | 0.08 |

At 650 K:

| r (Å) | Tm–Tm | Tm–Ce | Tm–Ga | Ce–Ce | Ce–Ga | Ga–Ga |
| --- | --- | --- | --- | --- | --- | --- |
| 2.55 | 0 | 0 | 0.01 | 0 | 0 | 0 |
| 2.65 | 0 | 0 | 0.15 | 0.11 | 0.01 | 0 |
| 2.75 | 0 | 0 | 1.00 | 0.40 | 0.09 | 0 |
| 2.85 | 0 | 0.02 | 3.12 | 1.28 | 0.78 | 0 |
| 2.95 | 0.06 | 0.05 | 5.33 | 1.79 | 2.68 | 0 |
| 3.05 | 0.29 | 0.23 | 5.80 | 2.49 | 4.71 | 0 |
| 3.15 | 1.11 | 0.65 | 4.74 | 2.70 | 5.55 | 0 |
| 3.25 | 2.52 | 1.41 | 3.38 | 2.84 | 4.75 | 0.01 |
| 3.35 | 3.99 | 2.40 | 2.21 | 2.35 | 3.32 | 0.02 |
| 3.45 | 4.27 | 3.32 | 1.49 | 2.08 | 2.25 | 0.06 |
| 3.55 | 3.49 | 3.63 | 1.07 | 1.86 | 1.64 | 0.11 |
| 3.65 | 2.32 | 3.13 | 0.76 | 1.41 | 1.11 | 0.22 |
| 3.75 | 1.22 | 2.18 | 0.47 | 1.17 | 0.75 | 0.44 |
| 3.85 | 0.58 | 1.25 | 0.38 | 0.79 | 0.48 | 0.74 |
| 3.95 | 0.27 | 0.65 | 0.27 | 0.48 | 0.30 | 1.09 |
| 4.05 | 0.14 | 0.28 | 0.18 | 0.26 | 0.22 | 1.60 |
| 4.15 | 0.15 | 0.19 | 0.18 | 0.34 | 0.22 | 1.91 |
| 4.25 | 0.22 | 0.20 | 0.20 | 0.35 | 0.27 | 1.96 |
| 4.35 | 0.34 | 0.35 | 0.19 | 0.65 | 0.26 | 1.82 |
| 4.45 | 0.52 | 0.44 | 0.19 | 1.02 | 0.22 | 1.66 |
| 4.55 | 0.67 | 0.64 | 0.20 | 1.24 | 0.21 | 1.49 |
| 4.65 | 0.84 | 0.69 | 0.18 | 1.28 | 0.15 | 1.56 |
| 4.75 | 1.00 | 0.75 | 0.15 | 1.49 | 0.09 | 1.79 |
| 4.85 | 1.14 | 0.79 | 0.11 | 1.44 | 0.05 | 2.19 |
| 4.95 | 1.10 | 0.79 | 0.08 | 1.29 | 0.05 | 2.33 |
| 5.05 | 0.98 | 0.73 | 0.10 | 1.01 | 0.08 | 2.25 |
| 5.15 | 0.96 | 0.80 | 0.15 | 0.77 | 0.21 | 1.99 |
| 5.25 | 0.95 | 0.82 | 0.34 | 0.68 | 0.38 | 1.68 |
| 5.35 | 1.01 | 0.88 | 0.71 | 0.65 | 0.77 | 1.41 |
| 5.45 | 0.91 | 0.97 | 1.17 | 0.54 | 1.10 | 1.23 |
| 5.55 | 0.87 | 1.00 | 1.67 | 0.63 | 1.47 | 0.93 |
| 5.65 | 0.84 | 1.11 | 2.01 | 0.66 | 1.83 | 0.69 |
| 5.75 | 1.04 | 1.37 | 2.24 | 0.66 | 2.01 | 0.48 |
| 5.85 | 1.39 | 1.69 | 2.14 | 0.70 | 2.02 | 0.31 |
| 5.95 | 1.63 | 1.95 | 1.93 | 0.82 | 1.85 | 0.30 |

At 1000 K:

| r (Å) | Tm–Tm | Tm–Ce | Tm–Ga | Ce–Ce | Ce–Ga | Ga–Ga |
| --- | --- | --- | --- | --- | --- | --- |
| 2.55 | 0 | 0 | 0.05 | 0 | 0 | 0 |
| 2.65 | 0 | 0 | 0.42 | 0.22 | 0.04 | 0 |
| 2.75 | 0.01 | 0.01 | 1.57 | 0.49 | 0.32 | 0 |
| 2.85 | 0.03 | 0.03 | 3.35 | 1.40 | 1.27 | 0 |
| 2.95 | 0.16 | 0.15 | 4.78 | 1.32 | 2.78 | 0.01 |
| 3.05 | 0.52 | 0.38 | 5.11 | 2.02 | 4.38 | 0.01 |
| 3.15 | 1.29 | 0.79 | 4.37 | 2.27 | 4.67 | 0.01 |
| 3.25 | 2.43 | 1.43 | 3.25 | 2.55 | 4.32 | 0.04 |
| 3.35 | 3.37 | 2.33 | 2.30 | 2.64 | 3.29 | 0.05 |
| 3.45 | 3.48 | 2.82 | 1.60 | 2.32 | 2.44 | 0.09 |
| 3.55 | 3.28 | 3.08 | 1.14 | 2.08 | 1.75 | 0.18 |
| 3.65 | 2.41 | 2.69 | 0.78 | 1.65 | 1.16 | 0.29 |
| 3.75 | 1.56 | 2.22 | 0.61 | 1.18 | 0.80 | 0.48 |
| 3.85 | 0.92 | 1.55 | 0.44 | 0.81 | 0.58 | 0.69 |
| 3.95 | 0.55 | 0.95 | 0.34 | 0.51 | 0.42 | 0.88 |
| 4.05 | 0.37 | 0.60 | 0.26 | 0.56 | 0.32 | 1.28 |
| 4.15 | 0.30 | 0.43 | 0.24 | 0.46 | 0.31 | 1.55 |
| 4.25 | 0.33 | 0.36 | 0.20 | 0.58 | 0.27 | 1.69 |
| 4.35 | 0.39 | 0.36 | 0.20 | 0.73 | 0.25 | 1.76 |
| 4.45 | 0.54 | 0.49 | 0.21 | 0.95 | 0.22 | 1.74 |
| 4.55 | 0.65 | 0.53 | 0.19 | 1.18 | 0.21 | 1.77 |
| 4.65 | 0.77 | 0.60 | 0.18 | 1.26 | 0.18 | 1.95 |
| 4.75 | 0.90 | 0.67 | 0.16 | 1.24 | 0.14 | 2.01 |
| 4.85 | 0.92 | 0.72 | 0.15 | 1.32 | 0.11 | 2.17 |
| 4.95 | 0.98 | 0.74 | 0.15 | 1.21 | 0.12 | 2.15 |
| 5.05 | 0.94 | 0.73 | 0.17 | 0.93 | 0.19 | 2.09 |
| 5.15 | 0.91 | 0.78 | 0.30 | 0.80 | 0.26 | 1.99 |
| 5.25 | 0.95 | 0.82 | 0.47 | 0.66 | 0.43 | 1.74 |
| 5.35 | 0.95 | 0.88 | 0.78 | 0.65 | 0.77 | 1.42 |
| 5.45 | 0.99 | 0.99 | 1.15 | 0.59 | 1.08 | 1.31 |
| 5.55 | 0.99 | 1.10 | 1.51 | 0.60 | 1.36 | 0.99 |
| 5.65 | 1.10 | 1.22 | 1.75 | 0.71 | 1.64 | 0.72 |
| 5.75 | 1.19 | 1.40 | 1.91 | 0.76 | 1.77 | 0.57 |
| 5.85 | 1.34 | 1.63 | 1.92 | 0.84 | 1.81 | 0.47 |
| 5.95 | 1.37 | 1.75 | 1.83 | 0.86 | 1.77 | 0.46 |

At 1350 K:

| r (Å) | Tm–Tm | Tm–Ce | Tm–Ga | Ce–Ce | Ce–Ga | Ga–Ga |
| --- | --- | --- | --- | --- | --- | --- |
| 2.45 | 0 | 0 | 0.02 | 0 | 0 | 0 |
| 2.55 | 0 | 0 | 0.15 | 0.04 | 0.02 | 0 |
| 2.65 | 0 | 0.01 | 0.75 | 0.18 | 0.16 | 0 |
| 2.75 | 0.02 | 0.03 | 1.86 | 0.60 | 0.64 | 0 |
| 2.85 | 0.07 | 0.09 | 3.32 | 0.99 | 1.61 | 0.02 |
| 2.95 | 0.28 | 0.24 | 4.27 | 1.43 | 2.88 | 0.02 |
| 3.05 | 0.69 | 0.56 | 4.39 | 1.80 | 4.01 | 0.03 |
| 3.15 | 1.43 | 0.97 | 4.04 | 2.01 | 4.04 | 0.05 |
| 3.25 | 2.34 | 1.48 | 3.16 | 2.25 | 3.67 | 0.06 |
| 3.35 | 2.90 | 2.10 | 2.41 | 2.27 | 3.23 | 0.11 |
| 3.45 | 2.98 | 2.47 | 1.79 | 2.25 | 2.41 | 0.15 |
| 3.55 | 2.81 | 2.67 | 1.34 | 2.18 | 1.87 | 0.24 |
| 3.65 | 2.30 | 2.38 | 0.90 | 1.71 | 1.29 | 0.35 |
| 3.75 | 1.76 | 2.13 | 0.69 | 1.45 | 1.02 | 0.44 |
| 3.85 | 1.20 | 1.69 | 0.54 | 1.06 | 0.75 | 0.67 |
| 3.95 | 0.86 | 1.22 | 0.41 | 0.93 | 0.55 | 0.86 |
| 4.05 | 0.64 | 0.82 | 0.33 | 0.71 | 0.44 | 1.17 |
| 4.15 | 0.49 | 0.62 | 0.31 | 0.64 | 0.36 | 1.30 |
| 4.25 | 0.43 | 0.52 | 0.25 | 0.70 | 0.30 | 1.45 |
| 4.35 | 0.47 | 0.46 | 0.24 | 0.66 | 0.28 | 1.67 |
| 4.45 | 0.54 | 0.45 | 0.21 | 0.88 | 0.22 | 1.72 |
| 4.55 | 0.61 | 0.49 | 0.20 | 0.93 | 0.20 | 1.86 |
| 4.65 | 0.68 | 0.56 | 0.19 | 1.05 | 0.19 | 1.97 |
| 4.75 | 0.75 | 0.62 | 0.20 | 1.06 | 0.17 | 2.03 |
| 4.85 | 0.84 | 0.65 | 0.19 | 1.17 | 0.19 | 2.05 |
| 4.95 | 0.88 | 0.71 | 0.21 | 1.09 | 0.19 | 2.10 |
| 5.05 | 0.90 | 0.73 | 0.25 | 1.02 | 0.25 | 2.07 |
| 5.15 | 0.95 | 0.80 | 0.38 | 0.95 | 0.38 | 1.95 |
| 5.25 | 0.93 | 0.83 | 0.54 | 0.77 | 0.52 | 1.76 |
| 5.35 | 0.98 | 0.88 | 0.76 | 0.80 | 0.74 | 1.54 |
| 5.45 | 0.99 | 1.00 | 1.02 | 0.75 | 0.96 | 1.27 |
| 5.55 | 1.06 | 1.12 | 1.30 | 0.69 | 1.19 | 1.07 |
| 5.65 | 1.12 | 1.27 | 1.51 | 0.74 | 1.38 | 0.85 |
| 5.75 | 1.21 | 1.39 | 1.69 | 0.75 | 1.61 | 0.74 |
| 5.85 | 1.28 | 1.51 | 1.74 | 0.74 | 1.65 | 0.63 |
| 5.95 | 1.32 | 1.56 | 1.81 | 0.84 | 1.63 | 0.60 |

At 1700 K:

| r (Å) | Tm–Tm | Tm–Ce | Tm–Ga | Ce–Ce | Ce–Ga | Ga–Ga |
| --- | --- | --- | --- | --- | --- | --- |
| 2.45 | 0 | 0 | 0.05 | 0.01 | 0 | 0.01 |
| 2.55 | 0 | 0.01 | 0.26 | 0.10 | 0.03 | 0.01 |
| 2.65 | 0.01 | 0.02 | 1.04 | 0.30 | 0.22 | 0.02 |
| 2.75 | 0.04 | 0.04 | 2.07 | 0.59 | 0.79 | 0.02 |
| 2.85 | 0.13 | 0.15 | 3.18 | 0.99 | 1.71 | 0.04 |
| 2.95 | 0.38 | 0.33 | 4.02 | 1.42 | 2.74 | 0.02 |
| 3.05 | 0.84 | 0.57 | 4.03 | 1.66 | 3.58 | 0.04 |
| 3.15 | 1.43 | 1.04 | 3.61 | 1.82 | 3.78 | 0.09 |
| 3.25 | 2.14 | 1.46 | 3.09 | 2.02 | 3.65 | 0.10 |
| 3.35 | 2.56 | 1.95 | 2.38 | 2.26 | 3.02 | 0.13 |
| 3.45 | 2.78 | 2.28 | 1.82 | 2.19 | 2.36 | 0.19 |
| 3.55 | 2.57 | 2.34 | 1.40 | 2.00 | 1.96 | 0.27 |
| 3.65 | 2.22 | 2.26 | 1.09 | 1.94 | 1.47 | 0.35 |
| 3.75 | 1.75 | 2.00 | 0.82 | 1.42 | 1.07 | 0.53 |
| 3.85 | 1.37 | 1.66 | 0.62 | 1.33 | 0.83 | 0.71 |
| 3.95 | 1.03 | 1.36 | 0.49 | 1.01 | 0.64 | 0.82 |
| 4.05 | 0.82 | 1.03 | 0.39 | 0.87 | 0.52 | 1.04 |
| 4.15 | 0.64 | 0.76 | 0.33 | 0.81 | 0.44 | 1.20 |
| 4.25 | 0.57 | 0.66 | 0.30 | 0.72 | 0.32 | 1.38 |
| 4.35 | 0.54 | 0.59 | 0.26 | 0.72 | 0.30 | 1.52 |
| 4.45 | 0.57 | 0.54 | 0.22 | 0.88 | 0.25 | 1.65 |
| 4.55 | 0.60 | 0.54 | 0.22 | 0.88 | 0.23 | 1.82 |
| 4.65 | 0.62 | 0.54 | 0.22 | 0.98 | 0.24 | 1.93 |
| 4.75 | 0.71 | 0.60 | 0.20 | 1.08 | 0.20 | 1.94 |
| 4.85 | 0.78 | 0.64 | 0.24 | 1.04 | 0.22 | 2.07 |
| 4.95 | 0.82 | 0.65 | 0.26 | 0.96 | 0.26 | 2.08 |
| 5.05 | 0.85 | 0.69 | 0.32 | 0.94 | 0.31 | 2.04 |
| 5.15 | 0.90 | 0.77 | 0.43 | 0.87 | 0.38 | 1.91 |
| 5.25 | 0.94 | 0.85 | 0.58 | 0.87 | 0.55 | 1.71 |
| 5.35 | 0.99 | 0.90 | 0.76 | 0.82 | 0.74 | 1.54 |
| 5.45 | 1.05 | 1.04 | 0.98 | 0.75 | 0.87 | 1.33 |
| 5.55 | 1.06 | 1.12 | 1.19 | 0.82 | 1.11 | 1.15 |
| 5.65 | 1.18 | 1.24 | 1.38 | 0.70 | 1.28 | 0.94 |
| 5.75 | 1.19 | 1.36 | 1.54 | 0.76 | 1.43 | 0.82 |
| 5.85 | 1.25 | 1.43 | 1.62 | 0.80 | 1.52 | 0.79 |
| 5.95 | 1.25 | 1.50 | 1.67 | 0.75 | 1.61 | 0.67 |

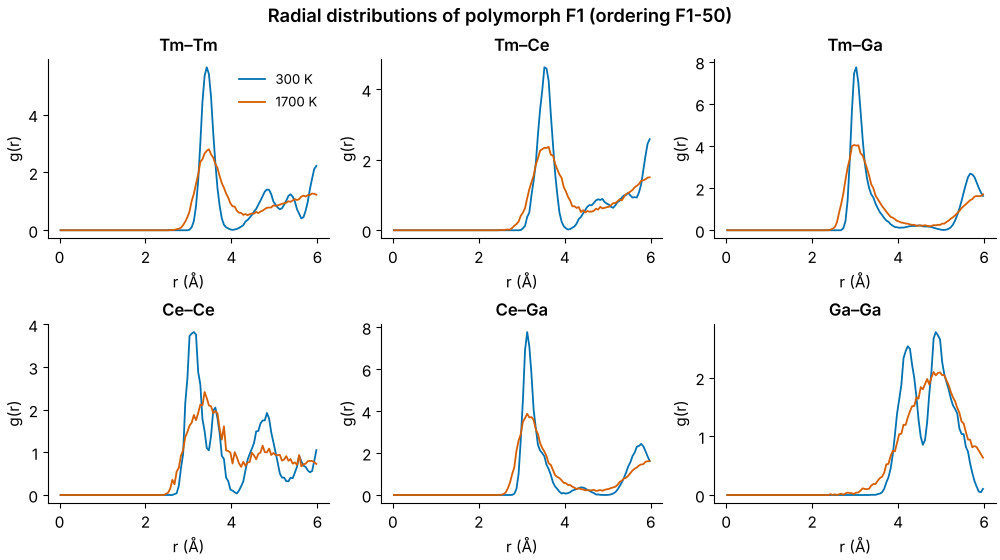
The radial distribution of each pair of elements in polymorph F1 (ordering F1-50), at 300 and 1700 K.

The number of neighbours is the integral of 4πr²ρ g(r) out to the minimum after the first peak, on the finer steps. A peak under 0.8 doesn't count, and a pair is left out unless g(r), smoothed, then falls to under 1 and under 0.6 of the peak within the range gathered.

| T (K) | Pair | Peak (Å) | Height | Minimum (Å) | Of the second round the first | Of the first round the second |
| --- | --- | --- | --- | --- | --- | --- |
| 300 | Tm–Tm | 3.43 | 5.6 | 4.05 | 6.00 | 6.00 |
| 650 | Tm–Tm | 3.43 | 4.4 | 4.10 | 6.03 | 6.03 |
| 1000 | Tm–Tm | 3.38 | 3.5 | 4.20 | 6.15 | 6.15 |
| 1350 | Tm–Tm | 3.38 | 3.0 | 4.25 | 6.22 | 6.22 |
| 1700 | Tm–Tm | 3.48 | 2.8 | 4.40 | 6.53 | 6.53 |
| 300 | Tm–Ce | 3.53 | 4.6 | 4.10 | 2.00 | 6.00 |
| 650 | Tm–Ce | 3.58 | 3.6 | 4.20 | 2.02 | 6.06 |
| 1000 | Tm–Ce | 3.58 | 3.1 | 4.30 | 2.07 | 6.21 |
| 1350 | Tm–Ce | 3.53 | 2.7 | 4.45 | 2.16 | 6.49 |
| 1700 | Tm–Ce | 3.62 | 2.4 | 4.60 | 2.28 | 6.84 |
| 300 | Tm–Ga | 3.03 | 7.7 | 5.05 | 5.50 | 8.25 |
| 650 | Tm–Ga | 3.03 | 5.9 | 5.00 | 5.48 | 8.22 |
| 1000 | Tm–Ga | 3.03 | 5.2 | 4.95 | 5.44 | 8.17 |
| 1350 | Tm–Ga | 3.03 | 4.5 | 4.85 | 5.38 | 8.07 |
| 1700 | Tm–Ga | 2.98 | 4.1 | 4.75 | 5.28 | 7.92 |
| 650 | Ce–Ce | 3.23 | 2.9 | 4.10 | 2.00 | 2.00 |
| 1000 | Ce–Ce | 3.33 | 2.9 | 4.15 | 2.04 | 2.04 |
| 1350 | Ce–Ce | 3.38 | 2.4 | 4.25 | 2.14 | 2.14 |
| 1700 | Ce–Ce | 3.38 | 2.4 | 4.30 | 2.20 | 2.20 |
| 300 | Ce–Ga | 3.12 | 7.8 | 4.95 | 5.50 | 2.75 |
| 650 | Ce–Ga | 3.18 | 5.6 | 4.90 | 5.50 | 2.75 |
| 1000 | Ce–Ga | 3.08 | 4.7 | 4.90 | 5.49 | 2.74 |
| 1350 | Ce–Ga | 3.08 | 4.2 | 4.80 | 5.41 | 2.71 |
| 1700 | Ce–Ga | 3.12 | 3.9 | 4.80 | 5.38 | 2.69 |
| 300 | Ga–Ga | 4.23 | 2.5 | 4.60 | 3.95 | 3.95 |

#### Vibrational spectra

Each element's spectrum is the power of the Fourier transform of its velocities, in overlapping windows of 4 ps, with the frequencies corrected for the time step. For comparison the 1152 harmonic modes of the same box were found at 0 K by finite displacements, up to 5.2 THz, and none is imaginary beyond 0.3i THz. The difference between the two is from expansion and anharmonic motion.

The spectrum of Tm in 1/THz, smoothed by a Gaussian of σ = 0.15 THz, up to 5.9 THz and without the empty rows:

| THz | Harmonic | 300 K | 650 K | 1000 K | 1350 K | 1700 K |
| --- | --- | --- | --- | --- | --- | --- |
| 0.12 | 0.007 | 0.003 | 0.004 | 0.005 | 0.008 | 0.013 |
| 0.38 | 0.011 | 0.021 | 0.023 | 0.030 | 0.039 | 0.050 |
| 0.62 | 0.065 | 0.072 | 0.076 | 0.084 | 0.102 | 0.119 |
| 0.88 | 0.123 | 0.133 | 0.142 | 0.149 | 0.172 | 0.192 |
| 1.12 | 0.174 | 0.184 | 0.202 | 0.207 | 0.233 | 0.248 |
| 1.38 | 0.220 | 0.227 | 0.258 | 0.261 | 0.290 | 0.303 |
| 1.62 | 0.266 | 0.289 | 0.326 | 0.334 | 0.348 | 0.357 |
| 1.88 | 0.376 | 0.366 | 0.376 | 0.388 | 0.382 | 0.386 |
| 2.12 | 0.377 | 0.387 | 0.381 | 0.394 | 0.393 | 0.400 |
| 2.38 | 0.370 | 0.381 | 0.399 | 0.398 | 0.394 | 0.392 |
| 2.62 | 0.397 | 0.389 | 0.404 | 0.387 | 0.373 | 0.351 |
| 2.88 | 0.395 | 0.370 | 0.351 | 0.343 | 0.325 | 0.294 |
| 3.12 | 0.337 | 0.312 | 0.277 | 0.273 | 0.246 | 0.223 |
| 3.38 | 0.239 | 0.233 | 0.203 | 0.194 | 0.163 | 0.154 |
| 3.62 | 0.175 | 0.166 | 0.141 | 0.128 | 0.113 | 0.111 |
| 3.88 | 0.137 | 0.110 | 0.097 | 0.090 | 0.092 | 0.091 |
| 4.12 | 0.059 | 0.076 | 0.081 | 0.081 | 0.081 | 0.078 |
| 4.38 | 0.068 | 0.083 | 0.084 | 0.078 | 0.070 | 0.062 |
| 4.62 | 0.094 | 0.088 | 0.071 | 0.061 | 0.051 | 0.045 |
| 4.88 | 0.074 | 0.058 | 0.041 | 0.036 | 0.032 | 0.030 |
| 5.12 | 0.027 | 0.024 | 0.018 | 0.019 | 0.020 | 0.021 |
| 5.38 | 0.004 | 0.008 | 0.010 | 0.012 | 0.014 | 0.015 |
| 5.62 | 0.000 | 0.004 | 0.007 | 0.009 | 0.010 | 0.011 |
| 5.88 | 0.000 | 0.003 | 0.005 | 0.007 | 0.008 | 0.009 |

The spectrum of Ce in 1/THz, smoothed by a Gaussian of σ = 0.15 THz, up to 5.9 THz and without the empty rows:

| THz | Harmonic | 300 K | 650 K | 1000 K | 1350 K | 1700 K |
| --- | --- | --- | --- | --- | --- | --- |
| 0.12 | 0.006 | 0.002 | 0.002 | 0.004 | 0.006 | 0.009 |
| 0.38 | 0.005 | 0.014 | 0.014 | 0.019 | 0.026 | 0.038 |
| 0.62 | 0.032 | 0.052 | 0.052 | 0.065 | 0.072 | 0.096 |
| 0.88 | 0.094 | 0.112 | 0.119 | 0.130 | 0.140 | 0.170 |
| 1.12 | 0.161 | 0.172 | 0.192 | 0.191 | 0.211 | 0.235 |
| 1.38 | 0.221 | 0.225 | 0.254 | 0.247 | 0.276 | 0.291 |
| 1.62 | 0.283 | 0.312 | 0.335 | 0.337 | 0.346 | 0.351 |
| 1.88 | 0.429 | 0.410 | 0.408 | 0.414 | 0.405 | 0.397 |
| 2.12 | 0.453 | 0.444 | 0.425 | 0.436 | 0.431 | 0.421 |
| 2.38 | 0.447 | 0.437 | 0.428 | 0.426 | 0.431 | 0.415 |
| 2.62 | 0.416 | 0.397 | 0.402 | 0.386 | 0.394 | 0.370 |
| 2.88 | 0.347 | 0.337 | 0.335 | 0.336 | 0.324 | 0.302 |
| 3.12 | 0.295 | 0.276 | 0.258 | 0.266 | 0.236 | 0.220 |
| 3.38 | 0.210 | 0.198 | 0.179 | 0.180 | 0.153 | 0.150 |
| 3.62 | 0.132 | 0.135 | 0.122 | 0.116 | 0.105 | 0.111 |
| 3.88 | 0.101 | 0.095 | 0.092 | 0.088 | 0.088 | 0.092 |
| 4.12 | 0.056 | 0.080 | 0.089 | 0.085 | 0.085 | 0.080 |
| 4.38 | 0.101 | 0.098 | 0.099 | 0.087 | 0.078 | 0.067 |
| 4.62 | 0.112 | 0.096 | 0.083 | 0.068 | 0.057 | 0.049 |
| 4.88 | 0.068 | 0.056 | 0.045 | 0.039 | 0.035 | 0.031 |
| 5.12 | 0.021 | 0.021 | 0.019 | 0.021 | 0.021 | 0.021 |
| 5.38 | 0.003 | 0.007 | 0.010 | 0.012 | 0.014 | 0.015 |
| 5.62 | 0.000 | 0.004 | 0.007 | 0.009 | 0.011 | 0.011 |
| 5.88 | 0.000 | 0.003 | 0.005 | 0.006 | 0.008 | 0.009 |

The spectrum of Ga in 1/THz, smoothed by a Gaussian of σ = 0.15 THz, up to 5.9 THz and without the empty rows:

| THz | Harmonic | 300 K | 650 K | 1000 K | 1350 K | 1700 K |
| --- | --- | --- | --- | --- | --- | --- |
| 0.12 | 0.003 | 0.001 | 0.001 | 0.002 | 0.003 | 0.005 |
| 0.38 | 0.004 | 0.007 | 0.008 | 0.010 | 0.013 | 0.017 |
| 0.62 | 0.021 | 0.023 | 0.025 | 0.028 | 0.032 | 0.039 |
| 0.88 | 0.039 | 0.041 | 0.045 | 0.046 | 0.053 | 0.061 |
| 1.12 | 0.050 | 0.052 | 0.058 | 0.060 | 0.069 | 0.079 |
| 1.38 | 0.057 | 0.059 | 0.070 | 0.074 | 0.086 | 0.099 |
| 1.62 | 0.070 | 0.078 | 0.090 | 0.099 | 0.108 | 0.124 |
| 1.88 | 0.107 | 0.102 | 0.109 | 0.120 | 0.127 | 0.142 |
| 2.12 | 0.104 | 0.109 | 0.116 | 0.125 | 0.139 | 0.153 |
| 2.38 | 0.099 | 0.108 | 0.125 | 0.130 | 0.147 | 0.158 |
| 2.62 | 0.104 | 0.111 | 0.128 | 0.133 | 0.150 | 0.160 |
| 2.88 | 0.106 | 0.113 | 0.123 | 0.141 | 0.157 | 0.174 |
| 3.12 | 0.103 | 0.121 | 0.136 | 0.167 | 0.183 | 0.203 |
| 3.38 | 0.125 | 0.180 | 0.198 | 0.224 | 0.234 | 0.252 |
| 3.62 | 0.301 | 0.306 | 0.296 | 0.294 | 0.304 | 0.320 |
| 3.88 | 0.447 | 0.356 | 0.363 | 0.358 | 0.378 | 0.380 |
| 4.12 | 0.272 | 0.395 | 0.456 | 0.452 | 0.439 | 0.393 |
| 4.38 | 0.544 | 0.566 | 0.563 | 0.506 | 0.425 | 0.341 |
| 4.62 | 0.717 | 0.606 | 0.489 | 0.403 | 0.309 | 0.249 |
| 4.88 | 0.513 | 0.383 | 0.272 | 0.228 | 0.185 | 0.165 |
| 5.12 | 0.182 | 0.148 | 0.113 | 0.115 | 0.111 | 0.109 |
| 5.38 | 0.030 | 0.046 | 0.054 | 0.067 | 0.075 | 0.078 |
| 5.62 | 0.001 | 0.021 | 0.035 | 0.046 | 0.056 | 0.060 |
| 5.88 | 0.000 | 0.014 | 0.026 | 0.035 | 0.043 | 0.047 |

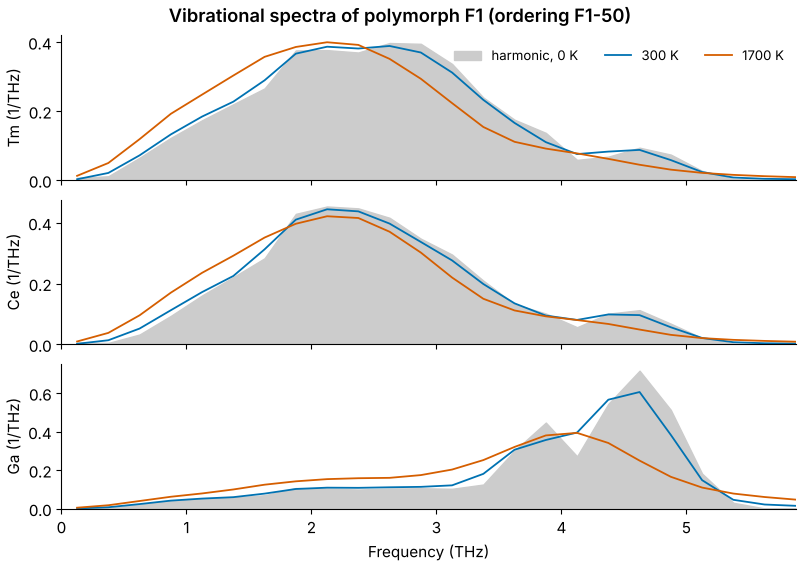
Each element's vibrational spectrum in polymorph F1 (ordering F1-50), from its velocities at 300 and 1700 K, over the harmonic spectrum of the same box at 0 K (grey). Each curve has an area of 1.

Each element's mean frequency is the first moment of its spectrum before smoothing, from 0.2 THz to a quarter above the highest harmonic mode. Broad tails count in it, so it can rise while the peaks fall. The table has it in THz, with the error from the scatter between parts of the run, and its change from the harmonic one.

| Element | Harmonic | 300 K | 650 K | 1000 K | 1350 K | 1700 K |
| --- | --- | --- | --- | --- | --- | --- |
| Tm | 2.54 | 2.52 ± 0.01 (−1.0%) | 2.45 ± 0.01 (−3.7%) | 2.42 ± 0.01 (−4.9%) | 2.35 ± 0.01 (−7.5%) | 2.30 ± 0.01 (−9.5%) |
| Ce | 2.53 | 2.50 ± 0.02 (−1.0%) | 2.47 ± 0.01 (−2.4%) | 2.44 ± 0.01 (−3.4%) | 2.40 ± 0.01 (−5.3%) | 2.34 ± 0.01 (−7.6%) |
| Ga | 3.88 | 3.83 ± 0.02 (−1.2%) | 3.76 ± 0.01 (−3.2%) | 3.70 ± 0.01 (−4.6%) | 3.62 ± 0.01 (−6.7%) | 3.52 ± 0.01 (−9.3%) |

The potential refused 7 configurations in the runs beside the melt, and what depended on them is left out.

In the runs beside the melt the potential warned, for 1% of the configurations, that two atoms were unusually close.

### Over the orderings

Averaged over these orderings, with their spread and their mean error in quadrature, the volume at 300 K is 24.985 ± 0.031 Å³ per atom, the volume's expansion is 49 ± 3 × 10⁻⁶/K and the heat capacity is 3.25 ± 0.05 k per atom.

## Field gradients and hyperfine fields at the nuclei of CeTm3Ga2, polymorph F1

A nucleus with a spin above 1/2 isn't spherical, so its energy depends on its direction in the gradient of the electric field at its site. That gradient is a traceless tensor, zero at a cubic site, and comes mostly from the atom's own p and d electrons close to the nucleus. It is therefore a sensitive mark of how a site is bonded. Its principal values are ordered so that |Vxx| ≤ |Vyy| ≤ |Vzz|, and it is described by Vzz and the asymmetry η = |Vxx − Vyy|/|Vzz|. The sign of Vzz means little where η is near 1.

VASP finds the tensor from the all-electron density that the PAW method rebuilds inside each atom. The structures are held as they were relaxed in r²SCAN+rVV10, and the dispersion term, which hardly touches the density, is left out here. Each run is made in r²SCAN and again in LAK, a meta-GGA of another design, and the difference is the error bar. Each functional has its own zero of total energy, so the two energies can't be compared. The bar shows how far a value hangs on the functional, and leaves out the error of the structure, vibrations and spin–orbit coupling. Like atoms' values are averaged. A gradient under 0.005×10²¹ V/m² is within the numerical noise, and gets no η or coupling.

The coupling C_Q = eQVzz/h sets the levels of H = h C_Q [3Iz² − I(I + 1) + η(Ix² − Iy²)]/(4I(2I − 1)), whose transitions in no magnetic field are the lines of quadrupole resonance. Nuclear constants, which are inputs: ⁶⁹Ga, spin 3/2, Q = 171 mb.

In a magnet, the spin density at and around a nucleus gives it a field. The contact part has a share from the valence electrons and one from the core, which their exchange polarises. VASP estimates the core's share afterwards, and in PBE whatever the valence's functional. The field at an ion with a large moment also hangs strongly on how exchange is treated, so it is far less sure than the change between two meta-GGAs says. The core here is only what the PAW file freezes, so a semicore s shell that the file treats as valence counts in the valence share. The two shares have opposite signs at an ion with a large moment. The dipolar part, from the spin density round the nucleus, is a traceless tensor, of which the principal value of largest size is given. The orbital part is left out.

Orderings of polymorph F1: F1-1, P21/m, 24 atoms, standing for orderings with 64% of the polymorph's weight at 300 K; F1-50, P1, 48 atoms, standing for orderings with 35% of the polymorph's weight at 300 K. The 4f shell of Tm is frozen in the core, without spin.

Spins in F1-1 are parallel (ferromagnetic), as relaxed, which need not be the lowest order, though one or more runs here ended with 5.2 μB in the cell, where the relaxation had 4.5; in F1-50 are collinear and opposed, as relaxed, which need not be the lowest order, though one or more runs here ended with 5.8 μB in the cell, where the relaxation had 4.6. No phase here has a Hubbard U.

They made up the lowest mixture of competing phases at 0 K in the learned potential of the structure search. DFT may favour another mixture, so a sample that split could hold other phases, with other spectra.

Values at Ce, Tm are in VASP's tables but aren't used, since they hang on shells that this calculation treats poorly.

### CeTm3Ga2, polymorph F1, ordering F1-1

Within 0.02 Å its space group is P21/m, and its cell of 24 atoms has these vectors in Å, which fix x, y and z: a₁ = (0.0000, -4.7382, 0.0000); a₂ = (-9.4529, 0.0000, 0.0000); a₃ = (0.6455, 0.0000, -13.0939). Each atom's number in VASP's tables for this cell (a supercell has its own), its site and its fractional coordinates are:

```
  1 Ga1   0.75000 0.10620 0.88996
  2 Ga2   0.75000 0.39656 0.64280
  3 Ga1   0.25000 0.89380 0.11004
  4 Ga2   0.25000 0.60344 0.35720
  5 Ga3   0.25000 0.64754 0.85877
  6 Ga4   0.25000 0.89057 0.59874
  7 Ga3   0.75000 0.35246 0.14123
  8 Ga4   0.75000 0.10943 0.40126
  9 Ce1   0.75000 0.67318 0.21666
 10 Ce2   0.25000 0.56227 0.09836
 11 Ce2   0.75000 0.43773 0.90164
 12 Ce1   0.25000 0.32682 0.78334
 13 Tm1   0.25000 0.92275 0.34345
 14 Tm2   0.75000 0.79251 0.47749
 15 Tm3   0.75000 0.81415 0.97836
 16 Tm1   0.75000 0.07725 0.65655
 17 Tm4   0.75000 0.42710 0.41734
 18 Tm2   0.25000 0.20749 0.52251
 19 Tm5   0.25000 0.28730 0.27380
 20 Tm6   0.75000 0.05612 0.17899
 21 Tm6   0.25000 0.94388 0.82101
 22 Tm5   0.75000 0.71270 0.72620
 23 Tm3   0.25000 0.18585 0.02164
 24 Tm4   0.25000 0.57290 0.58266
```

| Site | Atoms in the cell | Neighbours (within 1.2 times either atom's nearest, as they are or scaled by covalent radii, with no atom but hydrogen between; a cation among anions lists only those) |
| --- | --- | --- |
| Ga1 | 2 | 6 Tm at 2.94–3.06 Å; 1 Ce at 3.13 Å; 2 Ce at 3.49 Å |
| Ga2 | 2 | 7 Tm at 2.98–3.32 Å; 3 Ce at 3.09–3.40 Å |
| Ga3 | 2 | 5 Tm at 2.87–3.21 Å; 4 Ce at 3.14–3.28 Å |
| Ga4 | 2 | 10 Tm at 2.93–3.39 Å |
| Ce1 | 2 | 2 Ce at 2.99 Å; 3 Ga at 3.09–3.14 Å; 6 Tm at 3.46–3.68 Å; 2 Ga at 3.49 Å |
| Ce2 | 2 | 2 Ce at 2.99 Å; 5 Ga at 3.13–3.40 Å; 4 Tm at 3.55–3.76 Å |
| Tm1 | 2 | 5 Ga at 3.03–3.38 Å; 6 Tm at 3.23–3.61 Å; 2 Ce at 3.68 Å |
| Tm2 | 2 | 5 Ga at 2.98–3.32 Å; 7 Tm at 3.23–3.50 Å; 1 Ce at 3.55 Å |
| Tm3 | 2 | 5 Ga at 3.01–3.21 Å; 4 Tm at 3.40–3.41 Å; 4 Ce at 3.46–3.76 Å |
| Tm4 | 2 | 4 Ga at 2.98–3.02 Å; 7 Tm at 3.26–3.50 Å; 1 Ce at 3.60 Å |
| Tm5 | 2 | 5 Ga at 3.02–3.39 Å; 7 Tm at 3.26–3.61 Å; 1 Ce at 3.55 Å |
| Tm6 | 2 | 4 Ga at 2.87–2.94 Å; 7 Tm at 3.40–3.48 Å; 1 Ce at 3.68 Å |

The main run is in r²SCAN, on a 9×5×3 mesh of k-points. Its settings, its last cycles and its gradients are:

```
ENCUT = 600
LASPH = True
EDIFF = 7.2e-06
ISMEAR = 0
SIGMA = 0.1
ISPIN = 2
METAGGA = R2SCAN
LEFG = True
LHYPERFINE = True
NGYROMAG = 1 1 1

       N       E                     dE             d eps       ncg     rms          rms(c)
DAV:   3    -0.648292888628E+03    0.66102E-05   -0.35114E-05 26370   0.172E-02    0.609E-02
DAV:   4    -0.648292886004E+03    0.26242E-05   -0.89704E-06 21240   0.144E-02    0.555E-02
DAV:   5    -0.648292882908E+03    0.30952E-05   -0.13380E-05 26880   0.156E-02
   1 F= -.64829288E+03 E0= -.64824541E+03  d E =-.949405E-01  mag=     4.5266

Electric field gradients (V/A^2)
---------------------------------------------------------------------
 ion       V_xx      V_yy      V_zz      V_xy      V_xz      V_yz
---------------------------------------------------------------------
   1      11.785   -50.929    39.144    -0.000    13.828     0.000
   2      12.868   -25.237    12.368     0.000    -3.133     0.000
   3      11.785   -50.929    39.144     0.000    13.828    -0.000
   4      12.868   -25.237    12.368    -0.000    -3.133     0.000
   5     -21.070   -14.074    35.144    -0.000    26.344    -0.000
   6      11.241   -16.608     5.367     0.000   -16.862     0.000
   7     -21.070   -14.074    35.144     0.000    26.344     0.000
   8      11.241   -16.608     5.367    -0.000   -16.862    -0.000
   9    -134.754   102.543    32.211     0.000   111.061     0.000
  10    -109.021   140.060   -31.039     0.000   110.155    -0.000
  11    -109.021   140.060   -31.039    -0.000   110.155    -0.000
  12    -134.754   102.543    32.211    -0.000   111.061     0.000
  13     -62.890    22.508    40.382     0.000   -36.922    -0.000
  14       8.600    -9.756     1.156    -0.000   -51.253    -0.000
  15       1.075    22.125   -23.200    -0.000   -18.761     0.000
  16     -62.890    22.508    40.382    -0.000   -36.922    -0.000
  17     -56.491    -8.086    64.577    -0.000    54.499     0.000
  18       8.600    -9.756     1.156     0.000   -51.253    -0.000
  19      22.669     8.360   -31.029    -0.000    52.189     0.000
  20     -59.047    -7.856    66.903     0.000   -24.662    -0.000
  21     -59.047    -7.856    66.903    -0.000   -24.662    -0.000
  22      22.669     8.360   -31.029     0.000    52.189     0.000
  23       1.075    22.125   -23.200     0.000   -18.761     0.000
  24     -56.491    -8.086    64.577     0.000    54.499    -0.000
```

For an error bar it is repeated in LAK, on a 9×5×3 mesh of k-points. Its settings, its last cycles and its gradients are:

```
ENCUT = 600
LASPH = True
EDIFF = 7.2e-06
ISMEAR = 0
SIGMA = 0.1
ISPIN = 2
METAGGA = LAK
LEFG = True
LHYPERFINE = True
NGYROMAG = 1 1 1

       N       E                     dE             d eps       ncg     rms          rms(c)
DAV: 192     0.893248262644E+03   -0.61764E-03   -0.10009E-03 45795   0.953E-02    0.465E-01
DAV: 193     0.893248108889E+03   -0.15375E-03   -0.17846E-04 34515   0.445E-02    0.453E-01
DAV: 194     0.893248106966E+03   -0.19226E-05   -0.19133E-05 31860   0.157E-02
   1 F= 0.89324811E+03 E0= 0.89329304E+03  d E =-.898574E-01  mag=     5.1833

Electric field gradients (V/A^2)
---------------------------------------------------------------------
 ion       V_xx      V_yy      V_zz      V_xy      V_xz      V_yz
---------------------------------------------------------------------
   1      11.346   -52.768    41.422    -0.000    12.735     0.000
   2      16.820   -25.951     9.131    -0.000    -2.623     0.000
   3      11.346   -52.768    41.422    -0.000    12.735     0.000
   4      16.820   -25.951     9.131    -0.000    -2.623     0.000
   5     -21.446   -15.648    37.093     0.000    25.885     0.000
   6      10.810   -17.465     6.655    -0.000   -17.226    -0.000
   7     -21.446   -15.648    37.093     0.000    25.885     0.000
   8      10.810   -17.465     6.655     0.000   -17.226     0.000
   9    -136.921    98.193    38.728    -0.000   103.290     0.000
  10    -110.148   121.799   -11.651     0.000   147.841    -0.000
  11    -110.148   121.799   -11.651     0.000   147.841    -0.000
  12    -136.921    98.193    38.728    -0.000   103.290     0.000
  13     -68.623    19.893    48.730    -0.000   -36.384    -0.000
  14      10.746    -8.128    -2.617     0.000   -44.656     0.000
  15       3.331    31.371   -34.701     0.000   -22.543    -0.000
  16     -68.623    19.893    48.730    -0.000   -36.384    -0.000
  17     -63.725   -10.014    73.739     0.000    55.642     0.000
  18      10.746    -8.128    -2.617     0.000   -44.656     0.000
  19      27.735    15.910   -43.645     0.000    52.575    -0.000
  20     -63.765   -12.486    76.252     0.000   -29.259    -0.000
  21     -63.765   -12.486    76.252    -0.000   -29.259    -0.000
  22      27.735    15.910   -43.645     0.000    52.575    -0.000
  23       3.331    31.371   -34.701     0.000   -22.543    -0.000
  24     -63.725   -10.014    73.739     0.000    55.642     0.000
```

In r²SCAN, every nucleus was given a gyromagnetic ratio of 1 MHz/T, so a coupling in MHz, times half of the cell's moment of 4.527 μB, is a field in tesla.

```
Fermi contact (isotropic) hyperfine coupling parameter (MHz)
 -------------------------------------------------------------
  ion      A_pw      A_1PS     A_1AE     A_1c      A_tot
 -------------------------------------------------------------
   1       0.037     0.036    -1.158    -0.008    -1.158
   2       0.035     0.035    -0.819    -0.005    -0.819
   3       0.037     0.036    -1.158    -0.008    -1.158
   4       0.035     0.035    -0.819    -0.005    -0.819
   5       0.028     0.028    -1.165    -0.009    -1.165
   6      -0.002    -0.002     0.047    -0.000     0.047
   7       0.028     0.028    -1.165    -0.009    -1.165
   8      -0.002    -0.002     0.047    -0.000     0.047
   9       3.615     3.631    26.315   -14.670    26.300
  10       3.428     3.443    22.097   -13.904    22.083
  11       3.428     3.443    22.097   -13.904    22.083
  12       3.615     3.631    26.315   -14.670    26.300
  13       0.050     0.050     3.384    -1.543     3.384
  14       0.022     0.022     3.435    -4.033     3.435
  15       0.006     0.006    -1.780    -0.343    -1.780
  16       0.050     0.050     3.384    -1.543     3.384
  17      -0.014    -0.014     2.204     0.498     2.204
  18       0.022     0.022     3.435    -4.033     3.435
  19       0.005     0.004    -0.603    -0.089    -0.603
  20       0.012     0.012    -0.011    -0.360    -0.011
  21       0.012     0.012    -0.011    -0.360    -0.011
  22       0.005     0.004    -0.603    -0.089    -0.603
  23       0.006     0.006    -1.780    -0.343    -1.780
  24      -0.014    -0.014     2.204     0.498     2.204

Dipolar hyperfine coupling parameters (MHz)
 ---------------------------------------------------------------------
  ion      A_xx      A_yy      A_zz      A_xy      A_xz      A_yz
 ---------------------------------------------------------------------
   1       0.092    -0.068    -0.024     0.000     0.049     0.000
   2      -0.157     0.197    -0.040     0.000     0.175    -0.000
   3       0.092    -0.068    -0.024     0.000     0.049     0.000
   4      -0.157     0.197    -0.040     0.000     0.175    -0.000
   5      -0.109     0.093     0.016    -0.000     0.024     0.000
   6       0.069    -0.193     0.124     0.000     0.284     0.000
   7      -0.109     0.093     0.016    -0.000     0.024     0.000
   8       0.069    -0.193     0.124     0.000     0.284     0.000
   9       0.942    -0.316    -0.627     0.000     0.676    -0.000
  10      -1.004     0.812     0.192    -0.000    -0.502     0.000
  11      -1.004     0.812     0.192    -0.000    -0.502     0.000
  12       0.942    -0.316    -0.627     0.000     0.676    -0.000
  13      -0.085     0.718    -0.632     0.000     0.249    -0.000
  14      -0.499    -0.213     0.711    -0.000    -0.148     0.000
  15       0.153    -0.114    -0.039    -0.000    -0.083    -0.000
  16      -0.085     0.718    -0.632     0.000     0.249    -0.000
  17       0.376    -0.249    -0.127    -0.000    -0.059     0.000
  18      -0.499    -0.213     0.711    -0.000    -0.148     0.000
  19       0.353    -0.308    -0.046     0.000     0.018    -0.000
  20       0.117    -0.010    -0.107    -0.000     0.136     0.000
  21       0.117    -0.010    -0.107    -0.000     0.136     0.000
  22       0.353    -0.308    -0.046     0.000     0.018    -0.000
  23       0.153    -0.114    -0.039    -0.000    -0.083    -0.000
  24       0.376    -0.249    -0.127    -0.000    -0.059     0.000
```

In LAK, every nucleus was given a gyromagnetic ratio of 1 MHz/T, so a coupling in MHz, times half of the cell's moment of 5.183 μB, is a field in tesla.

```
Fermi contact (isotropic) hyperfine coupling parameter (MHz)
 -------------------------------------------------------------
  ion      A_pw      A_1PS     A_1AE     A_1c      A_tot
 -------------------------------------------------------------
   1       0.038     0.039    -1.761    -0.010    -1.762
   2       0.043     0.044    -1.923    -0.016    -1.924
   3       0.038     0.039    -1.761    -0.010    -1.762
   4       0.043     0.044    -1.923    -0.016    -1.924
   5       0.032     0.033    -2.045    -0.017    -2.046
   6       0.007     0.007    -0.152    -0.001    -0.152
   7       0.032     0.033    -2.045    -0.017    -2.046
   8       0.007     0.007    -0.152    -0.001    -0.152
   9       3.348     3.401    -4.460   -13.826    -4.512
  10       3.162     3.210    -4.662   -13.040    -4.710
  11       3.162     3.210    -4.662   -13.040    -4.710
  12       3.348     3.401    -4.460   -13.826    -4.512
  13       0.057     0.057     3.809    -1.602     3.809
  14       0.035     0.034     4.938    -0.862     4.938
  15       0.006     0.006    -1.773    -0.212    -1.773
  16       0.057     0.057     3.809    -1.602     3.809
  17      -0.006    -0.006     3.357     0.193     3.357
  18       0.035     0.034     4.938    -0.862     4.938
  19       0.015     0.014     1.375    -0.425     1.375
  20       0.009     0.009    -1.177     0.052    -1.177
  21       0.009     0.009    -1.177     0.052    -1.177
  22       0.015     0.014     1.375    -0.425     1.375
  23       0.006     0.006    -1.773    -0.212    -1.773
  24      -0.006    -0.006     3.357     0.193     3.357

Dipolar hyperfine coupling parameters (MHz)
 ---------------------------------------------------------------------
  ion      A_xx      A_yy      A_zz      A_xy      A_xz      A_yz
 ---------------------------------------------------------------------
   1       0.098    -0.083    -0.015     0.000     0.039     0.000
   2      -0.155     0.155     0.001     0.000     0.135     0.000
   3       0.098    -0.083    -0.015     0.000     0.039     0.000
   4      -0.155     0.155     0.001     0.000     0.135     0.000
   5      -0.190     0.112     0.079     0.000     0.039     0.000
   6       0.025    -0.144     0.120     0.000     0.257     0.000
   7      -0.190     0.112     0.079     0.000     0.039     0.000
   8       0.025    -0.144     0.120     0.000     0.257     0.000
   9       1.546    -0.366    -1.180     0.000     1.186    -0.000
  10      -0.792     1.859    -1.066     0.000    -3.814     0.000
  11      -0.792     1.859    -1.066     0.000    -3.814     0.000
  12       1.546    -0.366    -1.180     0.000     1.186    -0.000
  13       0.039     0.894    -0.933     0.000     0.324    -0.000
  14      -0.559    -0.409     0.968    -0.000    -0.349     0.000
  15       0.145    -0.150     0.006     0.000    -0.084    -0.000
  16       0.039     0.894    -0.933     0.000     0.324    -0.000
  17       0.422    -0.178    -0.244    -0.000    -0.009     0.000
  18      -0.559    -0.409     0.968    -0.000    -0.349     0.000
  19       0.488    -0.372    -0.115     0.000     0.055    -0.000
  20       0.081     0.110    -0.191    -0.000     0.164     0.000
  21       0.081     0.110    -0.191    -0.000     0.164     0.000
  22       0.488    -0.372    -0.115     0.000     0.055    -0.000
  23       0.145    -0.150     0.006     0.000    -0.084    -0.000
  24       0.422    -0.178    -0.244    -0.000    -0.009     0.000
```

At Ga1, atom 1 of the table, the tensor's principal values are 6.01, 44.92 and -50.93 V/Å². As 1 V/Å² is 10²⁰ V/m², Vzz = -5.093×10²¹ V/m², and η = |0.601 − (4.492)|/5.093 = 0.76. Its coupling is C_Q = eQVzz/h = 0.02418 × (171) × (-5.093) = -21.058 MHz.

| Site | Atoms | Vzz (10²¹ V/m²) | η |
| --- | --- | --- | --- |
| Ga1 | 2 | -5.093 ± 0.184 | 0.76 ± 0.02 |
| Ga2 | 2 | -2.524 ± 0.071 | 0.25 ± 0.11 |
| Ga3 | 2 | +4.556 ± 0.134 | 0.38 ± 0.05 |
| Ga4 | 2 | +2.542 ± 0.066 | 0.31 ± 0.03 |

| Site | Nucleus | C_Q (MHz) | Lines with no applied or hyperfine field (MHz) |
| --- | --- | --- | --- |
| Ga1 | ⁶⁹Ga | -21.06 ± 0.76 | 11.51 |
| Ga2 | ⁶⁹Ga | -10.43 ± 0.30 | 5.27 |
| Ga3 | ⁶⁹Ga | +18.84 ± 0.55 | 9.65 |
| Ga4 | ⁶⁹Ga | +10.51 ± 0.27 | 5.34 |

A contact field is the valence coupling A_tot and the core's A_1c together. The table's values are r²SCAN's, but for its last column. At Ga2 the field is (-0.819 + (-0.005)) × 2.263 = -1.86 T. A negative field opposes the cell's net magnetic moment. Moments are those inside a sphere round each atom.

| Site | Moment (μB) | Valence part (T) | Core part (T) | Contact field (T) | Largest dipolar part (T) | Contact field in LAK (T) |
| --- | --- | --- | --- | --- | --- | --- |
| Ga1 | -0.021 | -2.62 | -0.02 | -2.64 ± 1.95 | +0.25 | -4.59 |
| Ga2 | -0.022 | -1.85 | -0.01 | -1.86 ± 3.16 | -0.64 | -5.03 |
| Ga3 | -0.017 | -2.64 | -0.02 | -2.66 ± 2.69 | -0.26 | -5.35 |
| Ga4 | +0.009 | +0.11 | +0.00 | +0.11 ± 0.50 | +0.86 | -0.40 |

### CeTm3Ga2, polymorph F1, ordering F1-50

Within 0.02 Å its space group is P1, and its cell of 48 atoms has these vectors in Å, which fix x, y and z: a₁ = (9.5113, -0.0089, -0.0082); a₂ = (4.7445, 9.4553, -0.0150); a₃ = (4.7282, -0.7573, 13.0434). Each atom's number in VASP's tables for this cell (a supercell has its own), its site and its fractional coordinates are:

```
  1 Ga1   0.87660 0.09428 0.89956
  2 Ga2   0.87730 0.36319 0.63902
  3 Ga3   0.63012 0.88844 0.09995
  4 Ga4   0.62286 0.64925 0.35666
  5 Ga5   0.37517 0.62909 0.85535
  6 Ga6   0.37993 0.88206 0.61018
  7 Ga7   0.10903 0.38853 0.14521
  8 Ga8   0.12657 0.10150 0.39363
  9 Ga9   0.37156 0.10851 0.90088
 10 Ga10  0.37354 0.36350 0.64288
 11 Ga11  0.12950 0.88649 0.10331
 12 Ga12  0.13278 0.63037 0.35320
 13 Ga13  0.89093 0.61027 0.86270
 14 Ga14  0.86997 0.90102 0.61023
 15 Ga15  0.60895 0.38534 0.14385
 16 Ga16  0.62928 0.10172 0.39433
 17 Ce1   0.69522 0.41968 0.89852
 18 Ce2   0.59025 0.30694 0.78508
 19 Ce3   0.94384 0.43101 0.40371
 20 Ce4   0.81948 0.33011 0.28703
 21 Ce5   0.68311 0.68677 0.71859
 22 Ce6   0.47230 0.43131 0.40156
 23 Ce7   0.16068 0.68560 0.71772
 24 Ce8   0.04030 0.57212 0.59755
 25 Tm1   0.49012 0.94842 0.32286
 26 Tm2   0.73016 0.80707 0.47870
 27 Tm3   0.90728 0.70844 0.22539
 28 Tm4   0.79564 0.56605 0.08378
 29 Tm5   0.48368 0.79644 0.98074
 30 Tm6   0.01474 0.06229 0.67112
 31 Tm7   0.76881 0.19049 0.52267
 32 Tm8   0.25062 0.07604 0.16249
 33 Tm9   0.23984 0.93274 0.84076
 34 Tm10  0.00988 0.20529 0.02191
 35 Tm11  0.55925 0.55492 0.58080
 36 Tm12  0.99405 0.93250 0.32837
 37 Tm13  0.23493 0.80737 0.47826
 38 Tm14  0.40668 0.71074 0.22728
 39 Tm15  0.30263 0.56630 0.08374
 40 Tm16  0.20397 0.43001 0.92067
 41 Tm17  0.08921 0.29928 0.77494
 42 Tm18  0.98832 0.79446 0.97969
 43 Tm19  0.50250 0.06298 0.67447
 44 Tm20  0.26931 0.19478 0.52114
 45 Tm21  0.33388 0.30964 0.27020
 46 Tm22  0.76111 0.07452 0.16283
 47 Tm23  0.73842 0.92477 0.84201
 48 Tm24  0.51574 0.19740 0.02447
```

| Site | Atoms in the cell | Neighbours (within 1.2 times either atom's nearest, as they are or scaled by covalent radii, with no atom but hydrogen between; a cation among anions lists only those) |
| --- | --- | --- |
| Ga1 | 1 | 6 Tm at 2.93–3.08 Å; 2 Ce at 3.08–3.43 Å; 2 Tm at 3.46–3.55 Å |
| Ga2 | 1 | 5 Tm at 2.90–3.23 Å; 5 Ce at 3.06–3.41 Å |
| Ga3 | 1 | 10 Tm at 2.94–3.41 Å |
| Ga4 | 1 | 6 Tm at 2.89–3.18 Å; 3 Ce at 3.10–3.13 Å |
| Ga5 | 1 | 6 Tm at 2.89–3.62 Å; 4 Ce at 3.08–3.18 Å |
| Ga6 | 1 | 7 Tm at 2.97–3.24 Å; 2 Ce at 3.44–3.47 Å |
| Ga7 | 1 | 8 Tm at 2.98–3.34 Å; 2 Ce at 3.07–3.38 Å |
| Ga8 | 1 | 6 Tm at 2.92–3.05 Å; 1 Ce at 3.11 Å; 1 Ce at 3.53 Å; 1 Tm at 3.53 Å |
| Ga9 | 1 | 9 Tm at 2.97–3.46 Å; 1 Ce at 3.50 Å |
| Ga10 | 1 | 5 Tm at 2.90–3.24 Å; 4 Ce at 3.15–3.26 Å |
| Ga11 | 1 | 10 Tm at 2.95–3.48 Å |
| Ga12 | 1 | 7 Tm at 2.90–3.54 Å; 3 Ce at 3.23–3.27 Å |
| Ga13 | 1 | 6 Tm at 2.94–3.33 Å; 4 Ce at 3.04–3.46 Å |
| Ga14 | 1 | 6 Tm at 2.95–3.06 Å; 3 Ce at 3.11–3.41 Å |
| Ga15 | 1 | 7 Tm at 2.97–3.29 Å; 3 Ce at 3.12–3.37 Å |
| Ga16 | 1 | 6 Tm at 2.92–3.06 Å; 1 Ce at 3.12 Å; 1 Ce at 3.56 Å; 1 Tm at 3.56 Å |
| Ce1 | 1 | 1 Ce at 2.72 Å; 5 Ga at 3.08–3.41 Å; 6 Tm at 3.23–3.71 Å |
| Ce2 | 1 | 1 Ce at 2.72 Å; 5 Ga at 3.06–3.50 Å; 7 Tm at 3.20–3.74 Å |
| Ce3 | 1 | 1 Ce at 2.82 Å; 5 Ga at 3.11–3.38 Å; 6 Tm at 3.23–3.76 Å |
| Ce4 | 1 | 2 Ce at 2.82–2.86 Å; 3 Ga at 3.07–3.12 Å; 6 Tm at 3.42–3.83 Å; 2 Ga at 3.53–3.56 Å |
| Ce5 | 1 | 1 Ce at 2.95 Å; 5 Ga at 3.08–3.44 Å; 6 Tm at 3.25–3.69 Å |
| Ce6 | 1 | 1 Ce at 2.86 Å; 5 Ga at 3.12–3.37 Å; 6 Tm at 3.22–3.75 Å |
| Ce7 | 1 | 1 Ce at 2.91 Å; 5 Ga at 3.04–3.47 Å; 7 Tm at 3.29–3.73 Å |
| Ce8 | 1 | 2 Ce at 2.91–2.95 Å; 5 Ga at 3.11–3.46 Å; 4 Tm at 3.57–3.68 Å |
| Tm1 | 1 | 4 Ga at 2.89–2.94 Å; 8 Tm at 3.38–3.53 Å |
| Tm2 | 1 | 5 Ga at 2.98–3.31 Å; 5 Tm at 3.36–3.65 Å; 3 Ce at 3.40–3.68 Å |
| Tm3 | 1 | 5 Ga at 2.99–3.40 Å; 7 Tm at 3.28–3.61 Å; 1 Ce at 3.61 Å |
| Tm4 | 1 | 4 Ga at 2.94–3.09 Å; 6 Tm at 3.25–3.57 Å; 2 Ce at 3.57–3.71 Å |
| Tm5 | 1 | 5 Ga at 2.95–3.33 Å; 6 Tm at 3.27–3.53 Å; 2 Ce at 3.52–3.67 Å |
| Tm6 | 1 | 4 Ga at 2.90–2.98 Å; 6 Tm at 3.34–3.62 Å; 2 Ce at 3.56–3.65 Å |
| Tm7 | 1 | 5 Ga at 2.98–3.24 Å; 4 Tm at 3.38–3.49 Å; 4 Ce at 3.42–3.63 Å |
| Tm8 | 1 | 4 Ga at 2.98–3.09 Å; 7 Tm at 3.26–3.61 Å; 1 Ga at 3.45 Å; 1 Ce at 3.65 Å |
| Tm9 | 1 | 4 Ga at 2.89–3.02 Å; 6 Tm at 3.28–3.62 Å; 1 Ga at 3.48 Å; 2 Ce at 3.69–3.73 Å |
| Tm10 | 1 | 5 Ga at 3.00–3.32 Å; 6 Tm at 3.25–3.54 Å; 2 Ce at 3.59–3.69 Å |
| Tm11 | 1 | 4 Ga at 3.10–3.13 Å; 5 Ce at 3.25–3.66 Å; 3 Tm at 3.49–3.68 Å; 1 Ga at 3.62 Å |
| Tm12 | 1 | 4 Ga at 2.90–2.96 Å; 7 Tm at 3.36–3.51 Å; 1 Ce at 3.83 Å |
| Tm13 | 1 | 5 Ga at 2.98–3.30 Å; 5 Tm at 3.35–3.68 Å; 3 Ce at 3.40–3.68 Å |
| Tm14 | 1 | 5 Ga at 2.99–3.39 Å; 7 Tm at 3.25–3.61 Å; 1 Ce at 3.59 Å |
| Tm15 | 1 | 4 Ga at 3.02–3.08 Å; 7 Tm at 3.26–3.55 Å; 1 Ce at 3.48 Å; 1 Ga at 3.54 Å |
| Tm16 | 1 | 4 Ga at 2.98–3.10 Å; 1 Ce at 3.20 Å; 6 Tm at 3.26–3.55 Å; 1 Ce at 3.70 Å |
| Tm17 | 1 | 3 Ga at 3.03–3.09 Å; 2 Ce at 3.23–3.57 Å; 6 Tm at 3.26–3.62 Å; 2 Ga at 3.46–3.55 Å |
| Tm18 | 1 | 5 Ga at 2.96–3.25 Å; 7 Tm at 3.29–3.57 Å; 1 Ce at 3.52 Å |
| Tm19 | 1 | 4 Ga at 2.90–2.98 Å; 6 Tm at 3.35–3.54 Å; 2 Ce at 3.64–3.65 Å |
| Tm20 | 1 | 5 Ga at 3.01–3.24 Å; 5 Tm at 3.34–3.52 Å; 3 Ce at 3.65–3.76 Å |
| Tm21 | 1 | 3 Ga at 2.99–3.16 Å; 2 Ce at 3.22–3.23 Å; 6 Tm at 3.32–3.54 Å; 2 Ga at 3.53–3.56 Å |
| Tm22 | 1 | 4 Ga at 2.97–3.08 Å; 7 Tm at 3.25–3.61 Å; 1 Ga at 3.46 Å; 1 Ce at 3.68 Å |
| Tm23 | 1 | 4 Ga at 2.95–3.02 Å; 5 Tm at 3.27–3.62 Å; 1 Ga at 3.41 Å; 3 Ce at 3.50–3.74 Å |
| Tm24 | 1 | 5 Ga at 2.97–3.34 Å; 6 Tm at 3.26–3.55 Å; 2 Ce at 3.35–3.50 Å |

The main run is in r²SCAN, on a 3×3×2 mesh of k-points. Its settings, its last cycles and its gradients are:

```
ENCUT = 600
LASPH = True
EDIFF = 1.44e-05
ISMEAR = 0
SIGMA = 0.1
ISPIN = 2
METAGGA = R2SCAN
LEFG = True
LHYPERFINE = True
NGYROMAG = 1 1 1

       N       E                     dE             d eps       ncg     rms          rms(c)
DAV:   3    -0.129617579005E+04    0.10510E-05   -0.18646E-05 10635   0.160E-02    0.314E-02
DAV:   4    -0.129617578967E+04    0.37249E-06   -0.13365E-05 10185   0.145E-02    0.245E-02
DAV:   5    -0.129617579162E+04   -0.19416E-05   -0.10659E-05  9270   0.125E-02
   1 F= -.12961758E+04 E0= -.12960755E+04  d E =-.200552E+00  mag=    -4.7799

Electric field gradients (V/A^2)
---------------------------------------------------------------------
 ion       V_xx      V_yy      V_zz      V_xy      V_xz      V_yz
---------------------------------------------------------------------
   1     -31.730    16.262    15.468     8.779    -4.609    -0.055
   2     -12.130    -4.806    16.936     3.386     1.897    11.614
   3     -27.940    19.392     8.548    -1.489    -2.165    -1.672
   4     -22.463   -18.615    41.077    -0.291    -0.938    25.497
   5     -18.082   -21.187    39.269     7.567     1.376    15.147
   6     -62.333    21.422    40.911     1.625    -0.155     0.952
   7     -18.749     4.853    13.896     0.550     3.480     7.409
   8     -45.293    16.914    28.379     3.481    -2.272     9.933
   9     -37.898    19.452    18.446    -6.334     2.398    -4.946
  10     -14.387   -22.926    37.313    -3.155     3.380    18.453
  11     -27.340    16.685    10.655     0.394     1.943   -14.817
  12      -9.927   -13.031    22.958     0.052     0.831    19.983
  13     -22.682     9.794    12.888     0.891    -1.947     2.861
  14     -38.797     7.920    30.877     2.302     1.009    10.407
  15     -24.741     4.663    20.078    -1.145    -3.603     3.107
  16     -46.040    15.701    30.340    -4.037     2.295     7.854
  17      77.319   -71.835    -5.484    24.699    17.331    58.438
  18      53.108   -76.871    23.763    19.256    42.092   100.084
  19     105.256   -86.280   -18.976    20.068    16.792    87.868
  20     126.040  -141.316    15.276     0.092    -4.614   103.719
  21      42.219   -82.448    40.229   -13.175   -54.719    86.311
  22     103.484   -87.329   -16.155   -21.130   -21.042    80.380
  23      52.499   -86.324    33.825    18.344    60.436   103.892
  24     132.155  -109.884   -22.270    -3.397    -2.665   118.621
  25     -14.302   -60.787    75.089    -0.902    -2.126    -3.584
  26       9.734     3.890   -13.623   -12.315    -3.629   -25.696
  27       3.584    15.230   -18.814    -4.498    11.573    58.550
  28      -2.121   -34.363    36.484    -6.910     2.021    61.361
  29     -20.944    20.496     0.448    -3.235    -8.165   -43.049
  30       2.126   -72.501    70.375    -0.416    -5.158   -29.489
  31      20.522   -18.913    -1.609    -1.494    -0.180     0.888
  32      20.050   -80.077    60.028   -16.005     0.397   -28.510
  33      -2.519   -73.659    76.179   -15.634     3.579   -22.903
  34     -12.634    17.390    -4.756    -5.300     6.653   -51.312
  35      42.088   -89.902    47.813     1.120     6.529    88.772
  36      -3.007   -66.319    69.326    -1.220     0.568   -30.886
  37      11.974    -0.200   -11.774    10.696     2.066   -23.858
  38       1.106    22.156   -23.262     2.075   -11.500    63.088
  39       8.289   -79.876    71.586     4.100    -3.095    56.819
  40       9.983   -61.457    51.474    -1.182   -12.871    74.246
  41      36.201   -19.259   -16.942    -4.337   -24.427    47.309
  42     -12.901     0.932    11.969    -0.130    10.765   -30.798
  43      -6.637   -72.853    79.491     2.919     4.565   -24.406
  44       2.286    31.548   -33.835     5.741    -0.258   -44.385
  45      33.109   -35.770     2.662     0.506     5.126    60.605
  46      17.608   -87.963    70.355    13.821     2.127   -30.934
  47      13.826   -43.844    30.018     3.521     0.548   -30.443
  48      11.710   -11.986     0.277     3.126    -7.947   -37.840
```

For an error bar it is repeated in LAK, on a 3×3×2 mesh of k-points. Its settings, its last cycles and its gradients are:

```
ENCUT = 600
LASPH = True
EDIFF = 1.44e-05
ISMEAR = 0
SIGMA = 0.1
ISPIN = 2
METAGGA = LAK
LEFG = True
LHYPERFINE = True
NGYROMAG = 1 1 1

       N       E                     dE             d eps       ncg     rms          rms(c)
DAV:   3     0.178685768635E+04   -0.41873E-05   -0.10203E-05 10290   0.994E-03    0.244E-02
DAV:   4     0.178685768219E+04   -0.41647E-05   -0.49700E-06  9225   0.732E-03    0.224E-02
DAV:   5     0.178685767741E+04   -0.47800E-05   -0.47710E-06  8910   0.626E-03
   1 F= 0.17868577E+04 E0= 0.17869362E+04  d E =-.157073E+00  mag=    -5.7583

Electric field gradients (V/A^2)
---------------------------------------------------------------------
 ion       V_xx      V_yy      V_zz      V_xy      V_xz      V_yz
---------------------------------------------------------------------
   1     -32.689    15.110    17.579     8.971    -3.897     0.384
   2     -12.473    -4.245    16.718     4.155     2.444    10.953
   3     -29.500    19.565     9.936    -1.672    -1.977     0.222
   4     -21.982   -21.912    43.894    -0.547    -0.811    26.049
   5     -19.832   -20.321    40.153     8.257     1.754    13.212
   6     -65.706    23.261    42.445     1.741    -0.070     1.305
   7     -18.254     6.478    11.776     0.880     5.029     8.708
   8     -46.838    16.988    29.850     4.452    -2.185    10.763
   9     -39.296    19.068    20.228    -6.425     2.213    -5.320
  10     -15.112   -22.981    38.093    -3.917     3.736    18.614
  11     -29.473    16.585    12.888     0.632     1.899   -14.246
  12     -11.740   -14.213    25.953     0.027     1.022    19.773
  13     -23.095    13.151     9.944     1.439    -1.613     4.489
  14     -40.198     6.908    33.289     2.520     1.185    10.277
  15     -24.581     6.050    18.531    -1.875    -4.861     4.305
  16     -47.418    14.880    32.538    -4.917     2.204     8.714
  17      74.305   -72.721    -1.584    23.443    27.034    59.757
  18      54.448   -83.119    28.672    21.532    46.344   100.574
  19     101.002   -82.936   -18.066    22.606    17.590    81.503
  20     108.776  -102.942    -5.834     1.078    -3.112   106.810
  21      43.979   -81.199    37.220   -12.560   -56.231    85.981
  22      98.789   -85.447   -13.342   -22.410   -18.700    76.142
  23      52.066   -83.446    31.380    18.870    65.198   103.966
  24     127.085  -106.051   -21.034    -1.456    -1.200   115.015
  25     -16.117   -69.946    86.063    -0.628    -2.488    -2.662
  26      18.974     6.965   -25.939   -15.941    -0.249   -24.118
  27       7.960    25.756   -33.716    -6.631    10.611    60.466
  28      -1.024   -38.757    39.781    -6.755     5.403    66.149
  29     -19.531    25.777    -6.246    -3.640    -6.923   -37.397
  30      -0.055   -81.477    81.533    -1.668    -5.708   -32.513
  31      28.906   -24.459    -4.448    -1.898    -0.710     4.497
  32      19.765   -88.118    68.352   -22.039    -3.252   -25.565
  33      -2.018   -87.096    89.114   -14.502     4.653   -23.774
  34     -10.668    15.865    -5.197    -8.662    10.304   -47.866
  35      33.901   -91.244    57.343     1.076     6.755    88.090
  36      -5.154   -74.343    79.497    -0.805     0.906   -32.516
  37      23.248     1.513   -24.761    14.295    -1.827   -21.922
  38       4.781    34.497   -39.278     4.060   -10.311    65.283
  39       6.164   -87.873    81.709     4.148    -4.354    58.292
  40       4.761   -65.609    60.848    -2.575   -13.833    78.265
  41      42.515   -12.323   -30.191    -4.404   -24.057    46.446
  42      -9.137     1.107     8.030     1.058    10.906   -23.570
  43      -8.015   -83.645    91.660     5.255     4.983   -26.760
  44       8.860    41.461   -50.321     5.937     1.278   -48.149
  45      32.930   -26.619    -6.311     0.126     5.950    57.361
  46      19.475   -99.276    79.801    21.023     6.262   -27.646
  47       8.025   -47.480    39.456     2.443    -0.989   -33.826
  48      16.809    -9.089    -7.721     3.170    -9.429   -39.782
```

In r²SCAN, every nucleus was given a gyromagnetic ratio of 1 MHz/T, so a coupling in MHz, times half of the cell's moment of 4.780 μB, is a field in tesla. This run ended with a negative net moment, so its moments and fields have their signs reversed in the table of fields.

```
Fermi contact (isotropic) hyperfine coupling parameter (MHz)
 -------------------------------------------------------------
  ion      A_pw      A_1PS     A_1AE     A_1c      A_tot
 -------------------------------------------------------------
   1       0.001     0.001    -0.442    -0.003    -0.442
   2      -0.008    -0.008     0.370     0.003     0.370
   3       0.002     0.002    -0.067    -0.000    -0.067
   4      -0.036    -0.036     1.348    -0.069     1.347
   5      -0.004    -0.004     0.134     0.001     0.134
   6      -0.033    -0.033     0.860     0.006     0.860
   7      -0.030    -0.030     0.713     0.004     0.713
   8      -0.014    -0.014     0.463     0.003     0.463
   9      -0.007    -0.007    -0.181    -0.001    -0.181
  10      -0.001    -0.001     0.277     0.002     0.277
  11      -0.004    -0.004     0.182     0.001     0.182
  12      -0.006    -0.006     0.375     0.003     0.375
  13      -0.019    -0.019     0.549     0.004     0.549
  14      -0.037    -0.037     1.288     0.009     1.287
  15      -0.021    -0.021     0.510     0.003     0.510
  16      -0.014    -0.014     0.382     0.003     0.382
  17       3.022     3.034    16.753   -12.283    16.741
  18       3.150     3.163    19.381   -12.788    19.368
  19      -3.358    -3.372   -19.841    13.627   -19.826
  20      -3.098    -3.110   -20.136    12.567   -20.124
  21      -3.518    -3.533   -22.084    14.294   -22.069
  22      -3.509    -3.524   -20.644    14.242   -20.629
  23      -3.465    -3.481   -20.674    14.086   -20.659
  24      -3.166    -3.179   -22.135    12.845   -22.122
  25       0.002     0.002     0.273    -0.098     0.273
  26      -0.013    -0.012     0.020     0.431     0.020
  27      -0.010    -0.010    -0.405     0.311    -0.405
  28       0.010     0.010    -1.746    -0.312    -1.746
  29      -0.011    -0.010    -2.227     0.344    -2.227
  30      -0.014    -0.014    -0.285     0.425    -0.285
  31      -0.007    -0.007     1.070     0.285     1.070
  32      -0.014    -0.014    -1.494     0.478    -1.494
  33      -0.028    -0.028    -1.825     0.776    -1.825
  34      -0.007    -0.007    -2.028     0.276    -2.028
  35      -0.013    -0.013    -8.277     0.488    -8.277
  36      -0.012    -0.012    -0.912     0.359    -0.912
  37      -0.013    -0.013    -0.064     0.421    -0.065
  38      -0.011    -0.011    -0.913     0.327    -0.913
  39      -0.004    -0.004    -0.805     0.148    -0.805
  40       0.010     0.010    -0.559    -0.325    -0.559
  41      -0.007    -0.007     0.622     0.123     0.622
  42      -0.003    -0.003    -0.617     0.089    -0.617
  43      -0.011    -0.010     0.189     0.323     0.189
  44      -0.019    -0.019    -0.635     0.545    -0.635
  45      -0.021    -0.021    -4.590     0.751    -4.590
  46      -0.012    -0.012    -1.255    -0.276    -1.255
  47      -0.024    -0.024    -2.857     0.720    -2.857
  48       0.000     0.000    -2.118     0.018    -2.118

Dipolar hyperfine coupling parameters (MHz)
 ---------------------------------------------------------------------
  ion      A_xx      A_yy      A_zz      A_xy      A_xz      A_yz
 ---------------------------------------------------------------------
   1      -0.085     0.102    -0.017     0.066     0.053     0.094
   2      -0.001    -0.061     0.063    -0.101    -0.038    -0.024
   3       0.021     0.007    -0.028    -0.011     0.008    -0.053
   4      -0.028     0.101    -0.073    -0.014    -0.010     0.005
   5       0.051     0.053    -0.104     0.015     0.027     0.050
   6       0.065     0.041    -0.106     0.013     0.002     0.052
   7      -0.128     0.004     0.124     0.045     0.002    -0.053
   8       0.020    -0.056     0.036    -0.043    -0.046     0.040
   9      -0.010     0.065    -0.055     0.022    -0.013     0.008
  10       0.029     0.002    -0.031     0.017     0.082    -0.047
  11       0.097     0.011    -0.108     0.012     0.017    -0.070
  12       0.048    -0.047    -0.000     0.003    -0.003     0.173
  13      -0.036     0.138    -0.101     0.043    -0.012    -0.083
  14       0.078    -0.081     0.002     0.022    -0.026    -0.056
  15      -0.165     0.049     0.116    -0.034    -0.059    -0.122
  16       0.019    -0.071     0.052     0.047     0.052    -0.005
  17       0.761    -0.507    -0.254     0.811     0.653     0.723
  18       0.728    -0.501    -0.227     0.190     1.112     1.351
  19      -1.293     0.991     0.302     0.270    -1.197    -0.579
  20      -0.449     0.516    -0.068     0.076    -0.458    -0.125
  21       0.378    -1.029     0.651     0.159    -0.102    -0.657
  22      -1.135     1.033     0.102    -0.322     0.860    -0.666
  23       0.076    -0.806     0.730    -0.405    -0.097    -0.492
  24      -0.019     0.336    -0.318    -0.097    -0.025     1.638
  25      -0.025     0.039    -0.014    -0.013    -0.006    -0.177
  26       0.174    -0.224     0.050    -0.025    -0.038     0.201
  27       0.163    -0.142    -0.022    -0.011    -0.021     0.017
  28       0.224     0.023    -0.247    -0.001     0.101    -0.034
  29       0.048     0.415    -0.463    -0.008     0.092     0.046
  30       0.008    -0.209     0.201    -0.342    -0.105     0.068
  31      -0.103     0.163    -0.060    -0.016    -0.074    -0.006
  32      -0.247     0.083     0.163     0.154     0.139     0.020
  33      -0.324    -0.075     0.399     0.229     0.067    -0.271
  34       0.064     0.189    -0.252    -0.141     0.017    -0.039
  35      -0.374     0.049     0.325    -0.039    -0.073    -0.170
  36       0.070    -0.209     0.139    -0.011    -0.006    -0.107
  37       0.208    -0.182    -0.026     0.046     0.017     0.177
  38       0.234    -0.140    -0.094     0.006     0.007     0.001
  39       0.013    -0.137     0.124    -0.037    -0.086    -0.034
  40       0.093    -0.200     0.107    -0.102    -0.182     0.124
  41       0.378    -0.338    -0.040    -0.094    -0.081    -0.142
  42       0.031     0.103    -0.135     0.025    -0.095     0.046
  43       0.104    -0.217     0.113     0.182     0.073    -0.000
  44       0.409    -0.351    -0.058    -0.018     0.091     0.441
  45      -0.149    -0.022     0.171    -0.007    -0.045    -0.016
  46      -0.215     0.098     0.116    -0.106    -0.122    -0.022
  47      -0.620     0.382     0.238    -0.036    -0.015    -0.152
  48      -0.037     0.028     0.008     0.115    -0.100    -0.084
```

In LAK, every nucleus was given a gyromagnetic ratio of 1 MHz/T, so a coupling in MHz, times half of the cell's moment of 5.758 μB, is a field in tesla. This run ended with its spins the other way up from those that the table of fields gives for r²SCAN, so its moments and fields have their signs reversed in that table.

```
Fermi contact (isotropic) hyperfine coupling parameter (MHz)
 -------------------------------------------------------------
  ion      A_pw      A_1PS     A_1AE     A_1c      A_tot
 -------------------------------------------------------------
   1      -0.006    -0.006    -0.362    -0.001    -0.362
   2      -0.000    -0.000     0.285     0.001     0.285
   3       0.004     0.004    -0.189    -0.001    -0.189
   4      -0.029    -0.030     1.799     0.010     1.800
   5      -0.013    -0.013     0.506     0.003     0.506
   6      -0.029    -0.030     1.274     0.008     1.275
   7      -0.040    -0.041     1.672     0.011     1.673
   8      -0.010    -0.011     0.633     0.004     0.633
   9      -0.015    -0.015    -0.014     0.001    -0.014
  10      -0.002    -0.003     0.443     0.002     0.443
  11      -0.011    -0.011     0.426     0.003     0.426
  12      -0.004    -0.004     0.414     0.002     0.414
  13      -0.019    -0.020     0.776     0.005     0.777
  14      -0.027    -0.028     1.665     0.010     1.666
  15      -0.026    -0.027     1.129     0.007     1.130
  16      -0.010    -0.011     0.622     0.003     0.622
  17       2.837     2.881    -7.944   -11.726    -7.988
  18       2.891     2.936    -6.126   -11.925    -6.171
  19      -3.089    -3.135     8.544    12.732     8.590
  20      -2.828    -2.872     2.032    11.642     2.076
  21      -3.070    -3.118     5.976    12.685     6.024
  22      -3.150    -3.197     8.747    12.986     8.794
  23      -3.036    -3.084     6.378    12.545     6.426
  24      -2.959    -3.005     3.342    12.213     3.388
  25       0.005     0.005     1.038    -0.123     1.038
  26      -0.008    -0.008     0.385     0.238     0.385
  27      -0.007    -0.007     0.029     0.215     0.029
  28       0.008     0.008    -2.698    -0.235    -2.698
  29      -0.024    -0.024    -3.382     0.592    -3.382
  30      -0.007    -0.007     0.417     0.169     0.417
  31      -0.001    -0.001     2.176     0.078     2.176
  32      -0.029    -0.028    -2.711     0.847    -2.712
  33      -0.031    -0.030    -2.313     0.698    -2.314
  34      -0.024    -0.024    -4.323     0.722    -4.324
  35      -0.007    -0.007    -5.708     0.219    -5.708
  36      -0.012    -0.012    -1.196     0.285    -1.196
  37      -0.007    -0.007     0.395     0.205     0.395
  38      -0.010    -0.010    -0.867     0.297    -0.867
  39      -0.015    -0.015    -3.197     0.429    -3.197
  40       0.002     0.002    -2.293    -0.060    -2.293
  41      -0.005    -0.005     0.360     0.119     0.360
  42      -0.018    -0.018    -2.183     0.437    -2.183
  43      -0.002    -0.002     1.188     0.056     1.188
  44      -0.013    -0.013     0.350     0.345     0.350
  45      -0.018    -0.018    -3.513     0.561    -3.513
  46      -0.019    -0.019    -1.366     0.562    -1.367
  47      -0.029    -0.029    -3.601     0.666    -3.601
  48      -0.015    -0.015    -3.961     0.390    -3.961

Dipolar hyperfine coupling parameters (MHz)
 ---------------------------------------------------------------------
  ion      A_xx      A_yy      A_zz      A_xy      A_xz      A_yz
 ---------------------------------------------------------------------
   1      -0.168     0.202    -0.034     0.044     0.024     0.144
   2       0.026    -0.100     0.074    -0.112    -0.035     0.028
   3       0.004     0.021    -0.025     0.001     0.012    -0.082
   4      -0.076     0.108    -0.032    -0.019    -0.011    -0.003
   5       0.118     0.043    -0.161     0.027     0.016     0.101
   6       0.061     0.012    -0.072     0.012     0.007     0.056
   7      -0.097    -0.020     0.117     0.033     0.016    -0.001
   8       0.049    -0.069     0.021    -0.063    -0.028     0.030
   9      -0.077     0.138    -0.062     0.046    -0.002     0.066
  10      -0.007     0.061    -0.055     0.030     0.056    -0.023
  11       0.100     0.058    -0.158    -0.005     0.002    -0.117
  12       0.085    -0.101     0.016     0.010    -0.002     0.165
  13      -0.023     0.164    -0.141     0.002    -0.028    -0.027
  14       0.141    -0.153     0.011     0.002    -0.037    -0.078
  15      -0.125     0.032     0.093    -0.038    -0.064    -0.073
  16       0.045    -0.102     0.057     0.045     0.031    -0.018
  17       0.718    -0.369    -0.349     1.140    -0.308     0.104
  18       0.233     0.175    -0.408     0.157     0.693     1.048
  19      -0.958     0.630     0.328     0.414    -1.107    -0.384
  20      -1.016     3.237    -2.221     0.096    -0.141     0.094
  21       0.307    -0.703     0.395     0.177    -0.323    -0.614
  22      -0.820     0.597     0.223    -0.403     0.911    -0.353
  23       0.154    -0.554     0.400    -0.355     0.262    -0.501
  24      -0.130     0.064     0.066    -0.017    -0.004     1.005
  25       0.060     0.007    -0.067    -0.040    -0.013    -0.172
  26       0.148    -0.169     0.021     0.023    -0.063     0.216
  27       0.121    -0.112    -0.009    -0.048     0.022     0.062
  28       0.381    -0.127    -0.254     0.015     0.068     0.053
  29       0.248     0.440    -0.688    -0.117     0.188     0.329
  30       0.130    -0.256     0.126    -0.449    -0.074     0.043
  31      -0.133     0.108     0.026    -0.008    -0.069     0.019
  32      -0.430    -0.079     0.509     0.301     0.153     0.012
  33      -0.513    -0.091     0.604     0.171     0.097    -0.267
  34       0.313     0.294    -0.607    -0.116    -0.005     0.244
  35      -0.446     0.319     0.127    -0.018    -0.093    -0.099
  36       0.024    -0.216     0.192    -0.004     0.007    -0.202
  37       0.185    -0.173    -0.012     0.024    -0.008     0.232
  38       0.247    -0.108    -0.138     0.047    -0.059    -0.021
  39      -0.073    -0.210     0.283    -0.130    -0.102    -0.010
  40       0.105    -0.262     0.156    -0.079    -0.163     0.188
  41       0.296    -0.339     0.043    -0.105    -0.138    -0.064
  42       0.214     0.112    -0.327     0.095    -0.198     0.295
  43       0.173    -0.184     0.011     0.311     0.071     0.011
  44       0.332    -0.414     0.082    -0.014     0.035     0.307
  45      -0.158    -0.045     0.203    -0.019    -0.057    -0.189
  46      -0.272    -0.025     0.297    -0.261    -0.123    -0.039
  47      -0.794     0.275     0.519    -0.068    -0.045    -0.111
  48       0.141     0.098    -0.239     0.168    -0.076     0.135
```

At Ga6, atom 6 of the table, the tensor's principal values are 21.41, 40.96 and -62.36 V/Å². As 1 V/Å² is 10²⁰ V/m², Vzz = -6.236×10²¹ V/m², and η = |2.141 − (4.096)|/6.236 = 0.31. Its coupling is C_Q = eQVzz/h = 0.02418 × (171) × (-6.236) = -25.786 MHz.

| Site | Atoms | Vzz (10²¹ V/m²) | η |
| --- | --- | --- | --- |
| Ga1 | 1 | -3.370 ± 0.091 | 0.08 ± 0.04 |
| Ga2 | 1 | +2.225 ± 0.041 | 0.24 ± 0.08 |
| Ga3 | 1 | -2.812 ± 0.153 | 0.40 ± 0.08 |
| Ga4 | 1 | +5.050 ± 0.247 | 0.11 ± 0.06 |
| Ga5 | 1 | +4.301 ± 0.009 | 0.36 ± <0.01 |
| Ga6 | 1 | -6.236 ± 0.338 | 0.31 ± 0.02 |
| Ga7 | 1 | -1.912 ± 0.003 | 0.92 ± 0.05 |
| Ga8 | 1 | -4.560 ± 0.166 | 0.50 ± 0.03 |
| Ga9 | 1 | -3.865 ± 0.139 | 0.27 ± 0.01 |
| Ga10 | 1 | +4.262 ± 0.081 | 0.37 ± <0.01 |
| Ga11 | 1 | +2.881 ± 0.079 | 0.91 ± 0.06 |
| Ga12 | 1 | +3.187 ± 0.220 | 0.38 ± 0.07 |
| Ga13 | 1 | -2.282 ± 0.043 | 0.28 ± 0.12 |
| Ga14 | 1 | -3.891 ± 0.142 | 0.80 ± 0.03 |
| Ga15 | 1 | -2.506 ± 0.013 | 0.68 ± 0.05 |
| Ga16 | 1 | -4.641 ± 0.150 | 0.45 ± 0.05 |

| Site | Nucleus | C_Q (MHz) | Lines with no applied or hyperfine field (MHz) |
| --- | --- | --- | --- |
| Ga1 | ⁶⁹Ga | -13.94 ± 0.37 | 6.97 |
| Ga2 | ⁶⁹Ga | +9.20 ± 0.17 | 4.64 |
| Ga3 | ⁶⁹Ga | -11.63 ± 0.63 | 5.97 |
| Ga4 | ⁶⁹Ga | +20.88 ± 1.02 | 10.46 |
| Ga5 | ⁶⁹Ga | +17.78 ± 0.04 | 9.08 |
| Ga6 | ⁶⁹Ga | -25.79 ± 1.40 | 13.10 |
| Ga7 | ⁶⁹Ga | -7.90 ± 0.01 | 4.47 |
| Ga8 | ⁶⁹Ga | -18.85 ± 0.69 | 9.81 |
| Ga9 | ⁶⁹Ga | -15.98 ± 0.57 | 8.09 |
| Ga10 | ⁶⁹Ga | +17.62 ± 0.34 | 9.01 |
| Ga11 | ⁶⁹Ga | +11.91 ± 0.33 | 6.72 |
| Ga12 | ⁶⁹Ga | +13.18 ± 0.91 | 6.74 |
| Ga13 | ⁶⁹Ga | -9.44 ± 0.18 | 4.78 |
| Ga14 | ⁶⁹Ga | -16.09 ± 0.59 | 8.85 |
| Ga15 | ⁶⁹Ga | -10.36 ± 0.05 | 5.56 |
| Ga16 | ⁶⁹Ga | -19.19 ± 0.62 | 9.92 |

A contact field is the valence coupling A_tot and the core's A_1c together. The table's values are r²SCAN's, but for its last column. At Ga14 the field is (1.287 + (0.009)) × (-2.390) = -3.10 T. A negative field opposes the cell's net magnetic moment. Moments are those inside a sphere round each atom.

| Site | Moment (μB) | Valence part (T) | Core part (T) | Contact field (T) | Largest dipolar part (T) | Contact field in LAK (T) |
| --- | --- | --- | --- | --- | --- | --- |
| Ga1 | -0.001 | +1.06 | +0.01 | +1.06 ± 0.02 | -0.43 | +1.05 |
| Ga2 | -0.003 | -0.88 | -0.01 | -0.89 ± 0.07 | +0.35 | -0.82 |
| Ga3 | +0.002 | +0.16 | +0.00 | +0.16 ± 0.39 | +0.16 | +0.55 |
| Ga4 | -0.019 | -3.22 | +0.16 | -3.05 ± 2.16 | -0.25 | -5.21 |
| Ga5 | -0.004 | -0.32 | +0.00 | -0.32 ± 1.14 | +0.29 | -1.47 |
| Ga6 | -0.019 | -2.06 | -0.01 | -2.07 ± 1.62 | +0.29 | -3.69 |
| Ga7 | -0.020 | -1.70 | -0.01 | -1.71 ± 3.13 | -0.35 | -4.85 |
| Ga8 | -0.008 | -1.11 | -0.01 | -1.11 ± 0.72 | -0.23 | -1.83 |
| Ga9 | -0.003 | +0.43 | +0.00 | +0.43 ± 0.40 | -0.17 | +0.04 |
| Ga10 | +0.001 | -0.66 | +0.00 | -0.67 ± 0.61 | +0.26 | -1.28 |
| Ga11 | +0.000 | -0.43 | +0.00 | -0.44 ± 0.80 | +0.34 | -1.24 |
| Ga12 | +0.001 | -0.90 | -0.01 | -0.90 ± 0.29 | +0.47 | -1.20 |
| Ga13 | -0.017 | -1.31 | -0.01 | -1.32 ± 0.93 | -0.41 | -2.25 |
| Ga14 | -0.023 | -3.08 | -0.02 | -3.10 ± 1.73 | +0.26 | -4.83 |
| Ga15 | -0.015 | -1.22 | -0.01 | -1.23 ± 2.05 | -0.50 | -3.27 |
| Ga16 | -0.007 | -0.91 | -0.01 | -0.92 ± 0.88 | +0.23 | -1.80 |

### Ce, a competing phase

Within 0.02 Å its space group is Fm-3m, and its cell of 1 atom has these vectors in Å, which fix x, y and z: a₁ = (0.0000, 2.3107, 2.3107); a₂ = (2.3107, 0.0000, 2.3107); a₃ = (2.3107, 2.3107, 0.0000). Each atom's number in VASP's tables for this cell (a supercell has its own), its site and its fractional coordinates are:

```
  1 Ce1   0.50000 0.50000 0.50000
```

| Site | Atoms in the cell | Neighbours (within 1.2 times either atom's nearest, as they are or scaled by covalent radii, with no atom but hydrogen between; a cation among anions lists only those) |
| --- | --- | --- |
| Ce1 | 1 | 12 Ce at 3.27 Å |

The main run is in r²SCAN, on a 15×15×15 mesh of k-points. Its settings, its last cycles and its gradients are:

```
ENCUT = 600
LASPH = True
EDIFF = 2e-07
ISMEAR = 0
SIGMA = 0.1
METAGGA = R2SCAN
LEFG = True

       N       E                     dE             d eps       ncg     rms          rms(c)
DAV:   6    -0.308385399038E+02   -0.33824E-04   -0.25000E-05  5840   0.400E-02    0.432E-02
DAV:   7    -0.308385371976E+02    0.27062E-05   -0.17324E-05  4472   0.442E-02    0.458E-03
DAV:   8    -0.308385373393E+02   -0.14173E-06   -0.10937E-06  5608   0.957E-03
   1 F= -.30838537E+02 E0= -.30834929E+02  d E =-.721702E-02

Electric field gradients (V/A^2)
---------------------------------------------------------------------
 ion       V_xx      V_yy      V_zz      V_xy      V_xz      V_yz
---------------------------------------------------------------------
   1       0.000     0.000    -0.000    -0.004    -0.004    -0.004
```

For an error bar it is repeated in LAK, on a 15×15×15 mesh of k-points. Its settings, its last cycles and its gradients are:

```
ENCUT = 600
LASPH = True
EDIFF = 2e-07
ISMEAR = 0
SIGMA = 0.1
METAGGA = LAK
LEFG = True

       N       E                     dE             d eps       ncg     rms          rms(c)
DAV:   8     0.371229486798E+02   -0.17348E-05   -0.58508E-06  5104   0.236E-02    0.183E-02
DAV:   9     0.371229492234E+02    0.54362E-06   -0.22575E-06  4960   0.150E-02    0.280E-03
DAV:  10     0.371229492875E+02    0.64111E-07   -0.24699E-07  3768   0.370E-03
   1 F= 0.37122949E+02 E0= 0.37125946E+02  d E =-.599350E-02

Electric field gradients (V/A^2)
---------------------------------------------------------------------
 ion       V_xx      V_yy      V_zz      V_xy      V_xz      V_yz
---------------------------------------------------------------------
   1       0.000     0.000    -0.000    -0.003    -0.003    -0.003
```

Every gradient is under 0.005×10²¹ V/m², which is the numerical noise.

| Site | Atoms | Vzz (10²¹ V/m²) | η |
| --- | --- | --- | --- |

### Pictures

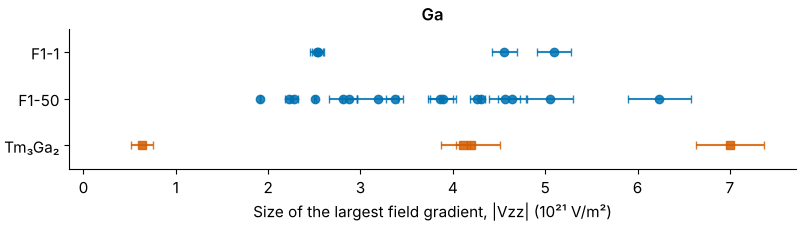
The size of the largest principal field gradient, |Vzz|, at each site of CeTm3Ga2 (F1), as circles, and of its competing phases, as squares, in VASP's r²SCAN. A bar is the change to LAK.

Each is the whole time from the start to the converged result. Like runs can differ several times over from one machine to another.

```
```

Further known sources of error: the PAW files or their frozen cores.

